# Simulated properties of KRbTlP3O9, polymorph F1 (part 7 of 7)

The nominal charges in KRbTlP3O9 are K +1, Rb +1, Tl +1, P +5 and O -2. A structure search gave the polymorphs and their orderings their names. “The learned potential” is the interatomic potential of that search. PET-MAD and PET-OMat are open learned potentials, and are named wherever they're used. These logs supplement a report on the compound, whose other calculations supply the inputs that aren't derived here.

F1-1250, an ordering of polymorph F1, as relaxed in r²SCAN+rVV10 with no U, in fractional coordinates:
P1; a 7.574, b 10.395, c 11.915, α 85.5, β 84.4, γ 87.1
K 0.941 0.285 0.094
Rb 0.736 0.044 0.910
K 0.140 0.141 0.408
Rb 0.609 0.619 0.085
K 0.198 0.525 0.590
Rb 0.798 0.471 0.409
Rb 0.263 0.951 0.091
K 0.864 0.857 0.587
Tl 0.536 0.188 0.591
Tl 0.403 0.372 0.910
Tl 0.071 0.702 0.904
Tl 0.459 0.809 0.411
P 0.276 0.898 0.677
P 0.459 0.223 0.184
P 0.379 0.438 0.324
P 0.214 0.111 0.822
P 0.959 0.225 0.672
P 0.122 0.557 0.178
P 0.045 0.769 0.327
P 0.880 0.435 0.817
P 0.614 0.562 0.678
P 0.782 0.884 0.183
P 0.724 0.101 0.323
P 0.547 0.781 0.815
O 0.477 0.871 0.710
O 0.488 0.365 0.222
O 0.183 0.462 0.283
O 0.180 0.968 0.785
O 0.875 0.099 0.669
O 0.267 0.202 0.182
O 0.819 0.222 0.320
O 0.408 0.127 0.823
O 0.286 0.990 0.575
O 0.585 0.206 0.081
O 0.359 0.350 0.429
O 0.092 0.131 0.926
O 0.154 0.203 0.716
O 0.148 0.698 0.221
O 0.846 0.791 0.288
O 0.848 0.295 0.775
O 0.518 0.441 0.678
O 0.932 0.534 0.173
O 0.467 0.563 0.324
O 0.074 0.457 0.814
O 0.980 0.315 0.569
O 0.250 0.545 0.077
O 0.032 0.680 0.430
O 0.763 0.447 0.924
O 0.811 0.532 0.716
O 0.818 0.026 0.217
O 0.523 0.130 0.289
O 0.514 0.637 0.782
O 0.185 0.774 0.676
O 0.588 0.867 0.185
O 0.128 0.896 0.327
O 0.741 0.800 0.809
O 0.636 0.652 0.575
O 0.900 0.863 0.078
O 0.710 0.011 0.427
O 0.431 0.801 0.920
Rb has 7 O at 2.82–3.15 Å; K has 7 O at 2.71–3.16 Å; Tl has 7 O at 2.80–3.15 Å; P has 4 O at 1.48–1.62 Å.
By those neighbours, the Rb polyhedra share edges with one another and form isolated groups; the K polyhedra share edges with one another and form isolated groups; the Tl polyhedra share edges with one another and form isolated groups; the P polyhedra share corners with one another and form chains. All the bonds between cations and anions together form a three-dimensional network.

A calculation below may use another cell or other axes, or relax the structure again.

## Native point defects in polymorph F1 of KRbTlP₃O₉

### The set-up

The host is state F1-1250, which belongs to polymorph F1. Its space group is P1, with 60 atoms in its smallest cell. Only one of the polymorph's orderings was used, and it stands for orderings with 39% of the weight at 300 K.

Each defect is put in a supercell of 120 atoms, whose edges are 12.54, 13.17 and 13.48 Å and whose angles are 104.0°, 108.7° and 107.9°. A defect lies 12.54 Å from its nearest image. The supercell's vectors are the rows (1, −1, 0), (1, 1, 0) and (−1, 0, 1) in the small cell's. The cell is held at the perfect crystal's size and shape, as suits a dilute defect, and all the atoms move, with no symmetry imposed.

The energies are from VASP in r²SCAN+rVV10, with plane waves to 420 eV and lighter PAW datasets than the crystal's own relaxation had, as is usual for supercells. The supercell has one k-point, (0.230, 0.270, −0.250), chosen so that the waves of the shortest lattice vectors are small there, which is meant to average a defect level's dispersion. A second point, (0.230, 0.145, 0.250), is used to measure the error of that choice. VASP's output for the small cell, with these settings, ended as follows.

```
       N       E                     dE             d eps       ncg     rms          rms(c)
...
DAV:   2    -0.742173650919E+03    0.21182E+00   -0.91543E-01  5826   0.242E+00    0.402E+00
DAV:   3    -0.742174243652E+03   -0.59273E-03   -0.25007E-01  5691   0.103E+00    0.246E+00
DAV:   4    -0.742189260910E+03   -0.15017E-01   -0.77123E-02  5619   0.695E-01    0.129E+00
DAV:   5    -0.742180947596E+03    0.83133E-02   -0.27423E-02  5817   0.398E-01    0.329E-01
DAV:   6    -0.742180231838E+03    0.71576E-03   -0.15316E-02  5763   0.279E-01    0.331E-01
DAV:   7    -0.742180682325E+03   -0.45049E-03   -0.12290E-03  5952   0.733E-02    0.150E-01
DAV:   8    -0.742180797462E+03   -0.11514E-03   -0.10318E-04  5232   0.338E-02    0.509E-02
DAV:   9    -0.742180797291E+03    0.17136E-06   -0.16900E-04  4926   0.296E-02
   1 F= -.74218080E+03 E0= -.74218080E+03  d E =-.219630E-37

  free  energy   TOTEN  =      -742.18079729 eV
  energy  without entropy=     -742.18079729  energy(sigma->0) =     -742.18079729
```

The perfect supercell's runs took 50 min of wall time on 16 CPU cores. VASP's last iterations for it, and its energy in eV, were these.

```
       N       E                     dE             d eps       ncg     rms          rms(c)
DAV:   1    -0.148441590546E+04   -0.14844E+04   -0.92062E-04   592   0.879E-02    0.472E-02
DAV:   2    -0.148441586944E+04    0.36015E-04   -0.25062E-04   432   0.434E-02    0.277E-02
DAV:   3    -0.148441587158E+04   -0.21398E-05   -0.38380E-04   456   0.384E-02    0.210E-02
DAV:   4    -0.148441585721E+04    0.14372E-04   -0.60164E-05   408   0.211E-02
   1 F= -.14844159E+04 E0= -.14844159E+04  d E =-.809447E-32

  free  energy   TOTEN  =     -1484.41585721 eV
  energy  without entropy=    -1484.41585721  energy(sigma->0) =    -1484.41585721
```

With the second sampling of k, which measures the error of the first, it gave this.

```
   1 F= -.14843995E+04 E0= -.14843995E+04  d E =-.270590E-34
```

Its levels round the gap, in eV, were these.

```
 k-point     1 :       0.2300    0.2700   -0.2500
  band No.  band energies     occupation
    379      -0.3602      2.00000
    380      -0.2501      2.00000
    381      -0.2256      2.00000
    382      -0.2141      2.00000
    383      -0.1440      2.00000
    384      -0.1058      2.00000
    385       5.2823      0.00000
    386       5.4773      0.00000
    387       5.5338      0.00000
    388       5.5756      0.00000
    389       5.6750      0.00000
    390       5.7984      0.00000
```

It printed this electrostatic potential at each atom, as an electron's energy in eV. Its atoms are O 1 to 72, P 73 to 96, K 97 to 104, Rb 105 to 112 and Tl 113 to 120.

```
       1 -79.1855       2 -79.1172       3 -79.1256       4 -79.2092       5 -77.0112
       6 -76.9375       7 -76.9604       8 -77.1707       9 -77.0988      10 -76.9867
      11 -76.9737      12 -77.0703      13 -79.1882      14 -79.1418      15 -79.1354
      16 -79.2006      17 -77.1370      18 -76.9256      19 -76.9502      20 -77.1060
      21 -76.9847      22 -76.9894      23 -76.9837      24 -77.0935      25 -79.2209
      26 -79.1510      27 -79.1252      28 -79.1946      29 -77.1238      30 -77.0355
      31 -77.0036      32 -76.9807      33 -77.0037      34 -76.9648      35 -77.0464
      36 -77.0211      37 -79.1859      38 -79.1171      39 -79.1257      40 -79.2086
      41 -77.0110      42 -76.9375      43 -76.9601      44 -77.1708      45 -77.0986
      46 -76.9865      47 -76.9736      48 -77.0702      49 -79.1882      50 -79.1418
      51 -79.1351      52 -79.2005      53 -77.1370      54 -76.9257      55 -76.9498
      56 -77.1060      57 -76.9844      58 -76.9895      59 -76.9835      60 -77.0937
      61 -79.2211      62 -79.1508      63 -79.1255      64 -79.1940      65 -77.1237
      66 -77.0349      67 -77.0034      68 -76.9804      69 -77.0030      70 -76.9647
      71 -77.0465      72 -77.0214      73 -92.1934      74 -92.0745      75 -92.0627
      76 -92.2009      77 -92.1086      78 -92.0760      79 -92.1037      80 -92.1839
      81 -92.1571      82 -92.0987      83 -92.0997      84 -92.1069      85 -92.1932
      86 -92.0745      87 -92.0625      88 -92.2011      89 -92.1085      90 -92.0760
      91 -92.1037      92 -92.1839      93 -92.1568      94 -92.0985      95 -92.0997
      96 -92.1069      97 -14.3063      98 -14.1383      99 -14.2194     100 -14.0937
     101 -14.3064     102 -14.1386     103 -14.2191     104 -14.0937     105 -14.5967
     106 -14.4893     107 -14.4801     108 -14.5747     109 -14.5967     110 -14.4891
     111 -14.4797     112 -14.5746     113 -92.6905     114 -92.6952     115 -92.7205
     116 -92.5452     117 -92.6903     118 -92.6953     119 -92.7203     120 -92.5450
```

With these settings the largest force in the small cell was 0.172 eV/Å, so its atoms were relaxed again, which left 0.019 eV/Å on a 3×3×2 mesh. All the work on the small cell took 26 min of wall time on 60 CPU cores. The perfect supercell's energy is −1484.4159 eV, or −12.3701 eV per atom, against −742.1808/60 = −12.3697 from the small cell on that mesh. Defects are compared with the perfect supercell, and the second sampling shows how much of that difference cancels.

A defect's formation energy is

E_f = E_defect − E_perfect + E_corr − Σ n_i μ_i + q (E_v + E_F),

where n_i atoms of element i are added from a reservoir at the chemical potential μ_i, q is the defect's charge, E_v is the top of the valence band, E_F is the Fermi level above it, and E_corr removes what the charge owes to the cell's finite size. The sections that follow find each term.

### The band edges and the screening

These are the small cell's levels, in eV, at the k-points that hold the valence band's top and the conduction band's bottom.

```
 k-point     8 :       0.0000    0.3333    0.5000
  band No.  band energies     occupation
    189      -0.4600      2.00000
    190      -0.3738      2.00000
    191      -0.2729      2.00000
    192      -0.1021      2.00000
    193       5.3544      0.00000
    194       5.6700      0.00000
    195       5.8465      0.00000

 k-point     9 :       0.3333    0.3333    0.5000
  band No.  band energies     occupation
    190      -0.3563      2.00000
    191      -0.1870      2.00000
    192      -0.1183      2.00000
    193       5.2467      0.00000
    194       5.5314      0.00000
    195       5.7407      0.00000
    196       5.8879      0.00000
```

In the small cell the valence band's top is at −0.102 eV and the conduction band's bottom at 5.247 eV, from the cell's mean electrostatic potential. That is a gap of 5.35 eV, against 5.35 eV with the fuller PAW datasets and cutoff of the crystal's own relaxation.

A semilocal gap is too narrow, and it's mostly the edges that are wrong, while a localised level stays nearly put against the mean potential. So the edges were also calculated in HSE06, at the same geometry, and both functionals were given the same 2×1×1 mesh. Together the two took 5 min of wall time on 60 CPU cores.

r²SCAN+rVV10 gave these levels at the two edges.

```
 k-point     2 :       0.5000    0.0000    0.0000
  band No.  band energies     occupation
    189      -0.4937      2.00000
    190      -0.2488      2.00000
    191      -0.2246      2.00000
    192      -0.1231      2.00000
    193       5.3394      0.00000
    194       5.5304      0.00000
    195       5.6820      0.00000
    196       5.8399      0.00000
```

HSE06 gave these levels at the two edges.

```
 k-point     2 :       0.5000    0.0000    0.0000
  band No.  band energies     occupation
    189      -0.9934      2.00000
    190      -0.7456      2.00000
    191      -0.7084      2.00000
    192      -0.5967      2.00000
    193       5.6830      0.00000
    194       5.8769      0.00000
    195       6.0313      0.00000
    196       6.1888      0.00000
```

| Edge on that mesh | r²SCAN+rVV10 (eV) | HSE06 (eV) | Shift (eV) |
|---|---|---|---|
| Valence top | −0.123 | −0.597 | −0.474 |
| Conduction bottom | 5.339 | 5.683 | +0.344 |

With those shifts E_v = −0.102 + (−0.474) = −0.576 eV, and the gap is 5.247 + (0.344) − (−0.576) = 6.17 eV. All Fermi levels and transition levels below are measured from this E_v. The defects' own energies stay those of r²SCAN+rVV10. Spin–orbit coupling is left out.

A charged defect is screened by both the electrons and the relaxed ions, so its correction needs the static permittivity.

The tensor is the one that DFT gave for this polymorph's dielectric response, and its principal values are 6.7, 8.2 and 8.4.

| Static permittivity | x | y | z |
|---|---|---|---|
| x | 7.78 | −0.45 | 0.57 |
| y | −0.45 | 8.08 | 0.52 |
| z | 0.57 | 0.52 | 7.45 |

### The chemical potentials

The potentials must add up to the crystal's energy, and mustn't be so high that another phase would grow instead. From the competing phases that the structure search had relaxed in its learned potential, those that bound this region were picked, with the pure elements, and calculated with the supercells' settings. Each takes the form that that potential puts lowest at 0 K, or a nearly equal one, so molecular elements are solids or lone molecules with no thermal energy. A phase whose cell had already been relaxed in DFT, for the crystal's stability, keeps that cell, and only its atoms move. A large or difficult phase's cell was relaxed in the machine-learned potential that the table names, and only its atoms in DFT.

VASP's last line for each phase is this, with the cell that it's for.

```
P4              1 F= -.35576741E+02 E0= -.35576741E+02  d E =-.107601E-21
P8O20           1 F= -.24709784E+03 E0= -.24709784E+03  d E =-.464261E-36
Tl4P20          1 F= -.39037177E+03 E0= -.39037177E+03  d E =-.281517E-19
O24P8K8         1 F= -.35410293E+03 E0= -.35410293E+03  d E =-.647090E-28
O12P4Rb4        1 F= -.20885152E+03 E0= -.20885152E+03  d E =-.418294E-34
O24P8Tl8        1 F= -.71260549E+03 E0= -.71260549E+03  d E =-.404002E-11
Tl6P2O8         1 F= -.40798444E+03 E0= -.40798444E+03  d E =-.162957E-14
K1              1 F= -.57124357E+01 E0= -.57098159E+01  d E =-.523957E-02
K10P6O20        1 F= -.31478879E+03 E0= -.31478879E+03  d E =-.408986E-18
Tl2P6O18        1 F= -.31613864E+03 E0= -.31613864E+03  d E =-.196524E-13
O28P8Tl8        1 F= -.74000618E+03 E0= -.74000618E+03  d E =-.189095E-21
K6Tl4P6O24      1 F= -.52222367E+03 E0= -.52222367E+03  d E =-.358754E-22
K4Tl4P8O28      1 F= -.56043965E+03 E0= -.56043965E+03  d E =-.610976E-24
Rb4Tl4P8O28     1 F= -.59227764E+03 E0= -.59227764E+03  d E =-.148314E-31
Rb1             1 F= -.13639841E+02 E0= -.13637836E+02  d E =-.401038E-02
O2              1 F= -.11352063E+02 E0= -.11352063E+02  d E =-.307837E-23  mag=     2.0000
Tl2             1 F= -.10563237E+03 E0= -.10563047E+03  d E =-.379779E-02
O8P3Rb1         1 F= -.11405720E+03 E0= -.11405720E+03  d E =-.120385E-19
P3K1O8          1 F= -.10610211E+03 E0= -.10610211E+03  d E =-.735827E-39
```

A phase's energy is its E0 over its atoms, and its formation energy is that less the pure elements' in the same proportions. For the crystal that is −12.3697 − (0.0667 × (−5.7098) + 0.0667 × (−13.6378) + 0.0667 × (−52.8152) + 0.2000 × (−8.8942) + 0.6000 × (−5.6760)) = −2.374 eV per atom.

| Phase | Space group | Energy (eV/atom) | Formation energy (eV/atom) | In the learned potential | Source | Wall time |
|---|---|---|---|---|---|---|
| P | Cmce | −8.8942 | 0.000 | 0.000 | DFT | 2 min on 16 CPU cores, with the cell's relaxation |
| P₂O₅ | Pnma | −8.8249 | −2.229 | −2.215 | DFT | 7 min on 60 CPU cores, with the cell's relaxation |
| TlP₅ | Pmc2_1 | −16.2655 | −0.051 | −0.008 | DFT | 8 min on 60 CPU cores, with the cell's relaxation |
| KPO₃ | P2_1/c | −8.8526 | −2.526 | −2.533 | DFT | 10 min on 60 CPU cores, with the cell held |
| RbPO₃ | P2_1/c | −10.4426 | −2.531 | −2.534 | DFT | 5 min on 60 CPU cores, with the cell held |
| TlPO₃ | P-42_1c | −17.8151 | −2.068 | −2.008 | DFT | 7 min on 60 CPU cores, with the cell held |
| Tl₃PO₄ | P6_3 | −25.4990 | −1.744 | −1.638 | DFT | 5 min on 60 CPU cores, with the cell's relaxation |
| K | Fm-3m | −5.7098 | 0.000 | 0.000 | DFT | 1 min on 16 CPU cores, with the cell's relaxation |
| K₅P₃O₁₀ | C2/c | −8.7441 | −2.522 | −2.532 | DFT | 13 min on 60 CPU cores, with the cell's relaxation |
| TlP₃O₉ | Cc | −12.1592 | −2.114 | −2.091 | DFT | 12 min on 60 CPU cores, with the cell's relaxation |
| Tl₂P₂O₇ | P-1 | −16.8183 | −1.986 | −1.935 | DFT, in PET-MAD's cell | 16 min on 60 CPU cores, with the cell held |
| K₃Tl₂P₃O₁₂ | C2/c | −13.0556 | −2.178 | −2.142 | DFT, in PET-MAD's cell | 6 min on 60 CPU cores, with the cell held |
| KTlP₂O₇ | P2_1/c | −12.7373 | −2.188 | −2.162 | DFT, in PET-MAD's cell | 11 min on 60 CPU cores, with the cell held |
| RbTlP₂O₇ | P2_1/c | −13.4609 | −2.191 | −2.166 | DFT, in PET-MAD's cell | 19 min on 60 CPU cores, with the cell held |
| Rb | I4/mmm | −13.6378 | 0.000 | 0.000 | DFT | 3 min on 16 CPU cores, with the cell's relaxation |
| O | a lone molecule | −5.6760 | 0.000 | 0.000 | DFT | 9 min on 16 CPU cores, with the cell held |
| Tl | P6_3/mmc | −52.8152 | 0.000 | 0.000 | DFT | 3 min on 16 CPU cores, with the cell's relaxation |
| RbP₃O₈ | P-3 | −9.5048 | −2.361 | −2.352 | DFT | 5 min on 16 CPU cores, with the cell's relaxation |
| KP₃O₈ | P-3 | −8.8418 | −2.358 | −2.350 | DFT | 4 min on 16 CPU cores, with the cell's relaxation |
| KRbTlP₃O₉ | P1 | −12.3697 | −2.374 |  | DFT |  |

With these settings the crystal ties with a mixture of KPO₃, RbPO₃ and TlPO₃, to within 0.4 meV per atom, so its potentials can move only about as far as that mixture's own.

Writing Δμ for a potential less the pure element's, the crystal requires 0.0667 Δμ(K) + 0.0667 Δμ(Rb) + 0.0667 Δμ(Tl) + 0.2000 Δμ(P) + 0.6000 Δμ(O) = −2.374 eV. The region's corners are these, in eV.

| Δμ(K) | Δμ(Rb) | Δμ(Tl) | Δμ(P) | Δμ(O) | Phases that it touches |
|---|---|---|---|---|---|
| −4.06 | −4.08 | −1.76 | −5.05 | −1.17 | KPO₃, RbPO₃, TlPO₃, TlP₃O₉, Tl₂P₂O₇ |
| −3.51 | −3.53 | −1.22 | −5.60 | −1.17 | KPO₃, RbPO₃, TlPO₃, Tl₃PO₄, Tl₂P₂O₇ |
| −2.40 | −2.42 | −0.11 | −0.04 | −3.40 | TlP₅, KPO₃, RbPO₃, TlPO₃, Tl₃PO₄ |
| −2.60 | −2.62 | −0.31 | 0.00 | −3.34 | P, TlP₅, KPO₃, RbPO₃, TlPO₃ |
| −4.06 | −4.08 | −1.76 | −4.15 | −1.47 | KPO₃, RbPO₃, TlPO₃, TlP₃O₉, RbP₃O₈, KP₃O₈ |
| −3.23 | −3.25 | −0.93 | 0.00 | −3.13 | P, KPO₃, RbPO₃, TlPO₃, RbP₃O₈, KP₃O₈ |

Two conditions are followed in full, each the mean of the corners at one extreme. O-rich, where the crystal touches KPO₃, RbPO₃, TlPO₃ and Tl₂P₂O₇, has Δμ = −3.78 eV for K, −3.80 eV for Rb, −1.49 eV for Tl, −5.33 eV for P and −1.17 eV for O. O-poor, where the crystal touches TlP₅, KPO₃, RbPO₃, TlPO₃ and Tl₃PO₄, has Δμ = −2.40 eV for K, −2.42 eV for Rb, −0.11 eV for Tl, −0.04 eV for P and −3.40 eV for O.

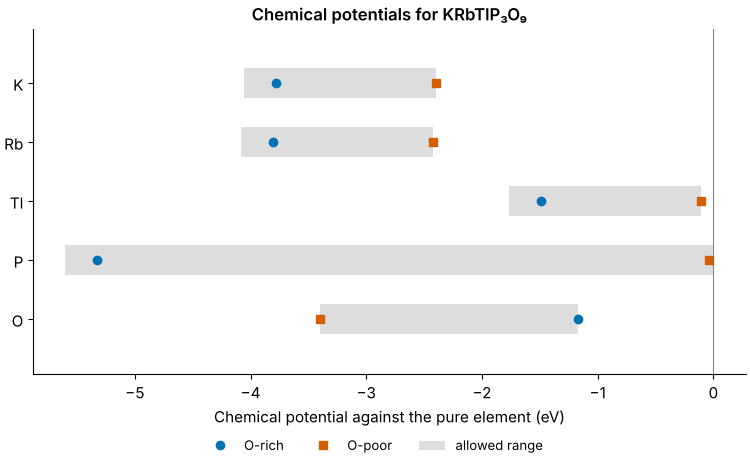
The range over which each element's chemical potential can vary, and its values under the two conditions that are used. The ranges aren't independent, since the potentials must add up to the crystal's own energy.

### Choosing each defect's site

The small cell has 60 distinct sites, and the widest corners of the atoms' Voronoi cells give 8 distinct voids. Its vectors are (7.574, −0.034, 0.006), (0.581, 10.379, 0.047) and (1.149, 0.812, 11.832) Å.

| Site | Fractional coordinates | In the small cell | Nearest atom (Å) |
|---|---|---|---|
| K1 | 0.941 0.285 0.094 | 1 |  |
| K2 | 0.140 0.141 0.408 | 1 |  |
| K3 | 0.198 0.525 0.590 | 1 |  |
| K4 | 0.864 0.857 0.587 | 1 |  |
| Rb1 | 0.736 0.044 0.910 | 1 |  |
| Rb2 | 0.609 0.619 0.085 | 1 |  |
| Rb3 | 0.798 0.471 0.409 | 1 |  |
| Rb4 | 0.263 0.951 0.091 | 1 |  |
| Tl1 | 0.536 0.188 0.591 | 1 |  |
| Tl2 | 0.403 0.372 0.910 | 1 |  |
| Tl3 | 0.071 0.702 0.904 | 1 |  |
| Tl4 | 0.459 0.809 0.411 | 1 |  |
| P1 | 0.276 0.898 0.677 | 1 |  |
| P2 | 0.459 0.223 0.184 | 1 |  |
| P3 | 0.379 0.438 0.324 | 1 |  |
| P4 | 0.214 0.111 0.822 | 1 |  |
| P5 | 0.959 0.225 0.672 | 1 |  |
| P6 | 0.122 0.557 0.178 | 1 |  |
| P7 | 0.045 0.769 0.327 | 1 |  |
| P8 | 0.880 0.435 0.817 | 1 |  |
| P9 | 0.614 0.562 0.678 | 1 |  |
| P10 | 0.782 0.884 0.183 | 1 |  |
| P11 | 0.724 0.101 0.323 | 1 |  |
| P12 | 0.547 0.781 0.815 | 1 |  |
| O1 | 0.477 0.871 0.710 | 1 |  |
| O2 | 0.488 0.365 0.222 | 1 |  |
| O3 | 0.183 0.462 0.283 | 1 |  |
| O4 | 0.180 0.968 0.785 | 1 |  |
| O5 | 0.875 0.099 0.669 | 1 |  |
| O6 | 0.267 0.202 0.182 | 1 |  |
| O7 | 0.819 0.222 0.320 | 1 |  |
| O8 | 0.408 0.127 0.823 | 1 |  |
| O9 | 0.286 0.990 0.575 | 1 |  |
| O10 | 0.585 0.206 0.081 | 1 |  |
| O11 | 0.359 0.350 0.429 | 1 |  |
| O12 | 0.092 0.131 0.926 | 1 |  |
| O13 | 0.154 0.203 0.716 | 1 |  |
| O14 | 0.148 0.698 0.221 | 1 |  |
| O15 | 0.846 0.791 0.288 | 1 |  |
| O16 | 0.848 0.295 0.775 | 1 |  |
| O17 | 0.518 0.441 0.678 | 1 |  |
| O18 | 0.932 0.534 0.173 | 1 |  |
| O19 | 0.467 0.563 0.324 | 1 |  |
| O20 | 0.074 0.457 0.814 | 1 |  |
| O21 | 0.980 0.315 0.569 | 1 |  |
| O22 | 0.250 0.545 0.077 | 1 |  |
| O23 | 0.032 0.680 0.430 | 1 |  |
| O24 | 0.763 0.447 0.924 | 1 |  |
| O25 | 0.811 0.532 0.716 | 1 |  |
| O26 | 0.818 0.026 0.217 | 1 |  |
| O27 | 0.523 0.130 0.289 | 1 |  |
| O28 | 0.514 0.637 0.782 | 1 |  |
| O29 | 0.185 0.774 0.676 | 1 |  |
| O30 | 0.588 0.867 0.185 | 1 |  |
| O31 | 0.128 0.896 0.327 | 1 |  |
| O32 | 0.741 0.800 0.809 | 1 |  |
| O33 | 0.636 0.652 0.575 | 1 |  |
| O34 | 0.900 0.863 0.078 | 1 |  |
| O35 | 0.710 0.011 0.427 | 1 |  |
| O36 | 0.431 0.801 0.920 | 1 |  |
| void 1 | 0.020 0.472 0.000 | 1 | 2.24 |
| void 2 | 0.347 0.141 0.009 | 1 | 2.23 |
| void 3 | 0.528 0.488 0.494 | 1 | 2.2 |
| void 4 | 0.376 0.752 0.102 | 1 | 2.19 |
| void 5 | 0.805 0.184 0.504 | 1 | 2.19 |
| void 6 | 0.953 0.898 0.895 | 1 | 2.18 |
| void 7 | 0.132 0.401 0.987 | 1 | 2.18 |
| void 8 | 0.191 0.822 0.495 | 1 | 2.18 |

Every vacancy, interstitial and antisite was first relaxed, shaken and neutral, in the potential PET-MAD, with the far atoms held, and the lowest site of each kind went on to DFT. Cations and anions were put on one another's sites only where their electronegativities are close. Such a potential knows no charge states, so a charged defect may prefer another site. The table gives the energy that it returned for each, in eV, with a star where the relaxation hadn't ended. The perfect supercell's was −857.065.

| Defect | Sites | Chosen |
|---|---|---|
| K vacancy | K1 −851.370; K2 −851.303; K3 −851.295; K4 −851.269 | K1 |
| K interstitial | void 1 −858.897; void 2 −858.485*; void 3 −858.837; void 4 −858.860*; void 5 −858.546*; void 6 −858.960; void 7 −858.942; void 8 −858.812 | void 6 |
| K-on-Rb antisite | Rb1 −857.195; Rb2 −857.203; Rb3 −857.206; Rb4 −857.201 | Rb3 |
| K-on-Tl antisite | Tl1 −857.913; Tl2 −857.890; Tl3 −857.886; Tl4 −857.939 | Tl4 |
| K-on-P antisite | P1 −842.803; P2 −839.236; P3 −841.989*; P4 −841.042*; P5 −839.517*; P6 −840.809; P7 −839.330*; P8 −842.776*; P9 −842.934*; P10 −842.651; P11 −841.276; P12 −842.673 | P9 |
| Rb vacancy | Rb1 −851.527; Rb2 −851.463; Rb3 −851.424; Rb4 −851.490 | Rb1 |
| Rb interstitial | void 1 −858.119; void 2 −857.375; void 3 −858.189; void 4 −858.029*; void 5 −857.842*; void 6 −858.101; void 7 −858.447*; void 8 −858.183 | void 7 |
| Rb-on-K antisite | K1 −856.918; K2 −856.886; K3 −856.902; K4 −856.875 | K1 |
| Rb-on-Tl antisite | Tl1 −857.776; Tl2 −857.761; Tl3 −857.768; Tl4 −857.776 | Tl1 |
| Rb-on-P antisite | P1 −842.368; P2 −839.706; P3 −841.626*; P4 −840.554; P5 −839.913; P6 −840.370*; P7 −839.769; P8 −842.256*; P9 −842.528*; P10 −842.239; P11 −840.994; P12 −842.250 | P9 |
| Tl vacancy | Tl1 −852.205; Tl2 −852.266; Tl3 −852.238; Tl4 −852.160 | Tl2 |
| Tl interstitial | void 1 −857.965; void 2 −858.183*; void 3 −857.994; void 4 −857.215; void 5 −857.619*; void 6 −857.745; void 7 −858.008; void 8 −857.776 | void 2 |
| Tl-on-K antisite | K1 −856.197; K2 −856.161; K3 −856.184; K4 −856.145 | K1 |
| Tl-on-Rb antisite | Rb1 −856.354; Rb2 −856.355; Rb3 −856.342; Rb4 −856.347 | Rb2 |
| Tl-on-P antisite | P1 −844.941; P2 −844.011; P3 −844.403; P4 −844.480; P5 −844.109; P6 −844.260; P7 −844.083; P8 −844.748; P9 −844.855; P10 −844.569; P11 −844.723; P12 −844.549 | P1 |
| P vacancy | P1 −840.562; P2 −840.472; P3 −840.633; P4 −840.562*; P5 −840.547; P6 −840.523; P7 −840.562; P8 −840.651; P9 −840.806; P10 −840.664; P11 −840.549; P12 −840.806 | P9 |
| P interstitial | void 1 −859.271; void 2 −858.216; void 3 −858.271; void 4 −858.538; void 5 −858.637; void 6 −858.324; void 7 −859.269; void 8 −858.398* | void 1 |
| P-on-K antisite | K1 −855.197; K2 −855.237; K3 −855.458; K4 −855.574 | K4 |
| P-on-Rb antisite | Rb1 −854.981*; Rb2 −855.659; Rb3 −855.614; Rb4 −855.241 | Rb2 |
| P-on-Tl antisite | Tl1 −856.246; Tl2 −856.093*; Tl3 −856.179; Tl4 −856.058 | Tl1 |
| O vacancy | O1 −847.497; O2 −847.477; O3 −847.547; O4 −847.457; O5 −847.123; O6 −847.034; O7 −847.057; O8 −847.147; O9 −847.223; O10 −847.099; O11 −847.167; O12 −847.095; O13 −847.538; O14 −847.477; O15 −847.447; O16 −847.470; O17 −847.145; O18 −847.077; O19 −847.152; O20 −847.178; O21 −847.109; O22 −847.207; O23 −847.091; O24 −847.177; O25 −847.585; O26 −847.593; O27 −847.424; O28 −847.532; O29 −847.118; O30 −847.145; O31 −847.120; O32 −847.141; O33 −847.216; O34 −847.181; O35 −847.215; O36 −847.175 | O26 |
| O interstitial | void 1 −860.250; void 2 −860.435*; void 3 −860.110; void 4 −859.163; void 5 −859.962; void 6 −859.540; void 7 −860.248; void 8 −860.392* | void 2 |

Together these 172 relaxations took 9 min of wall time on 60 CPU cores.

### How a charged supercell is read

A charged supercell has a neutralising background, and its charge meets its own images. The correction is that of Kumagai and Oba: the energy of a point charge's lattice in the permittivity above is taken away, and so is q times the constant by which the potential at the far atoms differs from that point charge's. The scatter about that constant, to which strain, shifted layers and any carrier held far from the defect also add, goes into the error bar. One thing is added to their method. A host atom whose potential misses the far atoms' median by over 1.5 V, and five times their median miss, has usually changed its charge or its bonds. So it and its nearest neighbours aren't counted among the far atoms.

Each defect's orbitals are measured from the perfect supercell's highest filled level, −0.106 eV, after aligning the two cells' mean potentials. Those well inside its gap, which ends at 5.39 eV on this scale, are listed, with the last filled and first empty ones. That highest level isn't E_v, since the supercell's one k-point misses the true band edges. In the same functional those lie at 0.00 and 5.35 eV on this scale. Atoms are numbered as in each supercell.

An orbital spans 1/Σw² atoms, where w are its shares in the atoms' spheres. The perfect supercell's highest filled and lowest empty orbitals span 22.9 and 24.7. A carrier counts as gone to a band if its orbital spans over 40% as many atoms as that band's, and lies no more than 0.35 eV into the gap from it. If the orbital closely resembles the band's own, twice that depth is allowed. An orbital that spans at most 12 atoms, and is centred within 3.2 Å of the defect, always counts as the defect's own. So does one that is mostly on a single ion, or whose band's edge is itself a level of single ions.

### The defects, one by one

Each energy's error bar adds these in quadrature, in this order: its change with the second sampling of k, the charge times the scatter of the far atoms' potentials, and the energy that the optimiser still expected to gain, or that of the last three steps where a large force was left. The sum goes up to the next 0.01 eV, unless it's within 0.003 eV of the one below, and is never under 0.01 eV. In VASP's lines F is the free energy and E0 the energy without smearing, which is the one used, and the count of steps starts again whenever the program did. Each defect's first charges were guessed from its ions' nominal charges or valence electrons, and go up to three steps towards neutral or just past it. The cheaper defects at least got a further charge where the last had a half-filled level or lost a carrier to a band, and some a second start where two charges had relaxed to different structures. Where a cation can lose or gain a lone pair, a charge two away from the nominal one was also started that way, though its carriers may have ended elsewhere, as its orbitals show. A transition level's error bar is found in the same way, from the difference of its two states' changes with k and from their other parts, over the change of charge.

The nominal charges, +1 for K, +1 for Rb, +1 for Tl, +5 for P and −2 for O, balance the formula and choose the charges and dopants that are tried. They needn't be the ions' real ones.

#### The K vacancy, on site K1

##### Charge +1, started with one Tl oxidised by two

VASP printed this energy after each step of the relaxation, in eV, and then these last iterations.

```
   1 F= -.14707015E+04 E0= -.14707015E+04  d E =-.214089E-22
   1 F= -.14733131E+04 E0= -.14733131E+04  d E =-.147331E+04
   2 F= -.14641094E+04 E0= -.14641094E+04  d E =-.146411E+04
   3 F= -.14736482E+04 E0= -.14736482E+04  d E =-.147365E+04
   4 F= -.14730396E+04 E0= -.14730396E+04  d E =-.147304E+04
   5 F= -.14738233E+04 E0= -.14738233E+04  d E =-.147382E+04
   6 F= -.14735285E+04 E0= -.14735285E+04  d E =-.147353E+04
   7 F= -.14739290E+04 E0= -.14739290E+04  d E =-.147393E+04
   8 F= -.14737233E+04 E0= -.14737233E+04  d E =-.147372E+04
   9 F= -.14739838E+04 E0= -.14739838E+04  d E =-.147398E+04
  10 F= -.14738954E+04 E0= -.14738954E+04  d E =-.147390E+04
  11 F= -.14740119E+04 E0= -.14740119E+04  d E =-.147401E+04
  12 F= -.14739736E+04 E0= -.14739736E+04  d E =-.147397E+04
  13 F= -.14740229E+04 E0= -.14740229E+04  d E =-.147402E+04
  14 F= -.14739904E+04 E0= -.14739904E+04  d E =-.147399E+04
  15 F= -.14740305E+04 E0= -.14740305E+04  d E =-.147403E+04
  16 F= -.14740112E+04 E0= -.14740112E+04  d E =-.147401E+04
  17 F= -.14740247E+04 E0= -.14740247E+04  d E =-.147402E+04
  18 F= -.14739769E+04 E0= -.14739769E+04  d E =-.147398E+04
  19 F= -.14740256E+04 E0= -.14740256E+04  d E =-.147403E+04
  20 F= -.14740055E+04 E0= -.14740055E+04  d E =-.147401E+04
  21 F= -.14740266E+04 E0= -.14740266E+04  d E =-.147403E+04
  22 F= -.14740120E+04 E0= -.14740120E+04  d E =-.147401E+04
   1 F= -.14740120E+04 E0= -.14740120E+04  d E =-.394509E-16
   1 F= -.14740304E+04 E0= -.14740304E+04  d E =-.917879E-20

       N       E                     dE             d eps       ncg     rms          rms(c)
...
DAV:   5    -0.147403507422E+04    0.16240E-01   -0.15710E-01   824   0.916E-01    0.870E-01
DAV:   6    -0.147403437486E+04    0.69936E-03   -0.33763E-02   816   0.411E-01    0.480E-01
DAV:   7    -0.147403104004E+04    0.33348E-02   -0.15209E-02   816   0.367E-01    0.156E-01
DAV:   8    -0.147403060942E+04    0.43062E-03   -0.70072E-03   912   0.262E-01    0.152E-01
DAV:   9    -0.147403054110E+04    0.68325E-04   -0.40857E-03   800   0.147E-01    0.931E-02
DAV:  10    -0.147403043830E+04    0.10279E-03   -0.46746E-04   448   0.554E-02
   1 F= -.14740304E+04 E0= -.14740304E+04  d E =-.917879E-20

  free  energy   TOTEN  =     -1474.03043830 eV
  energy  without entropy=    -1474.03043830  energy(sigma->0) =    -1474.03043830
```

It has 2 holes more than the nominal charges would give. It started from the atoms of charge 0, with that cation's neighbours drawn in. In 25 steps F fell by 3.33 eV, E0 ended at −1474.0304 eV, and the largest force ended at 0.292 eV/Å. Its electrons are even in number, and this run had no unpaired spins. The relaxation and the second sampling of k took 39 min of wall time on 16 CPU cores.

Its atoms are O 1 to 72, P 73 to 96, K 97 to 103, Rb 104 to 111 and Tl 112 to 119. These are the relaxed atoms nearest to the defect, and any others that moved far.

| Atom | From the defect (Å) | Offset x, y, z (Å) | Moved (Å) |
|---|---|---|---|
| O18 | 2.86 | 0.16 2.69 0.97 | 0.05 |
| O42 | 2.97 | 2.66 −0.62 1.16 | 0.24 |
| O12 | 3.14 | 0.86 −2.10 −2.17 | 0.40 |
| O10 | 3.20 | −3.02 −1.05 −0.08 | 0.39 |
| P90 | 3.41 | 1.63 2.84 0.98 | 0.07 |
| O60 | 3.42 | −1.66 1.86 −2.35 | 0.52 |
| O26 | 3.45 | −1.21 −2.77 1.66 | 0.40 |
| O58 | 3.58 | 2.48 2.57 −0.21 | 0.10 |
| O7 | 3.60 | −0.94 −0.93 3.35 | 0.84 |
| O2 | 3.71 | −3.26 0.85 1.55 | 0.12 |
| O39 | 3.73 | 2.17 2.03 2.27 | 0.06 |
| Tl113 | 3.79 | 3.09 0.68 −2.08 | 0.28 |
| Rb108 | 3.84 | −1.88 −2.56 −2.16 | 0.10 |
| P92 | 3.95 | −0.82 1.57 −3.53 | 0.38 |
| P83 | 4.01 | −1.83 −2.02 2.94 | 0.52 |
| O20 | 4.04 | 0.64 1.84 −3.53 | 0.42 |
| O70 | 4.67 | −1.08 −4.54 −0.09 | 0.55 |
| P94 | 4.74 | −1.53 −4.29 1.29 | 0.38 |
| O38 | 4.92 | 4.45 1.12 1.77 | 0.33 |
| O46 | 4.98 | 4.95 −0.56 −0.02 | 0.33 |
| O35 | 5.47 | −2.12 −3.09 3.99 | 0.78 |
| O61 | 5.58 | −1.41 2.38 −4.85 | 0.44 |
| O40 | 5.61 | 1.20 −3.54 −4.18 | 0.53 |
| O66 | 5.71 | −2.99 −4.59 1.62 | 0.67 |
| Tl119 | 7.11 | −3.67 −4.79 3.76 | 0.17 |

VASP's levels round the last filled one were these, in eV.

```
 k-point     1 :       0.2300    0.2700   -0.2500
  band No.  band energies     occupation
    375      -0.4309      2.00000
    376      -0.4145      2.00000
    377      -0.2832      2.00000
    378      -0.2699      2.00000
    379      -0.2413      2.00000
    380      -0.1195      2.00000
    381       1.4522      0.00000
    382       5.2347      0.00000
    383       5.4425      0.00000
    384       5.4909      0.00000
    385       5.5424      0.00000
    386       5.6228      0.00000
```

The mean potential at the atoms differs from the perfect cell's so that +0.101 eV is added to each, and the perfect cell's highest filled level, −0.106 eV, is taken away. The shares are from VASP's projections on the atoms.

| Band | Level (eV) | Filling | Atoms spanned | Largest shares |
|---|---|---|---|---|
| 380 | 0.09 | 1.00 | 10.1 | Tl116 24%, O9 11%, O44 7% |
| 381 | 1.66 | 0.00 | 3.6 | Tl119 50%, O45 8%, O67 7% |

An extra carrier sits on Tl119, 7.1 Å away, so this state is a polaron at a distance from the defect, and a nearer ion might bind it more strongly.

VASP's potentials at the atoms were these, in eV.

```
       1 -79.1319       2 -79.0624       3 -79.1012       4 -79.1116       5 -76.9844
       6 -76.8484       7 -77.2099       8 -77.1323       9 -77.0335      10 -76.8751
      11 -76.8922      12 -76.8683      13 -79.2042      14 -79.2355      15 -79.4628
      16 -79.1364      17 -77.1327      18 -76.7729      19 -76.8917      20 -77.0305
      21 -76.9420      22 -77.0081      23 -77.0757      24 -76.9409      25 -79.1592
      26 -79.4719      27 -79.3530      28 -79.1026      29 -77.0162      30 -77.1286
      31 -77.1343      32 -76.9180      33 -76.9894      34 -77.0143      35 -78.0160
      36 -76.9790      37 -79.4259      38 -79.1727      39 -79.1929      40 -79.4846
      41 -76.9789      42 -76.6858      43 -76.8442      44 -77.1128      45 -78.3003
      46 -76.8774      47 -77.0127      48 -76.9663      49 -79.1480      50 -79.2895
      51 -79.5154      52 -79.1562      53 -77.2172      54 -76.9316      55 -77.8603
      56 -77.0587      57 -76.8225      58 -77.0392      59 -77.3004      60 -76.9289
      61 -79.2272      62 -79.1625      63 -79.0641      64 -79.3064      65 -77.4378
      66 -78.2686      67 -78.1786      68 -77.0796      69 -78.0823      70 -77.3754
      71 -76.9955      72 -77.1414      73 -92.1021      74 -92.0361      75 -92.0032
      76 -92.1694      77 -92.0591      78 -92.0860      79 -92.2306      80 -92.0804
      81 -92.1204      82 -92.1938      83 -92.5743      84 -92.0470      85 -92.7405
      86 -91.9415      87 -92.4070      88 -92.1084      89 -92.0371      90 -92.0329
      91 -92.6467      92 -92.1064      93 -92.5850      94 -92.7058      95 -92.0180
      96 -92.2182      97 -14.2468      98 -13.8556      99 -14.3306     100 -14.0385
     101 -14.0484     102 -13.9482     103 -14.2754     104 -14.6883     105 -14.3273
     106 -14.5137     107 -14.8019     108 -14.3748     109 -14.5218     110 -14.5917
     111 -14.7427     112 -92.7635     113 -92.7226     114 -92.5876     115 -92.6604
     116 -92.5637     117 -92.6923     118 -92.7046     119 -94.6331
```

Tl119, 7.1 Å away, lies 2.1 V from the far atoms' median. So the alignment leaves out O45, Tl119, O67 and O69.

The point-charge model gives +0.218 eV for the images. Beyond 6.27 Å the 53 remaining far atoms' potentials differ from the model's by +0.079 V, with a scatter of 0.156 V. So E_corr = 0.218 − (+1)(0.079) = +0.139 eV.

E_defect − E_perfect = −1474.0304 − (−1484.4159) = 10.385 eV.

With the second sampling of k the same atoms gave this.

```
   1 F= -.14740103E+04 E0= -.14740103E+04  d E =-.526879E-20
```

There the difference is −1474.0103 − (−1484.3995) = 10.389 eV. The error bar is √(0.004² + 0.156² + 0.006²), which is rounded to 0.16 eV.

Against the pure elements, with E_F = 0, E_f = 10.385 + (0.139) + (−5.710) + (+1)(−0.576) = 4.24 ± 0.16 eV. It becomes 4.24 + (−3.78) = 0.46 eV when O-rich and 4.24 + (−2.40) = 1.84 eV when O-poor.

##### Charge +1, another start

VASP printed this energy after each step of the relaxation, in eV, and then these last iterations.

```
   1 F= -.14710795E+04 E0= -.14710723E+04  d E =-.143085E-01  mag=     2.0000
   1 F= -.14708790E+04 E0= -.14708759E+04  d E =-.147088E+04  mag=     2.0000
   2 F= -.14719454E+04 E0= -.14719415E+04  d E =-.147195E+04  mag=     2.0000
   3 F= -.14718315E+04 E0= -.14718308E+04  d E =-.147183E+04  mag=     2.0000
   4 F= -.14723383E+04 E0= -.14723357E+04  d E =-.147234E+04  mag=     2.0000
   5 F= -.14725111E+04 E0= -.14725101E+04  d E =-.147251E+04  mag=     2.0000
   6 F= -.14724151E+04 E0= -.14724151E+04  d E =-.147242E+04  mag=     2.0000
   7 F= -.14728851E+04 E0= -.14728851E+04  d E =-.147289E+04  mag=     2.0000
   8 F= -.14728001E+04 E0= -.14728001E+04  d E =-.147280E+04  mag=     2.0000
   9 F= -.14731050E+04 E0= -.14731050E+04  d E =-.147310E+04  mag=     2.0000
  10 F= -.14729532E+04 E0= -.14729532E+04  d E =-.147295E+04  mag=     2.0000
  11 F= -.14732284E+04 E0= -.14732284E+04  d E =-.147323E+04  mag=     2.0000
  12 F= -.14732534E+04 E0= -.14732534E+04  d E =-.147325E+04  mag=     2.0000
  13 F= -.14732182E+04 E0= -.14732182E+04  d E =-.147322E+04  mag=     2.0000
  14 F= -.14733187E+04 E0= -.14733187E+04  d E =-.147332E+04  mag=     2.0000
  15 F= -.14733134E+04 E0= -.14733134E+04  d E =-.147331E+04  mag=     2.0000
  16 F= -.14732936E+04 E0= -.14732936E+04  d E =-.147329E+04  mag=     2.0000
  17 F= -.14732530E+04 E0= -.14732530E+04  d E =-.147325E+04  mag=     2.0000
  18 F= -.14733583E+04 E0= -.14733583E+04  d E =-.147336E+04  mag=     2.0000
  19 F= -.14734047E+04 E0= -.14734047E+04  d E =-.147340E+04  mag=     2.0000
  20 F= -.14733549E+04 E0= -.14733549E+04  d E =-.147335E+04  mag=     2.0000
  21 F= -.14734226E+04 E0= -.14734226E+04  d E =-.147342E+04  mag=     2.0000
  22 F= -.14734336E+04 E0= -.14734336E+04  d E =-.147343E+04  mag=     2.0000
  23 F= -.14734235E+04 E0= -.14734235E+04  d E =-.147342E+04  mag=     2.0000
  24 F= -.14734354E+04 E0= -.14734354E+04  d E =-.147344E+04  mag=     2.0000
  25 F= -.14733965E+04 E0= -.14733965E+04  d E =-.147340E+04  mag=     2.0000
  26 F= -.14734465E+04 E0= -.14734465E+04  d E =-.147345E+04  mag=     2.0000
  27 F= -.14734242E+04 E0= -.14734242E+04  d E =-.147342E+04  mag=     2.0000
  28 F= -.14734473E+04 E0= -.14734473E+04  d E =-.147345E+04  mag=     2.0000
  29 F= -.14734365E+04 E0= -.14734365E+04  d E =-.147344E+04  mag=     2.0000
  30 F= -.14734443E+04 E0= -.14734443E+04  d E =-.147344E+04  mag=     2.0000
  31 F= -.14734289E+04 E0= -.14734289E+04  d E =-.147343E+04  mag=     2.0000
  32 F= -.14734358E+04 E0= -.14734358E+04  d E =-.147344E+04  mag=     2.0000
  33 F= -.14734082E+04 E0= -.14734082E+04  d E =-.147341E+04  mag=     2.0000
   1 F= -.14734363E+04 E0= -.14734363E+04  d E =-.129135E-15  mag=     2.0000

       N       E                     dE             d eps       ncg     rms          rms(c)
DAV:   1    -0.147343630815E+04   -0.14734E+04   -0.17832E-04   888   0.251E-02    0.720E-03
DAV:   2    -0.147343631364E+04   -0.54922E-05   -0.32754E-05   904   0.969E-03    0.895E-03
DAV:   3    -0.147343631297E+04    0.66894E-06   -0.10014E-05   864   0.464E-03
   1 F= -.14734363E+04 E0= -.14734363E+04  d E =-.129135E-15  mag=     2.0000

  free  energy   TOTEN  =     -1473.43631297 eV
  energy  without entropy=    -1473.43631297  energy(sigma->0) =    -1473.43631297
```

It has 2 holes more than the nominal charges would give. It started from the perfect crystal's positions, with the bonds round one or two ions bent to hold the extra charge, slightly shaken. In 35 steps F fell by 2.36 eV, E0 ended at −1473.4363 eV, and the largest force ended at 0.413 eV/Å. The cell's moment is 2.00 μB. The relaxation and the second sampling of k took 239 min of wall time on 16 CPU cores.

Its atoms are O 1 to 72, P 73 to 96, K 97 to 103, Rb 104 to 111 and Tl 112 to 119. These are the relaxed atoms nearest to the defect, and any others that moved far or hold much spin, with the moments that VASP found in their spheres.

| Atom | From the defect (Å) | Offset x, y, z (Å) | Moved (Å) | Moment (μB) |
|---|---|---|---|---|
| O18 | 2.89 | 0.16 2.73 0.93 | 0.09 | 0.00 |
| O42 | 2.90 | 2.58 −0.73 1.11 | 0.10 | 0.00 |
| O12 | 3.03 | 0.98 −1.89 −2.16 | 0.23 | 0.00 |
| O60 | 3.11 | −1.79 1.42 −2.10 | 0.39 | 0.07 |
| O10 | 3.23 | −3.13 −0.77 −0.30 | 0.43 | 0.10 |
| O7 | 3.24 | −0.90 −0.69 3.03 | 0.47 | 0.02 |
| O26 | 3.26 | −1.05 −2.69 1.52 | 0.19 | 0.00 |
| P90 | 3.44 | 1.63 2.87 0.96 | 0.08 | 0.00 |
| O20 | 3.62 | 0.55 1.68 −3.16 | 0.31 | 0.02 |
| P92 | 3.63 | −0.88 1.29 −3.27 | 0.23 | 0.00 |
| O58 | 3.65 | 2.48 2.66 −0.24 | 0.06 | 0.00 |
| O39 | 3.69 | 2.18 2.00 2.20 | 0.05 | 0.00 |
| O2 | 3.73 | −3.27 0.92 1.53 | 0.08 | 0.00 |
| P83 | 3.74 | −1.72 −1.88 2.74 | 0.30 | 0.00 |
| Tl117 | 4.69 | −4.12 0.67 −2.14 | 0.15 | 0.37 |
| O35 | 5.20 | −2.00 −2.85 3.86 | 0.56 | 0.08 |
| O66 | 5.45 | −2.90 −4.42 1.34 | 0.34 | 0.07 |
| O53 | 6.04 | −3.84 1.23 −4.49 | 0.51 | 0.08 |
| P93 | 6.17 | −3.03 2.48 −4.76 | 0.32 | 0.00 |
| Tl119 | 6.96 | −3.69 −4.64 3.65 | 0.18 | 0.38 |
| O69 | 7.53 | −3.13 3.14 −6.09 | 0.52 | 0.04 |
| O45 | 7.69 | −4.54 −3.02 5.42 | 0.45 | 0.09 |

VASP's levels round the last filled one were these, in eV.

```
 spin component 1
 k-point     1 :       0.2300    0.2700   -0.2500
  band No.  band energies     occupation
    376      -0.4130      1.00000
    377      -0.3022      1.00000
    378      -0.2463      1.00000
    379      -0.2040      1.00000
    380      -0.0356      1.00000
    381       0.1224      1.00000
    382       5.2594      0.00000
    383       5.4121      0.00000
    384       5.5006      0.00000
    385       5.5883      0.00000
    386       5.6550      0.00000
    387       5.7487      0.00000
 spin component 2
 k-point     1 :       0.2300    0.2700   -0.2500
  band No.  band energies     occupation
    374      -0.5561      1.00000
    375      -0.4758      1.00000
    376      -0.3913      1.00000
    377      -0.2864      1.00000
    378      -0.2418      1.00000
    379      -0.1924      1.00000
    380       0.6410      0.00000
    381       0.8155      0.00000
    382       5.2794      0.00000
    383       5.4335      0.00000
    384       5.5355      0.00000
    385       5.6153      0.00000
```

The mean potential at the atoms differs from the perfect cell's so that +0.101 eV is added to each, and the perfect cell's highest filled level, −0.106 eV, is taken away. The shares are from VASP's projections on the atoms.

| Spin | Band | Level (eV) | Filling | Atoms spanned | Largest shares |
|---|---|---|---|---|---|
| up | 380 | 0.17 | 1.00 | 7.1 | Tl117 33%, O10 8%, O44 8% |
| up | 381 | 0.33 | 1.00 | 5.5 | Tl119 39%, O45 9%, O67 8% |
| up | 382 | 5.47 | 0.00 | 19.9 | Tl116 14%, Tl112 9%, Tl114 9% |
| down | 379 | 0.01 | 1.00 | 19.6 | Tl115 13%, Tl114 7%, O9 7% |
| down | 380 | 0.85 | 0.00 | 4.7 | Tl117 43%, O10 9%, O44 8% |
| down | 381 | 1.02 | 0.00 | 4.6 | Tl119 44%, O45 8%, O67 8% |

VASP's potentials at the atoms were these, in eV.

```
       1 -79.2048       2 -79.2510       3 -79.1328       4 -79.3892       5 -77.0748
       6 -77.0006       7 -77.0929       8 -77.1265       9 -77.2224      10 -77.5913
      11 -76.9864      12 -76.8294      13 -79.1692      14 -79.1507      15 -79.2929
      16 -79.1463      17 -77.0171      18 -76.6747      19 -76.9351      20 -77.3082
      21 -77.0040      22 -77.2083      23 -77.0643      24 -76.9465      25 -79.1364
      26 -79.3640      27 -79.4430      28 -79.1352      29 -77.1303      30 -77.0237
      31 -77.1180      32 -76.9902      33 -76.9437      34 -76.9476      35 -77.6292
      36 -76.9524      37 -79.3446      38 -79.0373      39 -79.0362      40 -79.3275
      41 -77.0893      42 -76.5956      43 -76.8863      44 -77.8681      45 -77.6700
      46 -76.8205      47 -76.9702      48 -77.1701      49 -79.3040      50 -79.1073
      51 -79.3490      52 -79.3951      53 -77.8504      54 -76.9163      55 -77.1325
      56 -77.1320      57 -77.0071      58 -76.9492      59 -77.0798      60 -77.6356
      61 -79.4380      62 -79.1665      63 -79.0171      64 -79.4247      65 -77.2529
      66 -77.6957      67 -77.7284      68 -77.0817      69 -77.4034      70 -77.1720
      71 -77.0711      72 -77.0907      73 -92.2683      74 -92.3636      75 -92.0720
      76 -92.0990      77 -92.1347      78 -92.1411      79 -92.2031      80 -92.1141
      81 -92.0783      82 -92.1103      83 -92.4116      84 -92.0792      85 -92.4513
      86 -91.8492      87 -92.1015      88 -92.4924      89 -92.1581      90 -91.9356
      91 -92.3674      92 -92.4818      93 -92.5977      94 -92.4253      95 -92.0518
      96 -92.2196      97 -14.2069      98 -14.2956      99 -14.1100     100 -14.0215
     101 -14.0651     102 -14.0505     103 -14.4507     104 -14.5526     105 -14.4413
     106 -14.4232     107 -14.5097     108 -14.6450     109 -14.3966     110 -14.4596
     111 -14.7570     112 -92.7341     113 -92.6146     114 -92.6851     115 -92.5833
     116 -92.8124     117 -93.6324     118 -92.7661     119 -93.5442
```

The point-charge model gives +0.218 eV for the images. Beyond 6.27 Å the 54 far atoms' potentials differ from the model's by +0.150 V, with a scatter of 0.212 V. So E_corr = 0.218 − (+1)(0.150) = +0.067 eV.

E_defect − E_perfect = −1473.4363 − (−1484.4159) = 10.980 eV.

With the second sampling of k the same atoms gave this.

```
   1 F= -.14734194E+04 E0= -.14734194E+04  d E =-.158285E-32  mag=     2.0000
```

There the difference is −1473.4194 − (−1484.3995) = 10.980 eV. The error bar is √(0.001² + 0.212² + 0.017²), which is rounded to 0.21 eV.

Against the pure elements, with E_F = 0, E_f = 10.980 + (0.067) + (−5.710) + (+1)(−0.576) = 4.76 ± 0.21 eV. It becomes 4.76 + (−3.78) = 0.98 eV when O-rich and 4.76 + (−2.40) = 2.36 eV when O-poor. The first start shown for this charge has a formation energy lower by 0.522 eV, and that one counts.

##### Charge 0

VASP printed this energy after each step of the relaxation, in eV, and then these last iterations.

```
   1 F= -.14722352E+04 E0= -.14722305E+04  d E =-.933669E-02  mag=     1.1798
   1 F= -.14717272E+04 E0= -.14717257E+04  d E =-.147173E+04  mag=     1.0006
   2 F= -.14726783E+04 E0= -.14726767E+04  d E =-.147268E+04  mag=     1.0011
   3 F= -.14723859E+04 E0= -.14723859E+04  d E =-.147239E+04  mag=     0.9995
   4 F= -.14729354E+04 E0= -.14729350E+04  d E =-.147294E+04  mag=     1.0002
   5 F= -.14730623E+04 E0= -.14730623E+04  d E =-.147306E+04  mag=     1.0017
   6 F= -.14728143E+04 E0= -.14728143E+04  d E =-.147281E+04  mag=     0.9954
   7 F= -.14731991E+04 E0= -.14731991E+04  d E =-.147320E+04  mag=     0.9988
   8 F= -.14729409E+04 E0= -.14729409E+04  d E =-.147294E+04  mag=     0.9983
   9 F= -.14732589E+04 E0= -.14732589E+04  d E =-.147326E+04  mag=     1.0008
  10 F= -.14732398E+04 E0= -.14732398E+04  d E =-.147324E+04  mag=     0.9986
  11 F= -.14732491E+04 E0= -.14732491E+04  d E =-.147325E+04  mag=     0.9990
  12 F= -.14732262E+04 E0= -.14732262E+04  d E =-.147323E+04  mag=     1.0030
  13 F= -.14732898E+04 E0= -.14732898E+04  d E =-.147329E+04  mag=     1.0014
  14 F= -.14732253E+04 E0= -.14732253E+04  d E =-.147323E+04  mag=     1.0005
  15 F= -.14733096E+04 E0= -.14733096E+04  d E =-.147331E+04  mag=     0.9990
  16 F= -.14732789E+04 E0= -.14732789E+04  d E =-.147328E+04  mag=     1.0024
  17 F= -.14733158E+04 E0= -.14733158E+04  d E =-.147332E+04  mag=     1.0025
  18 F= -.14733035E+04 E0= -.14733035E+04  d E =-.147330E+04  mag=     0.9984
  19 F= -.14733125E+04 E0= -.14733125E+04  d E =-.147331E+04  mag=     1.0007
  20 F= -.14732847E+04 E0= -.14732847E+04  d E =-.147328E+04  mag=     1.0000
  21 F= -.14733147E+04 E0= -.14733147E+04  d E =-.147331E+04  mag=     1.0000
  22 F= -.14733006E+04 E0= -.14733006E+04  d E =-.147330E+04  mag=     0.9998
  23 F= -.14733138E+04 E0= -.14733138E+04  d E =-.147331E+04  mag=     1.0010
  24 F= -.14732781E+04 E0= -.14732781E+04  d E =-.147328E+04  mag=     0.9998
   1 F= -.14733136E+04 E0= -.14733136E+04  d E =-.168192E-33  mag=     1.0000

       N       E                     dE             d eps       ncg     rms          rms(c)
...
DAV:   7    -0.147331604634E+04    0.46166E-02   -0.21800E-02  1664   0.396E-01    0.230E-01
DAV:   8    -0.147331282746E+04    0.32189E-02   -0.22857E-02  2160   0.607E-01    0.169E-01
DAV:   9    -0.147331375207E+04   -0.92461E-03   -0.99054E-03  1664   0.178E-01    0.217E-01
DAV:  10    -0.147331336750E+04    0.38457E-03   -0.14208E-03  1408   0.857E-02    0.127E-01
DAV:  11    -0.147331357578E+04   -0.20828E-03   -0.24506E-03  1512   0.113E-01    0.864E-02
DAV:  12    -0.147331359756E+04   -0.21783E-04   -0.55489E-04  1040   0.880E-02
   1 F= -.14733136E+04 E0= -.14733136E+04  d E =-.168192E-33  mag=     1.0000

  free  energy   TOTEN  =     -1473.31359756 eV
  energy  without entropy=    -1473.31359756  energy(sigma->0) =    -1473.31359756
```

It has 1 hole more than the nominal charges would give. It started from PET-MAD's structure, with the bonds round one or two ions bent to hold the extra charge, slightly shaken. In 26 steps F fell by 1.08 eV, E0 ended at −1473.3136 eV, and the largest force ended at 0.170 eV/Å. The cell's moment is 1.00 μB. The relaxation and the second sampling of k took 87 min of wall time on 16 CPU cores.

Its atoms are O 1 to 72, P 73 to 96, K 97 to 103, Rb 104 to 111 and Tl 112 to 119. These are the relaxed atoms nearest to the defect, and any others that moved far or hold much spin, with the moments that VASP found in their spheres.

| Atom | From the defect (Å) | Offset x, y, z (Å) | Moved (Å) | Moment (μB) |
|---|---|---|---|---|
| O18 | 2.90 | 0.16 2.74 0.96 | 0.09 | 0.00 |
| O42 | 2.92 | 2.61 −0.76 1.08 | 0.09 | 0.00 |
| O12 | 2.98 | 0.94 −1.88 −2.12 | 0.19 | 0.00 |
| O60 | 3.15 | −1.59 1.65 −2.16 | 0.23 | 0.00 |
| O10 | 3.19 | −3.04 −0.97 −0.13 | 0.34 | 0.00 |
| O26 | 3.32 | −1.12 −2.67 1.61 | 0.27 | 0.00 |
| O7 | 3.39 | −0.90 −0.73 3.18 | 0.60 | 0.02 |
| P90 | 3.45 | 1.63 2.88 0.98 | 0.04 | 0.00 |
| O58 | 3.64 | 2.47 2.67 −0.22 | 0.04 | 0.00 |
| O39 | 3.68 | 2.17 1.98 2.21 | 0.03 | 0.00 |
| P92 | 3.71 | −0.74 1.41 −3.35 | 0.13 | 0.00 |
| O2 | 3.74 | −3.29 0.90 1.53 | 0.09 | 0.00 |
| Tl113 | 3.77 | 3.09 0.68 −2.05 | 0.29 | 0.00 |
| Rb108 | 3.79 | −1.82 −2.54 −2.13 | 0.13 | 0.00 |
| P83 | 3.86 | −1.75 −1.90 2.87 | 0.36 | 0.00 |
| O70 | 4.54 | −0.87 −4.45 −0.10 | 0.32 | 0.01 |
| O35 | 5.31 | −2.00 −2.90 3.98 | 0.56 | 0.07 |
| O66 | 5.50 | −2.95 −4.42 1.41 | 0.41 | 0.07 |
| Tl119 | 7.02 | −3.66 −4.68 3.74 | 0.11 | 0.38 |
| O45 | 7.64 | 1.85 −3.82 −6.35 | 0.38 | 0.08 |

VASP's levels round the last filled one were these, in eV.

```
 spin component 1
 k-point     1 :       0.2300    0.2700   -0.2500
  band No.  band energies     occupation
    376      -0.4301      1.00000
    377      -0.3081      1.00000
    378      -0.2932      1.00000
    379      -0.2507      1.00000
    380      -0.1735      1.00000
    381       0.1075      1.00000
    382       5.2783      0.00000
    383       5.4458      0.00000
    384       5.4982      0.00000
    385       5.5466      0.00000
    386       5.6392      0.00000
    387       5.7135      0.00000
 spin component 2
 k-point     1 :       0.2300    0.2700   -0.2500
  band No.  band energies     occupation
    375      -0.4661      1.00000
    376      -0.4258      1.00000
    377      -0.3010      1.00000
    378      -0.2911      1.00000
    379      -0.2490      1.00000
    380      -0.1711      1.00000
    381       0.7706      0.00000
    382       5.2840      0.00000
    383       5.4508      0.00000
    384       5.5124      0.00000
    385       5.5599      0.00000
    386       5.6426      0.00000
```

The mean potential at the atoms differs from the perfect cell's so that +0.077 eV is added to each, and the perfect cell's highest filled level, −0.106 eV, is taken away. The shares are from VASP's projections on the atoms.

| Spin | Band | Level (eV) | Filling | Atoms spanned | Largest shares |
|---|---|---|---|---|---|
| up | 381 | 0.29 | 1.00 | 4.6 | Tl119 43%, O67 9%, O45 8% |
| up | 382 | 5.46 | 0.00 | 19.6 | Tl112 13%, Tl113 12%, Tl114 8% |
| down | 380 | 0.01 | 1.00 | 15.2 | Tl116 17%, Tl117 9%, O9 8% |
| down | 381 | 0.95 | 0.00 | 3.7 | Tl119 49%, O67 9%, O45 8% |

The extra carrier sits on Tl119, 7.0 Å away, so this state is a polaron at a distance from the defect, and a nearer ion might bind it more strongly.

E_defect − E_perfect = −1473.3136 − (−1484.4159) = 11.102 eV.

With the second sampling of k the same atoms gave this.

```
   1 F= -.14732961E+04 E0= -.14732961E+04  d E =-.226969E-14  mag=     1.0000
```

There the difference is −1473.2961 − (−1484.3995) = 11.103 eV. The error bar is √(0.001² + 0.008²), which is rounded to 0.01 eV.

Against the pure elements, with E_F = 0, E_f = 11.102 + (−5.710) = 5.39 ± 0.01 eV. It becomes 5.39 + (−3.78) = 1.61 eV when O-rich and 5.39 + (−2.40) = 2.99 eV when O-poor.

##### Charge −1

VASP printed this energy after each step of the relaxation, in eV, and then these last iterations.

```
   1 F= -.14725324E+04 E0= -.14725324E+04  d E =-.336800E-27
   1 F= -.14703591E+04 E0= -.14703591E+04  d E =-.147036E+04
   2 F= -.14727902E+04 E0= -.14727902E+04  d E =-.147279E+04
   3 F= -.14722472E+04 E0= -.14722472E+04  d E =-.147225E+04
   4 F= -.14728937E+04 E0= -.14728937E+04  d E =-.147289E+04
   5 F= -.14727959E+04 E0= -.14727959E+04  d E =-.147280E+04
   6 F= -.14729510E+04 E0= -.14729510E+04  d E =-.147295E+04
   7 F= -.14728608E+04 E0= -.14728608E+04  d E =-.147286E+04
   8 F= -.14729798E+04 E0= -.14729798E+04  d E =-.147298E+04
   9 F= -.14729550E+04 E0= -.14729550E+04  d E =-.147296E+04
  10 F= -.14729926E+04 E0= -.14729926E+04  d E =-.147299E+04
  11 F= -.14729900E+04 E0= -.14729900E+04  d E =-.147299E+04
  12 F= -.14729921E+04 E0= -.14729921E+04  d E =-.147299E+04
  13 F= -.14729875E+04 E0= -.14729875E+04  d E =-.147299E+04
  14 F= -.14729875E+04 E0= -.14729875E+04  d E =-.147299E+04
  15 F= -.14729720E+04 E0= -.14729720E+04  d E =-.147297E+04
  16 F= -.14729810E+04 E0= -.14729810E+04  d E =-.147298E+04
  17 F= -.14729609E+04 E0= -.14729609E+04  d E =-.147296E+04
   1 F= -.14729811E+04 E0= -.14729811E+04  d E =-.115313E-33

       N       E                     dE             d eps       ncg     rms          rms(c)
...
DAV:   6    -0.147299442312E+04    0.14035E-01   -0.66777E-02   832   0.574E-01    0.569E-01
DAV:   7    -0.147298453590E+04    0.98872E-02   -0.29220E-02   832   0.521E-01    0.230E-01
DAV:   8    -0.147298105639E+04    0.34795E-02   -0.18811E-02   968   0.535E-01    0.227E-01
DAV:   9    -0.147298147760E+04   -0.42120E-03   -0.16918E-02   832   0.295E-01    0.222E-01
DAV:  10    -0.147298111618E+04    0.36142E-03   -0.17139E-03   768   0.980E-02    0.180E-01
DAV:  11    -0.147298109236E+04    0.23814E-04   -0.82560E-04   632   0.636E-02
   1 F= -.14729811E+04 E0= -.14729811E+04  d E =-.115313E-33

  free  energy   TOTEN  =     -1472.98109236 eV
  energy  without entropy=    -1472.98109236  energy(sigma->0) =    -1472.98109236
```

At this charge every ion could keep its nominal one. It started from the perfect crystal's positions, slightly shaken. In 19 steps F fell by 0.45 eV, E0 ended at −1472.9811 eV, and the largest force ended at 0.360 eV/Å. Its electrons are even in number, and this run had no unpaired spins. The relaxation and the second sampling of k took 26 min of wall time on 16 CPU cores.

Its atoms are O 1 to 72, P 73 to 96, K 97 to 103, Rb 104 to 111 and Tl 112 to 119. These are the relaxed atoms nearest to the defect, and any others that moved far.

| Atom | From the defect (Å) | Offset x, y, z (Å) | Moved (Å) |
|---|---|---|---|
| O12 | 2.87 | 0.98 −1.75 −2.06 | 0.12 |
| O18 | 2.91 | 0.18 2.74 0.97 | 0.09 |
| O42 | 2.92 | 2.59 −0.83 1.05 | 0.08 |
| O60 | 3.05 | −1.56 1.59 −2.08 | 0.13 |
| O7 | 3.09 | −0.83 −0.53 2.93 | 0.28 |
| O10 | 3.15 | −3.02 −0.88 −0.19 | 0.28 |
| O26 | 3.16 | −0.99 −2.59 1.52 | 0.08 |
| P90 | 3.50 | 1.64 2.92 1.02 | 0.02 |
| P92 | 3.61 | −0.71 1.34 −3.27 | 0.03 |
| P83 | 3.67 | −1.60 −1.78 2.78 | 0.14 |
| O39 | 3.68 | 2.18 1.97 2.21 | 0.04 |
| O58 | 3.71 | 2.49 2.75 −0.19 | 0.07 |
| O20 | 3.72 | 0.75 1.59 −3.27 | 0.05 |
| O2 | 3.75 | −3.30 0.92 1.52 | 0.08 |

VASP's levels round the last filled one were these, in eV.

```
 k-point     1 :       0.2300    0.2700   -0.2500
  band No.  band energies     occupation
    376      -0.4490      2.00000
    377      -0.3245      2.00000
    378      -0.3088      2.00000
    379      -0.2791      2.00000
    380      -0.2272      2.00000
    381      -0.0275      2.00000
    382       5.2268      0.00000
    383       5.4148      0.00000
    384       5.4578      0.00000
    385       5.5281      0.00000
    386       5.5981      0.00000
    387       5.7033      0.00000
```

The mean potential at the atoms differs from the perfect cell's so that +0.052 eV is added to each, and the perfect cell's highest filled level, −0.106 eV, is taken away. The shares are from VASP's projections on the atoms.

| Band | Level (eV) | Filling | Atoms spanned | Largest shares |
|---|---|---|---|---|
| 381 | 0.13 | 1.00 | 5.8 | Tl119 36%, O35 13%, O67 8% |
| 382 | 5.39 | 0.00 | 24.5 | Tl118 10%, Tl116 8%, Tl114 8% |

VASP's potentials at the atoms were these, in eV.

```
       1 -79.3140       2 -79.1118       3 -79.1865       4 -79.3199       5 -77.1425
       6 -76.9283       7 -76.7481       8 -77.2335       9 -77.2314      10 -76.8939
      11 -77.0106      12 -76.8377      13 -79.2638      14 -79.1839      15 -79.1650
      16 -79.2623      17 -77.1299      18 -76.7116      19 -77.0019      20 -77.1621
      21 -77.0794      22 -77.1427      23 -77.0637      24 -77.1019      25 -79.2822
      26 -79.1092      27 -79.1351      28 -79.2372      29 -77.2355      30 -77.1376
      31 -77.1632      32 -77.0952      33 -77.0537      34 -77.0203      35 -77.0634
      36 -77.1278      37 -79.2634      38 -79.1668      39 -79.1293      40 -79.2718
      41 -77.1045      42 -76.6970      43 -77.0236      44 -77.2984      45 -77.1916
      46 -77.0230      47 -77.0554      48 -77.2215      49 -79.3130      50 -79.1149
      51 -79.2085      52 -79.2661      53 -77.1975      54 -77.0185      55 -76.9671
      56 -77.1564      57 -77.0536      58 -77.0099      59 -77.0684      60 -77.0092
      61 -79.2337      62 -79.1922      63 -79.1490      64 -79.2738      65 -77.2437
      66 -77.0653      67 -77.0132      68 -77.0741      69 -77.0824      70 -77.0126
      71 -77.1616      72 -77.1337      73 -92.3272      74 -92.0541      75 -92.1153
      76 -92.1601      77 -92.2274      78 -92.1749      79 -92.2090      80 -92.2283
      81 -92.2029      82 -92.1713      83 -92.0547      84 -92.2251      85 -92.2889
      86 -92.0068      87 -92.1142      88 -92.3380      89 -92.1967      90 -92.0123
      91 -92.1469      92 -92.1907      93 -92.2318      94 -92.1424      95 -92.1674
      96 -92.2169      97 -14.0895      98 -14.3200      99 -14.2526     100 -14.3987
     101 -14.1735     102 -14.3315     103 -14.2627     104 -14.7351     105 -14.4556
     106 -14.4941     107 -14.5509     108 -14.5735     109 -14.5893     110 -14.5776
     111 -14.6848     112 -92.7588     113 -92.7560     114 -92.7950     115 -92.7495
     116 -92.8093     117 -92.7573     118 -92.8946     119 -92.5040
```

The point-charge model gives +0.218 eV for the images. Beyond 6.27 Å the 55 far atoms' potentials differ from the model's by +0.019 V, with a scatter of 0.053 V. So E_corr = 0.218 − (−1)(0.019) = +0.236 eV.

E_defect − E_perfect = −1472.9811 − (−1484.4159) = 11.435 eV.

With the second sampling of k the same atoms gave this.

```
   1 F= -.14729649E+04 E0= -.14729649E+04  d E =-.785223E-30
```

There the difference is −1472.9649 − (−1484.3995) = 11.435 eV. The error bar is √(0.000² + 0.053² + 0.018²), which is rounded to 0.06 eV.

Against the pure elements, with E_F = 0, E_f = 11.435 + (0.236) + (−5.710) + (−1)(−0.576) = 6.54 ± 0.06 eV. It becomes 6.54 + (−3.78) = 2.75 eV when O-rich and 6.54 + (−2.40) = 4.14 eV when O-poor.

##### Its transition levels

Its lowest states cross where E_F = (6.54 − (4.24))/2 = 1.15 eV, from +1 to −1.

#### The K interstitial, from void 6

##### Charge +1

VASP printed this energy after each step of the relaxation, in eV, and then these last iterations.

```
   1 F= -.14923545E+04 E0= -.14923545E+04  d E =-.111970E-30
   1 F= -.14917266E+04 E0= -.14917266E+04  d E =-.149173E+04
   2 F= -.14926540E+04 E0= -.14926540E+04  d E =-.149265E+04
   3 F= -.14922412E+04 E0= -.14922412E+04  d E =-.149224E+04
   4 F= -.14928146E+04 E0= -.14928146E+04  d E =-.149281E+04
   5 F= -.14925940E+04 E0= -.14925940E+04  d E =-.149259E+04
   6 F= -.14928885E+04 E0= -.14928885E+04  d E =-.149289E+04
   7 F= -.14927892E+04 E0= -.14927892E+04  d E =-.149279E+04
   8 F= -.14929439E+04 E0= -.14929439E+04  d E =-.149294E+04
   9 F= -.14929224E+04 E0= -.14929224E+04  d E =-.149292E+04
  10 F= -.14929746E+04 E0= -.14929746E+04  d E =-.149297E+04
  11 F= -.14929602E+04 E0= -.14929602E+04  d E =-.149296E+04
  12 F= -.14929754E+04 E0= -.14929754E+04  d E =-.149298E+04
  13 F= -.14929472E+04 E0= -.14929472E+04  d E =-.149295E+04
  14 F= -.14929955E+04 E0= -.14929955E+04  d E =-.149300E+04
  15 F= -.14929499E+04 E0= -.14929499E+04  d E =-.149295E+04
  16 F= -.14930045E+04 E0= -.14930045E+04  d E =-.149300E+04
  17 F= -.14929898E+04 E0= -.14929898E+04  d E =-.149299E+04
  18 F= -.14930038E+04 E0= -.14930038E+04  d E =-.149300E+04
  19 F= -.14929698E+04 E0= -.14929698E+04  d E =-.149297E+04
  20 F= -.14930055E+04 E0= -.14930055E+04  d E =-.149301E+04
  21 F= -.14929963E+04 E0= -.14929963E+04  d E =-.149300E+04
  22 F= -.14930029E+04 E0= -.14930029E+04  d E =-.149300E+04
  23 F= -.14929789E+04 E0= -.14929789E+04  d E =-.149298E+04
   1 F= -.14930028E+04 E0= -.14930028E+04  d E =-.201056E-13

       N       E                     dE             d eps       ncg     rms          rms(c)
...
DAV:   4    -0.149301304598E+04    0.23904E-01   -0.57406E-01   888   0.156E+00    0.101E+00
DAV:   5    -0.149300607189E+04    0.69741E-02   -0.92041E-02   840   0.709E-01    0.489E-01
DAV:   6    -0.149300465323E+04    0.14187E-02   -0.19907E-02   832   0.325E-01    0.242E-01
DAV:   7    -0.149300339564E+04    0.12576E-02   -0.30762E-03   816   0.172E-01    0.110E-01
DAV:   8    -0.149300278625E+04    0.60939E-03   -0.19306E-03   768   0.186E-01    0.554E-02
DAV:   9    -0.149300283534E+04   -0.49089E-04   -0.18365E-03   816   0.916E-02
   1 F= -.14930028E+04 E0= -.14930028E+04  d E =-.201056E-13

  free  energy   TOTEN  =     -1493.00283534 eV
  energy  without entropy=    -1493.00283534  energy(sigma->0) =    -1493.00283534
```

At this charge every ion could keep its nominal one. It started from PET-MAD's structure, slightly shaken. In 25 steps F fell by 0.65 eV, E0 ended at −1493.0028 eV, and the largest force ended at 0.215 eV/Å. Its electrons are even in number, and this run had no unpaired spins. The relaxation and the second sampling of k took 33 min of wall time on 16 CPU cores.

Its atoms are O 1 to 72, P 73 to 96, K 97 to 105, Rb 106 to 113 and Tl 114 to 121. These are the relaxed atoms nearest to the defect, and any others that moved far.

| Atom | From the defect (Å) | Offset x, y, z (Å) | Moved (Å) |
|---|---|---|---|
| K105 (the defect's) | 0.00 | 0.00 0.00 0.00 |  |
| O40 | 2.44 | 1.94 0.97 −1.13 | 0.71 |
| O32 | 2.47 | −2.17 −1.00 −0.63 | 0.10 |
| O70 | 2.55 | −0.46 −0.11 2.50 | 0.13 |
| O41 | 2.75 | −0.84 1.77 −1.93 | 0.44 |
| O65 | 2.78 | 1.26 −1.16 −2.20 | 0.29 |
| O12 | 2.81 | 1.15 2.49 0.63 | 0.28 |
| Rb110 | 2.98 | −2.24 1.79 0.81 | 0.48 |
| Tl120 | 3.00 | 1.02 −2.77 0.57 | 0.97 |
| P76 | 3.22 | 1.98 2.46 −0.61 | 0.42 |
| P85 | 3.22 | 2.21 −0.03 −2.34 | 0.39 |
| O72 | 3.47 | 3.30 −0.93 0.57 | 0.15 |
| K100 | 3.60 | −1.35 −0.63 −3.28 | 0.05 |
| Rb109 | 3.70 | 2.38 0.76 2.73 | 0.11 |
| O37 | 4.20 | 3.70 −0.51 −1.93 | 0.33 |
| O45 | 4.34 | 2.30 0.74 −3.61 | 0.46 |
| O8 | 4.51 | 3.40 2.90 −0.59 | 0.60 |
| O57 | 5.19 | −0.53 3.88 −3.40 | 0.38 |

These pairs are much closer than any of their kind in the perfect crystal: Rb–K at 2.98 Å, Tl–K at 3.00 Å and Tl–Tl at 3.33 Å.

VASP's levels round the last filled one were these, in eV.

```
 k-point     1 :       0.2300    0.2700   -0.2500
  band No.  band energies     occupation
    382      -0.2461      2.00000
    383      -0.1749      2.00000
    384      -0.1184      2.00000
    385      -0.0486      2.00000
    386       0.0090      2.00000
    387       0.1612      2.00000
    388       4.5190      0.00000
    389       5.2007      0.00000
    390       5.4688      0.00000
    391       5.5972      0.00000
    392       5.7194      0.00000
    393       5.8411      0.00000
```

The mean potential at the atoms differs from the perfect cell's so that −0.033 eV is added to each, and the perfect cell's highest filled level, −0.106 eV, is taken away. The shares are from VASP's projections on the atoms.

| Band | Level (eV) | Filling | Atoms spanned | Largest shares |
|---|---|---|---|---|
| 387 | 0.23 | 1.00 | 10.5 | Tl114 23%, Tl115 11%, O8 10% |
| 388 | 4.59 | 0.00 | 4.4 | Tl120 39%, Tl119 25%, K105 10% |
| 389 | 5.27 | 0.00 | 9.9 | Tl120 22%, Tl119 20%, K105 5% |

VASP's potentials at the atoms were these, in eV.

```
       1 -79.0849       2 -79.1377       3 -79.2218       4 -79.0869       5 -76.8233
       6 -76.9456       7 -76.8424       8 -77.2164       9 -76.9801      10 -77.0992
      11 -76.9657      12 -77.1421      13 -79.1947      14 -79.1555      15 -79.0446
      16 -79.1166      17 -76.8859      18 -76.8794      19 -76.8963      20 -77.0463
      21 -76.8580      22 -77.3273      23 -76.9103      24 -77.0759      25 -79.1290
      26 -79.1238      27 -79.0755      28 -79.1141      29 -76.9705      30 -76.9603
      31 -76.9117      32 -76.9919      33 -76.8588      34 -76.8631      35 -76.8354
      36 -76.9628      37 -79.2237      38 -79.0179      39 -79.0337      40 -79.3393
      41 -77.1301      42 -76.8608      43 -76.8055      44 -77.2828      45 -77.1296
      46 -76.8813      47 -76.9065      48 -77.0480      49 -79.0900      50 -79.0690
      51 -79.1402      52 -79.2456      53 -77.1636      54 -77.0162      55 -76.8136
      56 -77.2111      57 -76.9847      58 -76.8671      59 -76.9138      60 -77.1709
      61 -79.2503      62 -79.0571      63 -79.0010      64 -79.3375      65 -77.1089
      66 -77.0431      67 -76.9301      68 -77.0201      69 -76.9722      70 -77.0779
      71 -76.9788      72 -77.1704      73 -92.0504      74 -92.0978      75 -92.0402
      76 -92.2708      77 -91.9646      78 -92.2195      79 -92.0369      80 -92.1790
      81 -91.9912      82 -91.9989      83 -91.9666      84 -92.0397      85 -92.2322
      86 -91.9652      87 -91.9613      88 -92.1739      89 -92.1470      90 -91.9741
      91 -92.0146      92 -92.1847      93 -92.1633      94 -92.1357      95 -91.9812
      96 -92.1838      97 -14.3234      98 -13.9977      99 -14.1594     100 -14.0556
     101 -14.1369     102 -13.8958     103 -14.2095     104 -13.8413     105 -14.3181
     106 -14.5527     107 -14.5521     108 -14.3723     109 -14.6163     110 -15.2683
     111 -14.4323     112 -14.3058     113 -14.6346     114 -92.4001     115 -92.4333
     116 -92.4721     117 -92.3435     118 -92.6693     119 -92.8990     120 -93.2006
     121 -92.4595
```

The point-charge model gives +0.218 eV for the images. Beyond 6.27 Å the 52 far atoms' potentials differ from the model's by −0.024 V, with a scatter of 0.073 V. So E_corr = 0.218 − (+1)(−0.024) = +0.242 eV.

E_defect − E_perfect = −1493.0028 − (−1484.4159) = −8.587 eV.

With the second sampling of k the same atoms gave this.

```
   1 F= -.14929873E+04 E0= -.14929873E+04  d E =-.108076E-21
```

There the difference is −1492.9873 − (−1484.3995) = −8.588 eV. The error bar is √(0.001² + 0.073² + 0.009²), which is rounded to 0.08 eV.

Against the pure elements, with E_F = 0, E_f = −8.587 + (0.242) − (−5.710) + (+1)(−0.576) = −3.21 ± 0.08 eV. It becomes −3.21 − (−3.78) = 0.57 eV when O-rich and −3.21 − (−2.40) = −0.81 eV when O-poor.

##### Charge 0

VASP printed this energy after each step of the relaxation, in eV, and then these last iterations.

```
   1 F= -.14865591E+04 E0= -.14865591E+04  d E =-.203484E-14  mag=     0.9999
   1 F= -.14871011E+04 E0= -.14871011E+04  d E =-.148710E+04  mag=     1.0000
   2 F= -.14878601E+04 E0= -.14878601E+04  d E =-.148786E+04  mag=     1.0000
   3 F= -.14878105E+04 E0= -.14878105E+04  d E =-.148781E+04  mag=     1.0000
   4 F= -.14883207E+04 E0= -.14883207E+04  d E =-.148832E+04  mag=     1.0001
   5 F= -.14885604E+04 E0= -.14885604E+04  d E =-.148856E+04  mag=     1.0000
   6 F= -.14880720E+04 E0= -.14880720E+04  d E =-.148807E+04  mag=     1.0001
   7 F= -.14887788E+04 E0= -.14887788E+04  d E =-.148878E+04  mag=     1.0000
   8 F= -.14883634E+04 E0= -.14883634E+04  d E =-.148836E+04  mag=     1.0000
   9 F= -.14888446E+04 E0= -.14888446E+04  d E =-.148884E+04  mag=     1.0000
  10 F= -.14887636E+04 E0= -.14887636E+04  d E =-.148876E+04  mag=     1.0000
  11 F= -.14888756E+04 E0= -.14888756E+04  d E =-.148888E+04  mag=     1.0000
  12 F= -.14888519E+04 E0= -.14888519E+04  d E =-.148885E+04  mag=     1.0000
  13 F= -.14888973E+04 E0= -.14888973E+04  d E =-.148890E+04  mag=     1.0000
  14 F= -.14888911E+04 E0= -.14888911E+04  d E =-.148889E+04  mag=     1.0000
  15 F= -.14888904E+04 E0= -.14888904E+04  d E =-.148889E+04  mag=     1.0000
  16 F= -.14888767E+04 E0= -.14888767E+04  d E =-.148888E+04  mag=     1.0000
  17 F= -.14888889E+04 E0= -.14888889E+04  d E =-.148889E+04  mag=     1.0000
  18 F= -.14888537E+04 E0= -.14888537E+04  d E =-.148885E+04  mag=     1.0000
  19 F= -.14889128E+04 E0= -.14889128E+04  d E =-.148891E+04  mag=     1.0000
  20 F= -.14888594E+04 E0= -.14888594E+04  d E =-.148886E+04  mag=     1.0000
  21 F= -.14889138E+04 E0= -.14889138E+04  d E =-.148891E+04  mag=     1.0000
  22 F= -.14889055E+04 E0= -.14889055E+04  d E =-.148891E+04  mag=     1.0000
  23 F= -.14889093E+04 E0= -.14889093E+04  d E =-.148891E+04  mag=     1.0000
  24 F= -.14888904E+04 E0= -.14888904E+04  d E =-.148889E+04  mag=     1.0000
  25 F= -.14889051E+04 E0= -.14889051E+04  d E =-.148891E+04  mag=     1.0000
  26 F= -.14888522E+04 E0= -.14888522E+04  d E =-.148885E+04  mag=     1.0000
   1 F= -.14889052E+04 E0= -.14889052E+04  d E =-.768069E-14  mag=     1.0000

       N       E                     dE             d eps       ncg     rms          rms(c)
...
DAV:   5    -0.148891361202E+04    0.12749E-01   -0.21505E-01  1664   0.111E+00    0.825E-01
DAV:   6    -0.148891007513E+04    0.35369E-02   -0.44119E-02  1672   0.509E-01    0.413E-01
DAV:   7    -0.148890688984E+04    0.31853E-02   -0.83937E-03  1680   0.290E-01    0.193E-01
DAV:   8    -0.148890522091E+04    0.16689E-02   -0.48536E-03  1904   0.308E-01    0.816E-02
DAV:   9    -0.148890530183E+04   -0.80924E-04   -0.37363E-03  1664   0.137E-01    0.107E-01
DAV:  10    -0.148890524820E+04    0.53632E-04   -0.18998E-04   896   0.294E-02
   1 F= -.14889052E+04 E0= -.14889052E+04  d E =-.768069E-14  mag=     1.0000

  free  energy   TOTEN  =     -1488.90524820 eV
  energy  without entropy=    -1488.90524820  energy(sigma->0) =    -1488.90524820
```

It has 1 electron more than the nominal charges would give. It started from PET-MAD's structure, with the bonds round one or two ions bent to hold the extra charge, slightly shaken. In 28 steps F fell by 2.35 eV, E0 ended at −1488.9053 eV, and the largest force ended at 0.347 eV/Å. The cell's moment is 1.00 μB. The relaxation and the second sampling of k took 232 min of wall time on 16 CPU cores.

Its atoms are O 1 to 72, P 73 to 96, K 97 to 105, Rb 106 to 113 and Tl 114 to 121. These are the relaxed atoms nearest to the defect, and any others that moved far or hold much spin, with the moments that VASP found in their spheres.

| Atom | From the defect (Å) | Offset x, y, z (Å) | Moved (Å) | Moment (μB) |
|---|---|---|---|---|
| K105 (the defect's) | 0.00 | 0.00 0.00 0.00 |  | 0.06 |
| O32 | 2.44 | −2.23 −0.60 −0.78 | 0.25 | 0.00 |
| O40 | 2.48 | 1.85 1.15 −1.18 | 0.54 | 0.00 |
| O70 | 2.51 | −0.47 0.25 2.46 | 0.12 | 0.00 |
| O65 | 2.92 | 1.39 −0.95 −2.38 | 0.30 | 0.00 |
| O12 | 2.96 | 1.06 2.70 0.57 | 0.17 | 0.00 |
| O41 | 3.05 | −0.86 2.09 −2.05 | 0.39 | 0.00 |
| Rb110 | 3.09 | −2.12 2.15 0.66 | 0.44 | 0.03 |
| Tl120 | 3.11 | 1.48 −2.71 0.42 | 1.41 | 0.16 |
| P85 | 3.33 | 2.24 0.27 −2.45 | 0.38 | 0.00 |
| P76 | 3.34 | 1.93 2.65 −0.64 | 0.26 | 0.00 |
| K100 | 3.63 | −1.30 −0.34 −3.37 | 0.05 | 0.00 |
| O72 | 3.67 | 3.60 −0.54 0.45 | 0.37 | 0.00 |
| Rb109 | 3.69 | 2.42 1.00 2.60 | 0.12 | 0.00 |
| O37 | 4.30 | 3.77 −0.07 −2.07 | 0.36 | 0.00 |
| O45 | 4.44 | 2.25 1.11 −3.67 | 0.37 | 0.00 |
| P96 | 4.50 | 4.34 −0.89 −0.79 | 0.33 | 0.00 |
| O8 | 4.56 | 3.36 3.03 −0.57 | 0.40 | 0.00 |
| O22 | 4.85 | 2.06 −3.44 2.74 | 0.41 | 0.01 |
| O44 | 5.13 | −4.45 2.45 −0.71 | 0.31 | 0.02 |
| O10 | 5.44 | −2.53 4.00 2.68 | 0.35 | 0.01 |
| O57 | 5.48 | −0.40 4.18 −3.53 | 0.31 | 0.00 |
| O68 | 5.92 | 5.81 −0.73 −0.84 | 0.33 | 0.00 |
| Tl119 | 6.10 | 3.09 −5.25 0.30 | 0.34 | 0.15 |

These pairs are much closer than any of their kind in the perfect crystal: Tl–Tl at 3.02 Å, Rb–K at 3.09 Å and Tl–K at 3.11 Å.

VASP's levels round the last filled one were these, in eV.

```
 spin component 1
 k-point     1 :       0.2300    0.2700   -0.2500
  band No.  band energies     occupation
    383      -0.1695      1.00000
    384      -0.0902      1.00000
    385      -0.0500      1.00000
    386       0.0773      1.00000
    387       0.1955      1.00000
    388       3.8922      1.00000
    389       5.2019      0.00000
    390       5.4469      0.00000
    391       5.5224      0.00000
    392       5.6514      0.00000
    393       5.7816      0.00000
    394       5.8048      0.00000
 spin component 2
 k-point     1 :       0.2300    0.2700   -0.2500
  band No.  band energies     occupation
    382      -0.2395      1.00000
    383      -0.1676      1.00000
    384      -0.0887      1.00000
    385      -0.0486      1.00000
    386       0.1394      1.00000
    387       0.3414      1.00000
    388       4.9172      0.00000
    389       5.3198      0.00000
    390       5.4694      0.00000
    391       5.5930      0.00000
    392       5.7257      0.00000
    393       5.8040      0.00000
```

The mean potential at the atoms differs from the perfect cell's so that −0.026 eV is added to each, and the perfect cell's highest filled level, −0.106 eV, is taken away. The shares are from VASP's projections on the atoms.

| Spin | Band | Level (eV) | Filling | Atoms spanned | Largest shares |
|---|---|---|---|---|---|
| up | 386 | 0.16 | 1.00 | 14.1 | Tl120 18%, Tl119 10%, O56 8% |
| up | 387 | 0.28 | 1.00 | 12 | Tl114 22%, Tl120 10%, O45 8% |
| up | 388 | 3.97 | 1.00 | 4.1 | Tl120 35%, Tl119 32%, K105 12% |
| up | 389 | 5.28 | 0.00 | 11.5 | Tl119 22%, Tl120 15%, Tl118 9% |
| down | 386 | 0.22 | 1.00 | 9.8 | Tl114 26%, O5 8%, Tl115 8% |
| down | 387 | 0.42 | 1.00 | 6.5 | Tl120 33%, Tl119 13%, O56 11% |
| down | 388 | 5.00 | 0.00 | 5.1 | Tl120 31%, Tl119 29%, K105 11% |

E_defect − E_perfect = −1488.9053 − (−1484.4159) = −4.489 eV.

With the second sampling of k the same atoms gave this.

```
   1 F= -.14888859E+04 E0= -.14888859E+04  d E =-.747559E-30  mag=     1.0000
```

There the difference is −1488.8859 − (−1484.3995) = −4.486 eV. The error bar is √(0.003² + 0.015²), which is rounded to 0.02 eV.

Against the pure elements, with E_F = 0, E_f = −4.489 − (−5.710) = 1.22 ± 0.02 eV. It becomes 1.22 − (−3.78) = 5.00 eV when O-rich and 1.22 − (−2.40) = 3.62 eV when O-poor.

##### Charge −1

VASP printed this energy after each step of the relaxation, in eV, and then these last iterations.

```
   1 F= -.14821595E+04 E0= -.14821595E+04  d E =-.427987E-06
   1 F= -.14824764E+04 E0= -.14824764E+04  d E =-.148248E+04
   2 F= -.14818516E+04 E0= -.14818516E+04  d E =-.148185E+04
   3 F= -.14831164E+04 E0= -.14831164E+04  d E =-.148312E+04
   4 F= -.14835977E+04 E0= -.14835977E+04  d E =-.148360E+04
   5 F= -.14836054E+04 E0= -.14836054E+04  d E =-.148361E+04
   6 F= -.14835784E+04 E0= -.14835784E+04  d E =-.148358E+04
   7 F= -.14838605E+04 E0= -.14838605E+04  d E =-.148386E+04
   8 F= -.14838695E+04 E0= -.14838695E+04  d E =-.148387E+04
   9 F= -.14837561E+04 E0= -.14837561E+04  d E =-.148376E+04
  10 F= -.14840149E+04 E0= -.14840149E+04  d E =-.148401E+04
  11 F= -.14841551E+04 E0= -.14841551E+04  d E =-.148416E+04
  12 F= -.14840949E+04 E0= -.14840949E+04  d E =-.148409E+04
  13 F= -.14842412E+04 E0= -.14842412E+04  d E =-.148424E+04
  14 F= -.14843246E+04 E0= -.14843246E+04  d E =-.148432E+04
  15 F= -.14842356E+04 E0= -.14842356E+04  d E =-.148424E+04
  16 F= -.14843766E+04 E0= -.14843766E+04  d E =-.148438E+04
  17 F= -.14843193E+04 E0= -.14843193E+04  d E =-.148432E+04
  18 F= -.14844178E+04 E0= -.14844178E+04  d E =-.148442E+04
  19 F= -.14844356E+04 E0= -.14844356E+04  d E =-.148444E+04
  20 F= -.14844002E+04 E0= -.14844002E+04  d E =-.148440E+04
  21 F= -.14844581E+04 E0= -.14844581E+04  d E =-.148446E+04
  22 F= -.14844149E+04 E0= -.14844149E+04  d E =-.148441E+04
  23 F= -.14844690E+04 E0= -.14844690E+04  d E =-.148447E+04
  24 F= -.14844693E+04 E0= -.14844693E+04  d E =-.148447E+04
  25 F= -.14844654E+04 E0= -.14844654E+04  d E =-.148447E+04
  26 F= -.14844693E+04 E0= -.14844693E+04  d E =-.148447E+04
  27 F= -.14844533E+04 E0= -.14844533E+04  d E =-.148445E+04
  28 F= -.14844662E+04 E0= -.14844662E+04  d E =-.148447E+04
  29 F= -.14844191E+04 E0= -.14844191E+04  d E =-.148442E+04
  30 F= -.14844787E+04 E0= -.14844787E+04  d E =-.148448E+04
  31 F= -.14844467E+04 E0= -.14844467E+04  d E =-.148445E+04
  32 F= -.14844736E+04 E0= -.14844736E+04  d E =-.148447E+04
  33 F= -.14844748E+04 E0= -.14844748E+04  d E =-.148447E+04
  34 F= -.14844655E+04 E0= -.14844655E+04  d E =-.148447E+04
  35 F= -.14844693E+04 E0= -.14844693E+04  d E =-.148447E+04
  36 F= -.14844483E+04 E0= -.14844483E+04  d E =-.148445E+04
  37 F= -.14844677E+04 E0= -.14844677E+04  d E =-.148447E+04
   1 F= -.14844676E+04 E0= -.14844676E+04  d E =-.140123E-22

       N       E                     dE             d eps       ncg     rms          rms(c)
DAV:   1    -0.148446761204E+04   -0.14845E+04   -0.10453E-03   624   0.122E-01    0.461E-02
DAV:   2    -0.148446757472E+04    0.37317E-04   -0.42317E-04   448   0.497E-02    0.352E-02
DAV:   3    -0.148446756654E+04    0.81854E-05   -0.28462E-04   440   0.368E-02    0.194E-02
DAV:   4    -0.148446756841E+04   -0.18783E-05   -0.48338E-05   424   0.190E-02
   1 F= -.14844676E+04 E0= -.14844676E+04  d E =-.140123E-22

  free  energy   TOTEN  =     -1484.46756841 eV
  energy  without entropy=    -1484.46756841  energy(sigma->0) =    -1484.46756841
```

It has 2 electrons more than the nominal charges would give. It started from PET-MAD's structure, slightly shaken. In 39 steps F fell by 2.31 eV, E0 ended at −1484.4676 eV, and the largest force ended at 0.392 eV/Å. Its electrons are even in number, and this run had no unpaired spins. The relaxation and the second sampling of k took 72 min of wall time on 16 CPU cores.

Its atoms are O 1 to 72, P 73 to 96, K 97 to 105, Rb 106 to 113 and Tl 114 to 121. These are the relaxed atoms nearest to the defect, and any others that moved far.

| Atom | From the defect (Å) | Offset x, y, z (Å) | Moved (Å) |
|---|---|---|---|
| K105 (the defect's) | 0.00 | 0.00 0.00 0.00 |  |
| O32 | 2.45 | −2.33 −0.21 −0.75 | 0.35 |
| O40 | 2.52 | 1.72 1.44 −1.15 | 0.44 |
| O70 | 2.54 | −0.48 0.53 2.44 | 0.13 |
| O65 | 2.87 | 1.37 −0.63 −2.44 | 0.36 |
| Tl120 | 3.13 | 1.68 −2.60 0.49 | 1.71 |
| Rb110 | 3.23 | −2.01 2.46 0.55 | 0.32 |
| O12 | 3.23 | 0.95 3.03 0.55 | 0.15 |
| P85 | 3.34 | 2.18 0.61 −2.45 | 0.39 |
| O41 | 3.44 | −0.85 2.49 −2.21 | 0.25 |
| P76 | 3.53 | 1.86 2.94 −0.62 | 0.23 |
| K100 | 3.63 | −1.33 0.06 −3.38 | 0.11 |
| O72 | 3.64 | 3.61 −0.22 0.42 | 0.43 |
| Rb109 | 3.73 | 2.36 1.32 2.57 | 0.11 |
| O37 | 4.27 | 3.72 0.35 −2.07 | 0.39 |
| O56 | 4.29 | 0.24 −4.20 −0.88 | 0.31 |
| P96 | 4.44 | 4.33 −0.52 −0.84 | 0.41 |
| O45 | 4.50 | 2.17 1.50 −3.64 | 0.36 |
| O64 | 4.60 | 3.93 −2.01 −1.28 | 0.42 |
| O8 | 4.68 | 3.30 3.27 −0.50 | 0.34 |
| O22 | 4.70 | 1.96 −3.21 2.83 | 0.50 |
| O1 | 4.83 | −4.45 0.21 −1.87 | 0.30 |
| O44 | 5.30 | −4.68 2.48 −0.13 | 0.72 |
| O10 | 5.65 | −2.61 4.32 2.53 | 0.31 |

These pairs are much closer than any of their kind in the perfect crystal: Tl–Tl at 2.98 Å, Tl–K at 3.13 Å, Tl–Tl at 3.18 Å and Rb–K at 3.23 Å.

VASP's levels round the last filled one were these, in eV.

```
 k-point     1 :       0.2300    0.2700   -0.2500
  band No.  band energies     occupation
    383      -0.2471      2.00000
    384      -0.1133      2.00000
    385      -0.0261      2.00000
    386       0.0615      2.00000
    387       0.4696      2.00000
    388       4.2202      2.00000
    389       5.2516      0.00000
    390       5.3016      0.00000
    391       5.4653      0.00000
    392       5.6524      0.00000
    393       5.7388      0.00000
    394       5.8833      0.00000
```

The mean potential at the atoms differs from the perfect cell's so that −0.013 eV is added to each, and the perfect cell's highest filled level, −0.106 eV, is taken away. The shares are from VASP's projections on the atoms.

| Band | Level (eV) | Filling | Atoms spanned | Largest shares |
|---|---|---|---|---|
| 386 | 0.16 | 1.00 | 6.4 | Tl114 34%, O5 13%, O45 9% |
| 387 | 0.56 | 1.00 | 5.8 | Tl120 34%, Tl119 16%, O22 12% |
| 388 | 4.31 | 1.00 | 5.3 | Tl119 29%, Tl120 25%, Tl118 17% |
| 389 | 5.35 | 0.00 | 22.5 | Tl119 11%, Tl118 10%, Tl120 8% |

VASP's potentials at the atoms were these, in eV.

```
       1 -79.2133       2 -79.1262       3 -79.1849       4 -79.0220       5 -76.7910
       6 -76.9407       7 -76.9976       8 -77.3668       9 -76.8633      10 -76.9797
      11 -77.0036      12 -77.3147      13 -79.2962      14 -79.2000      15 -79.1435
      16 -79.0751      17 -77.0259      18 -77.0338      19 -76.9296      20 -77.1094
      21 -76.9077      22 -76.9488      23 -76.8950      24 -77.0831      25 -79.2274
      26 -79.2679      27 -79.0591      28 -79.2280      29 -76.9192      30 -77.0540
      31 -77.0231      32 -77.1297      33 -77.0291      34 -76.9207      35 -77.0379
      36 -77.0092      37 -79.2825      38 -79.1397      39 -79.1620      40 -79.4097
      41 -77.1755      42 -77.0228      43 -76.8844      44 -76.8440      45 -77.2106
      46 -77.0019      47 -76.8304      48 -76.9178      49 -79.0311      50 -79.2068
      51 -79.2566      52 -79.2686      53 -77.1397      54 -77.0404      55 -76.9774
      56 -77.0133      57 -77.0478      58 -77.0285      59 -77.0580      60 -77.1348
      61 -79.2628      62 -79.0363      63 -79.0896      64 -79.3042      65 -77.1848
      66 -77.1811      67 -77.0900      68 -76.9000      69 -76.9799      70 -77.1681
      71 -76.8808      72 -77.0735      73 -92.0414      74 -92.0639      75 -92.1033
      76 -92.3941      77 -91.9961      78 -92.0845      79 -92.0971      80 -92.1132
      81 -92.1426      82 -92.0801      83 -92.1103      84 -92.1681      85 -92.3196
      86 -92.1121      87 -92.0381      88 -91.9893      89 -92.2111      90 -92.1375
      91 -92.1752      92 -92.2437      93 -92.2089      94 -92.2605      95 -92.0000
      96 -92.1447      97 -14.5439      98 -14.0910      99 -14.0331     100 -14.3060
     101 -14.1922     102 -14.1531     103 -14.2055     104 -13.5527     105 -14.1437
     106 -14.3685     107 -14.6732     108 -14.6391     109 -14.8755     110 -14.8905
     111 -14.7124     112 -14.4363     113 -14.6245     114 -92.4483     115 -92.7186
     116 -92.4441     117 -92.5070     118 -92.3048     119 -91.7768     120 -91.6454
     121 -92.6361
```

The point-charge model gives +0.218 eV for the images. Beyond 6.27 Å the 58 far atoms' potentials differ from the model's by −0.120 V, with a scatter of 0.120 V. So E_corr = 0.218 − (−1)(−0.120) = +0.097 eV.

E_defect − E_perfect = −1484.4676 − (−1484.4159) = −0.052 eV.

With the second sampling of k the same atoms gave this.

```
   1 F= -.14844451E+04 E0= -.14844451E+04  d E =-.224876E-29
```

There the difference is −1484.4452 − (−1484.3995) = −0.046 eV. The error bar is √(0.006² + 0.120² + 0.017²), which is rounded to 0.12 eV.

Against the pure elements, with E_F = 0, E_f = −0.052 + (0.097) − (−5.710) + (−1)(−0.576) = 6.33 ± 0.12 eV. It becomes 6.33 − (−3.78) = 10.11 eV when O-rich and 6.33 − (−2.40) = 8.73 eV when O-poor.

##### Its transition levels

Its lowest states cross where E_F = (1.22 − (−3.21))/1 = 4.43 eV, from +1 to 0 and E_F = (6.33 − (1.22))/1 = 5.11 eV, from 0 to −1.

#### The K-on-Rb antisite, on site Rb3

##### Charge +2, started with one Tl oxidised by two

VASP printed this energy after each step of the relaxation, in eV, and then these last iterations.

```
   1 F= -.14731660E+04 E0= -.14731621E+04  d E =-.784115E-02
   1 F= -.14753185E+04 E0= -.14753169E+04  d E =-.147532E+04
   2 F= -.14747560E+04 E0= -.14747536E+04  d E =-.147476E+04
   3 F= -.14759619E+04 E0= -.14759600E+04  d E =-.147596E+04
   4 F= -.14759929E+04 E0= -.14759899E+04  d E =-.147599E+04
   5 F= -.14757647E+04 E0= -.14757609E+04  d E =-.147576E+04
   6 F= -.14762954E+04 E0= -.14762923E+04  d E =-.147630E+04
   7 F= -.14759876E+04 E0= -.14759842E+04  d E =-.147599E+04
   8 F= -.14764448E+04 E0= -.14764411E+04  d E =-.147644E+04
   9 F= -.14763352E+04 E0= -.14763310E+04  d E =-.147634E+04
  10 F= -.14765148E+04 E0= -.14765107E+04  d E =-.147651E+04
  11 F= -.14765744E+04 E0= -.14765705E+04  d E =-.147657E+04
  12 F= -.14765736E+04 E0= -.14765726E+04  d E =-.147657E+04
  13 F= -.14767417E+04 E0= -.14767417E+04  d E =-.147674E+04
  14 F= -.14763223E+04 E0= -.14763223E+04  d E =-.147632E+04
  15 F= -.14768902E+04 E0= -.14768902E+04  d E =-.147689E+04
  16 F= -.14768445E+04 E0= -.14768445E+04  d E =-.147684E+04
  17 F= -.14769781E+04 E0= -.14769781E+04  d E =-.147698E+04
  18 F= -.14770633E+04 E0= -.14770633E+04  d E =-.147706E+04
  19 F= -.14767833E+04 E0= -.14767833E+04  d E =-.147678E+04
  20 F= -.14769923E+04 E0= -.14769923E+04  d E =-.147699E+04
  21 F= -.14771214E+04 E0= -.14771214E+04  d E =-.147712E+04
  22 F= -.14771384E+04 E0= -.14771384E+04  d E =-.147714E+04
  23 F= -.14770949E+04 E0= -.14770949E+04  d E =-.147709E+04
  24 F= -.14771733E+04 E0= -.14771733E+04  d E =-.147717E+04
  25 F= -.14771160E+04 E0= -.14771160E+04  d E =-.147712E+04
  26 F= -.14771867E+04 E0= -.14771867E+04  d E =-.147719E+04
  27 F= -.14771554E+04 E0= -.14771554E+04  d E =-.147716E+04
  28 F= -.14771901E+04 E0= -.14771901E+04  d E =-.147719E+04
  29 F= -.14771776E+04 E0= -.14771776E+04  d E =-.147718E+04
  30 F= -.14771873E+04 E0= -.14771873E+04  d E =-.147719E+04
  31 F= -.14771580E+04 E0= -.14771580E+04  d E =-.147716E+04
  32 F= -.14771865E+04 E0= -.14771865E+04  d E =-.147719E+04
  33 F= -.14771790E+04 E0= -.14771790E+04  d E =-.147718E+04
   1 F= -.14771789E+04 E0= -.14771789E+04  d E =-.836878E-23

       N       E                     dE             d eps       ncg     rms          rms(c)
DAV:   1    -0.147717904138E+04   -0.14772E+04   -0.21896E-03   712   0.154E-01    0.734E-02
DAV:   2    -0.147717891929E+04    0.12209E-03   -0.80730E-04   552   0.724E-02    0.403E-02
DAV:   3    -0.147717891190E+04    0.73857E-05   -0.60844E-04   536   0.538E-02    0.255E-02
DAV:   4    -0.147717890495E+04    0.69536E-05   -0.88437E-05   408   0.263E-02
   1 F= -.14771789E+04 E0= -.14771789E+04  d E =-.836878E-23

  free  energy   TOTEN  =     -1477.17890495 eV
  energy  without entropy=    -1477.17890495  energy(sigma->0) =    -1477.17890495
```

It has 2 holes more than the nominal charges would give. It started from the atoms of charge 0, with that cation's neighbours drawn in. In 35 steps F fell by 4.01 eV, E0 ended at −1477.1789 eV, and the largest force ended at 0.331 eV/Å. Its electrons are even in number, and this run had no unpaired spins. The relaxation and the second sampling of k took 128 min of wall time on 16 CPU cores.

Its atoms are O 1 to 72, P 73 to 96, K 97 to 105, Rb 106 to 112 and Tl 113 to 120. These are the relaxed atoms nearest to the defect, and any others that moved far.

| Atom | From the defect (Å) | Offset x, y, z (Å) | Moved (Å) |
|---|---|---|---|
| K100 (the defect's) | 0.00 | 0.00 0.00 0.00 | 0.28 |
| O7 | 2.72 | −0.40 −2.50 −0.99 | 0.28 |
| O19 | 2.72 | −2.58 0.61 −0.63 | 0.36 |
| O21 | 2.75 | 1.11 −1.44 2.06 | 0.21 |
| O33 | 2.77 | −1.08 1.69 1.90 | 0.32 |
| O59 | 2.77 | 1.76 2.11 0.38 | 0.07 |
| O18 | 2.80 | 0.60 0.38 −2.71 | 0.08 |
| O39 | 2.84 | 2.51 −0.29 −1.31 | 0.06 |
| P90 | 3.36 | 2.06 0.60 −2.59 | 0.04 |
| O15 | 3.41 | 0.25 3.15 −1.29 | 0.06 |
| P81 | 3.44 | −1.17 0.86 3.12 | 0.31 |
| P75 | 3.47 | −3.34 −0.66 −0.71 | 0.28 |
| P91 | 3.54 | 1.78 2.93 −0.85 | 0.07 |
| O17 | 3.58 | −1.84 −0.50 3.03 | 0.47 |
| O11 | 3.74 | −3.35 −1.59 0.49 | 0.38 |
| Tl113 | 4.14 | −2.08 −2.78 2.24 | 0.11 |
| O35 | 4.44 | −1.21 −4.21 0.70 | 0.74 |
| O5 | 4.66 | −0.03 −3.43 3.15 | 0.59 |
| O28 | 4.99 | −1.94 1.66 4.29 | 0.41 |
| O3 | 5.01 | −4.88 −0.39 −1.10 | 0.31 |
| O26 | 5.17 | −0.48 −4.88 −1.63 | 0.51 |
| O49 | 5.22 | 2.41 −2.87 3.63 | 0.39 |
| O65 | 5.75 | 3.33 3.68 2.91 | 0.61 |
| O8 | 5.96 | −2.68 −2.98 4.42 | 0.72 |
| P84 | 6.01 | −1.57 3.14 4.87 | 0.34 |

VASP's levels round the last filled one were these, in eV.

```
 k-point     1 :       0.2300    0.2700   -0.2500
  band No.  band energies     occupation
    378      -0.3971      2.00000
    379      -0.3439      2.00000
    380      -0.2473      2.00000
    381      -0.1695      2.00000
    382      -0.0278      2.00000
    383       0.0401      2.00000
    384       1.3390      0.00000
    385       5.0897      0.00000
    386       5.2927      0.00000
    387       5.4571      0.00000
    388       5.5806      0.00000
    389       5.6673      0.00000
```

The mean potential at the atoms differs from the perfect cell's so that +0.051 eV is added to each, and the perfect cell's highest filled level, −0.106 eV, is taken away. The shares are from VASP's projections on the atoms.

| Band | Level (eV) | Filling | Atoms spanned | Largest shares |
|---|---|---|---|---|
| 382 | 0.13 | 1.00 | 7.1 | Tl115 32%, O20 10%, O36 8% |
| 383 | 0.20 | 1.00 | 6.2 | Tl116 35%, O71 11%, O30 10% |
| 384 | 1.50 | 0.00 | 3.6 | Tl113 50%, O35 9%, O8 7% |
| 385 | 5.25 | 0.00 | 3.7 | Tl119 51%, Tl118 6%, Rb110 5% |

VASP's potentials at the atoms were these, in eV.

```
       1 -79.1006       2 -79.1078       3 -79.1221       4 -79.2134       5 -78.0467
       6 -76.9187       7 -77.1558       8 -78.2737       9 -76.9904      10 -77.0025
      11 -77.8403      12 -77.4362      13 -79.4239      14 -79.0595      15 -78.9752
      16 -79.4064      17 -77.8106      18 -76.7783      19 -76.9785      20 -76.9078
      21 -77.2160      22 -76.9994      23 -76.7972      24 -77.1044      25 -79.2921
      26 -79.3916      27 -79.2497      28 -79.1876      29 -76.8818      30 -76.8316
      31 -76.9021      32 -76.8549      33 -76.9813      34 -76.7544      35 -78.2607
      36 -76.9382      37 -79.4390      38 -78.9823      39 -78.9973      40 -79.4893
      41 -77.0290      42 -76.7731      43 -76.6907      44 -77.2499      45 -78.0339
      46 -76.9325      47 -76.8525      48 -76.9931      49 -79.4121      50 -78.9858
      51 -79.1125      52 -79.1884      53 -77.0188      54 -76.8528      55 -76.9076
      56 -77.2103      57 -76.9162      58 -76.9160      59 -76.8288      60 -76.9892
      61 -79.1208      62 -78.9136      63 -78.9399      64 -79.2259      65 -77.2784
      66 -77.0078      67 -76.8751      68 -76.9817      69 -76.8487      70 -77.0376
      71 -76.8434      72 -77.1938      73 -92.0423      74 -92.0597      75 -92.3771
      76 -92.7075      77 -92.5803      78 -92.0495      79 -91.9652      80 -92.2408
      81 -92.3944      82 -91.8675      83 -92.5776      84 -92.0295      85 -92.5986
      86 -91.9279      87 -91.9491      88 -92.2275      89 -92.0924      90 -91.9224
      91 -91.9319      92 -92.0439      93 -92.0363      94 -92.1592      95 -91.8481
      96 -92.2030      97 -14.1920      98 -14.1045      99 -14.1873     100 -13.7425
     101 -13.9638     102 -14.1518     103 -14.2471     104 -14.1118     105 -14.3072
     106 -14.7227     107 -14.3771     108 -14.4376     109 -14.9572     110 -14.5058
     111 -14.0296     112 -14.5601     113 -94.6168     114 -92.6258     115 -92.3518
     116 -92.3016     117 -92.5891     118 -92.5813     119 -93.1374     120 -92.6014
```

The point-charge model gives +0.871 eV for the images. Beyond 6.27 Å the 53 far atoms' potentials differ from the model's by +0.139 V, with a scatter of 0.205 V. So E_corr = 0.871 − (+2)(0.139) = +0.593 eV.

E_defect − E_perfect = −1477.1789 − (−1484.4159) = 7.237 eV.

With the second sampling of k the same atoms gave this.

```
   1 F= -.14771573E+04 E0= -.14771573E+04  d E =-.940256E-35
```

There the difference is −1477.1573 − (−1484.3995) = 7.242 eV. The error bar is √(0.005² + 0.410² + 0.017²), which is rounded to 0.41 eV.

Against the pure elements, with E_F = 0, E_f = 7.237 + (0.593) − (−5.710) + (−13.638) + (+2)(−0.576) = −1.25 ± 0.41 eV. It becomes −1.25 − (−3.78) + (−3.80) = −1.27 eV when O-rich and −1.25 − (−2.40) + (−2.42) = −1.27 eV when O-poor.

##### Charge 0

VASP printed this energy after each step of the relaxation, in eV, and then these last iterations.

```
   1 F= -.14764360E+04 E0= -.14764360E+04  d E =-.311661E-29
   1 F= -.14759328E+04 E0= -.14759328E+04  d E =-.147593E+04
   2 F= -.14764776E+04 E0= -.14764776E+04  d E =-.147648E+04
   3 F= -.14764099E+04 E0= -.14764099E+04  d E =-.147641E+04
   4 F= -.14764837E+04 E0= -.14764837E+04  d E =-.147648E+04
   5 F= -.14764752E+04 E0= -.14764752E+04  d E =-.147648E+04
   6 F= -.14764521E+04 E0= -.14764521E+04  d E =-.147645E+04
   7 F= -.14765027E+04 E0= -.14765027E+04  d E =-.147650E+04
   8 F= -.14764597E+04 E0= -.14764597E+04  d E =-.147646E+04
   9 F= -.14765063E+04 E0= -.14765063E+04  d E =-.147651E+04
  10 F= -.14764851E+04 E0= -.14764851E+04  d E =-.147649E+04
  11 F= -.14764968E+04 E0= -.14764968E+04  d E =-.147650E+04
  12 F= -.14765005E+04 E0= -.14765005E+04  d E =-.147650E+04
  13 F= -.14764915E+04 E0= -.14764915E+04  d E =-.147649E+04
  14 F= -.14764963E+04 E0= -.14764963E+04  d E =-.147650E+04
   1 F= -.14764962E+04 E0= -.14764962E+04  d E =-.839738E-31

       N       E                     dE             d eps       ncg     rms          rms(c)
DAV:   1    -0.147649627765E+04   -0.14765E+04   -0.22345E-03   688   0.150E-01    0.744E-02
DAV:   2    -0.147649616753E+04    0.11012E-03   -0.84714E-04   616   0.738E-02    0.451E-02
DAV:   3    -0.147649616102E+04    0.65184E-05   -0.54630E-04   488   0.490E-02    0.271E-02
DAV:   4    -0.147649615904E+04    0.19770E-05   -0.76740E-05   408   0.243E-02
   1 F= -.14764962E+04 E0= -.14764962E+04  d E =-.839738E-31

  free  energy   TOTEN  =     -1476.49615904 eV
  energy  without entropy=    -1476.49615904  energy(sigma->0) =    -1476.49615904
```

At this charge every ion could keep its nominal one. It started from PET-MAD's structure, slightly shaken. In 16 steps F fell by 0.06 eV, E0 ended at −1476.4962 eV, and the largest force ended at 0.485 eV/Å. Its electrons are even in number, and this run had no unpaired spins. The relaxation and the second sampling of k took 22 min of wall time on 16 CPU cores.

Its atoms are O 1 to 72, P 73 to 96, K 97 to 105, Rb 106 to 112 and Tl 113 to 120. These are the relaxed atoms nearest to the defect, and any others that moved far.

| Atom | From the defect (Å) | Offset x, y, z (Å) | Moved (Å) |
|---|---|---|---|
| K100 (the defect's) | 0.00 | 0.00 0.00 0.00 | 0.04 |
| O21 | 2.76 | 1.41 −1.44 1.88 | 0.06 |
| O7 | 2.81 | −0.16 −2.61 −1.02 | 0.05 |
| O18 | 2.81 | 0.72 0.43 −2.68 | 0.11 |
| O19 | 2.83 | −2.51 0.88 −0.96 | 0.10 |
| O59 | 2.83 | 1.82 2.15 0.27 | 0.08 |
| O33 | 2.91 | −0.96 1.96 1.93 | 0.07 |
| O39 | 3.09 | 2.73 −0.22 −1.44 | 0.06 |
| P75 | 3.45 | −3.28 −0.39 −0.98 | 0.04 |
| P90 | 3.51 | 2.19 0.68 −2.66 | 0.07 |
| P81 | 3.53 | −1.05 1.15 3.17 | 0.04 |
| O15 | 3.54 | 0.36 3.23 −1.42 | 0.03 |
| O11 | 3.60 | −3.37 −1.24 0.23 | 0.05 |
| P91 | 3.67 | 1.89 3.00 −0.94 | 0.05 |

VASP's levels round the last filled one were these, in eV.

```
 k-point     1 :       0.2300    0.2700   -0.2500
  band No.  band energies     occupation
    379      -0.3678      2.00000
    380      -0.2570      2.00000
    381      -0.2274      2.00000
    382      -0.2165      2.00000
    383      -0.1393      2.00000
    384      -0.0936      2.00000
    385       5.2669      0.00000
    386       5.4765      0.00000
    387       5.5185      0.00000
    388       5.5690      0.00000
    389       5.6546      0.00000
    390       5.7918      0.00000
```

The mean potential at the atoms differs from the perfect cell's so that +0.006 eV is added to each, and the perfect cell's highest filled level, −0.106 eV, is taken away. The shares are from VASP's projections on the atoms.

| Band | Level (eV) | Filling | Atoms spanned | Largest shares |
|---|---|---|---|---|
| 384 | 0.02 | 1.00 | 22.5 | Tl120 11%, Tl113 9%, Tl116 7% |
| 385 | 5.38 | 0.00 | 24 | Tl115 9%, Tl114 8%, Tl118 8% |

E_defect − E_perfect = −1476.4962 − (−1484.4159) = 7.920 eV.

With the second sampling of k the same atoms gave this.

```
   1 F= -.14764800E+04 E0= -.14764800E+04  d E =-.314402E-30
```

There the difference is −1476.4800 − (−1484.3995) = 7.920 eV. The error bar is √(0.000² + 0.016²), which is rounded to 0.02 eV.

Against the pure elements, with E_F = 0, E_f = 7.920 − (−5.710) + (−13.638) = −0.01 ± 0.02 eV. It becomes −0.01 − (−3.78) + (−3.80) = −0.03 eV when O-rich and −0.01 − (−2.40) + (−2.42) = −0.03 eV when O-poor.

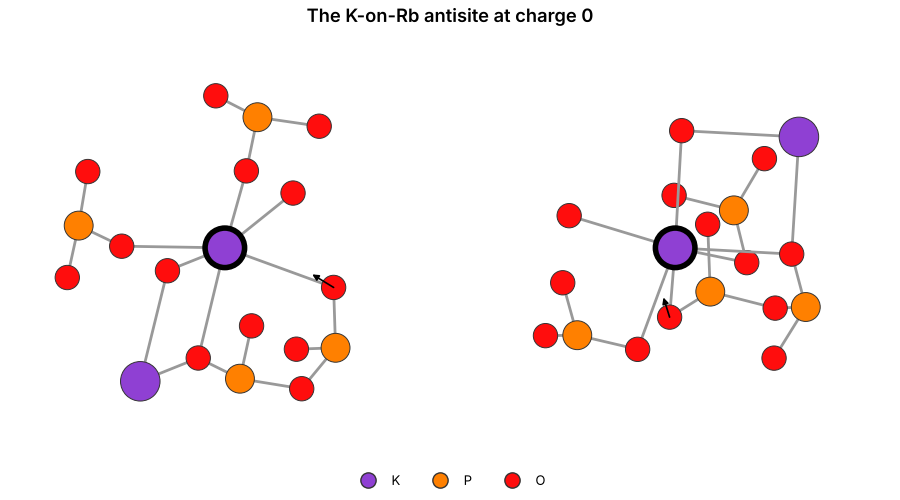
The relaxed atoms within 4.0 Å of the K-on-Rb antisite at charge 0, in two views. The defect's own atom has a thick black ring. An arrow starts at an atom's new place and shows the move that brought it there, 6 times enlarged, where that is over 0.1 Å.

##### Its transition levels

Its lowest states cross where E_F = (−0.01 − (−1.25))/2 = 0.62 eV, from +2 to 0.

#### The K-on-Tl antisite, on site Tl4

##### Charge +2, started with one Tl oxidised by two

VASP printed this energy after each step of the relaxation, in eV, and then these last iterations.

```
   1 F= -.14354383E+04 E0= -.14354336E+04  d E =-.947065E-02
   1 F= -.14380720E+04 E0= -.14380700E+04  d E =-.143807E+04
   2 F= -.14371995E+04 E0= -.14371964E+04  d E =-.143720E+04
   3 F= -.14387218E+04 E0= -.14387195E+04  d E =-.143872E+04
   4 F= -.14384127E+04 E0= -.14384085E+04  d E =-.143841E+04
   5 F= -.14390503E+04 E0= -.14390478E+04  d E =-.143905E+04
   6 F= -.14389130E+04 E0= -.14389100E+04  d E =-.143891E+04
   7 F= -.14391882E+04 E0= -.14391855E+04  d E =-.143919E+04
   8 F= -.14390779E+04 E0= -.14390748E+04  d E =-.143908E+04
   9 F= -.14392705E+04 E0= -.14392677E+04  d E =-.143927E+04
  10 F= -.14393616E+04 E0= -.14393591E+04  d E =-.143936E+04
  11 F= -.14394252E+04 E0= -.14394252E+04  d E =-.143943E+04
  12 F= -.14389615E+04 E0= -.14389615E+04  d E =-.143896E+04
  13 F= -.14395818E+04 E0= -.14395818E+04  d E =-.143958E+04
  14 F= -.14396086E+04 E0= -.14396086E+04  d E =-.143961E+04
  15 F= -.14390625E+04 E0= -.14390625E+04  d E =-.143906E+04
  16 F= -.14398188E+04 E0= -.14398188E+04  d E =-.143982E+04
  17 F= -.14398845E+04 E0= -.14398845E+04  d E =-.143988E+04
  18 F= -.14396774E+04 E0= -.14396774E+04  d E =-.143968E+04
  19 F= -.14400425E+04 E0= -.14400425E+04  d E =-.144004E+04
  20 F= -.14400408E+04 E0= -.14400408E+04  d E =-.144004E+04
  21 F= -.14399853E+04 E0= -.14399853E+04  d E =-.143999E+04
  22 F= -.14401338E+04 E0= -.14401338E+04  d E =-.144013E+04
  23 F= -.14401224E+04 E0= -.14401224E+04  d E =-.144012E+04
  24 F= -.14400848E+04 E0= -.14400848E+04  d E =-.144008E+04
  25 F= -.14401672E+04 E0= -.14401672E+04  d E =-.144017E+04
  26 F= -.14401630E+04 E0= -.14401630E+04  d E =-.144016E+04
  27 F= -.14401607E+04 E0= -.14401607E+04  d E =-.144016E+04
  28 F= -.14401336E+04 E0= -.14401336E+04  d E =-.144013E+04
  29 F= -.14401800E+04 E0= -.14401800E+04  d E =-.144018E+04
  30 F= -.14401415E+04 E0= -.14401415E+04  d E =-.144014E+04
  31 F= -.14401861E+04 E0= -.14401861E+04  d E =-.144019E+04
  32 F= -.14401682E+04 E0= -.14401682E+04  d E =-.144017E+04
  33 F= -.14401818E+04 E0= -.14401818E+04  d E =-.144018E+04
  34 F= -.14401352E+04 E0= -.14401352E+04  d E =-.144014E+04
  35 F= -.14401767E+04 E0= -.14401767E+04  d E =-.144018E+04
  36 F= -.14401724E+04 E0= -.14401724E+04  d E =-.144017E+04
  37 F= -.14401573E+04 E0= -.14401573E+04  d E =-.144016E+04
  38 F= -.14401516E+04 E0= -.14401516E+04  d E =-.144015E+04
   1 F= -.14401516E+04 E0= -.14401516E+04  d E =-.873216E-32
   1 F= -.14401862E+04 E0= -.14401862E+04  d E =-.258524E-32

       N       E                     dE             d eps       ncg     rms          rms(c)
...
DAV:   5    -0.144019309749E+04    0.83941E-02   -0.12953E-01   816   0.815E-01    0.717E-01
DAV:   6    -0.144019003712E+04    0.30604E-02   -0.34194E-02   808   0.417E-01    0.348E-01
DAV:   7    -0.144018737380E+04    0.26633E-02   -0.80831E-03   816   0.263E-01    0.154E-01
DAV:   8    -0.144018609886E+04    0.12749E-02   -0.56652E-03   904   0.301E-01    0.957E-02
DAV:   9    -0.144018629639E+04   -0.19753E-03   -0.37873E-03   808   0.118E-01    0.121E-01
DAV:  10    -0.144018624389E+04    0.52504E-04   -0.15242E-04   416   0.318E-02
   1 F= -.14401862E+04 E0= -.14401862E+04  d E =-.258524E-32

  free  energy   TOTEN  =     -1440.18624389 eV
  energy  without entropy=    -1440.18624389  energy(sigma->0) =    -1440.18624389
```

It has 2 holes more than the nominal charges would give. It started from the atoms of charge 0, with that cation's neighbours drawn in. In 41 steps F fell by 4.75 eV, E0 ended at −1440.1862 eV, and the largest force ended at 0.328 eV/Å. Its electrons are even in number, and this run had no unpaired spins. The relaxation and the second sampling of k took 65 min of wall time on 16 CPU cores.

Its atoms are O 1 to 72, P 73 to 96, K 97 to 105, Rb 106 to 113 and Tl 114 to 120. These are the relaxed atoms nearest to the defect, and any others that moved far.

| Atom | From the defect (Å) | Offset x, y, z (Å) | Moved (Å) |
|---|---|---|---|
| K101 (the defect's) | 0.00 | 0.00 0.00 0.00 | 0.17 |
| O30 | 2.73 | 0.82 0.46 −2.57 | 0.28 |
| O33 | 2.77 | 1.38 −1.53 1.86 | 0.11 |
| O19 | 2.81 | −0.24 −2.58 −1.09 | 0.12 |
| O9 | 2.89 | −1.02 1.95 1.88 | 0.13 |
| O71 | 2.91 | 1.92 2.19 0.14 | 0.12 |
| O31 | 2.94 | −2.60 0.86 −1.06 | 0.12 |
| O15 | 3.26 | 2.96 −0.03 −1.38 | 0.45 |
| O23 | 3.40 | −3.13 −1.32 0.19 | 0.32 |
| P79 | 3.41 | −3.21 −0.50 −1.04 | 0.21 |
| P73 | 3.47 | −1.05 1.13 3.11 | 0.13 |
| P82 | 3.57 | 2.28 0.71 −2.66 | 0.27 |
| O29 | 3.61 | −1.79 −0.16 3.12 | 0.15 |
| O1 | 3.66 | 0.50 0.88 3.51 | 0.13 |
| O67 | 5.51 | 5.41 0.55 −0.94 | 0.61 |
| O46 | 5.75 | 0.75 4.20 −3.86 | 0.36 |
| O26 | 5.99 | −5.25 1.93 −2.13 | 0.31 |
| P94 | 6.13 | −5.60 0.41 −2.46 | 0.36 |
| O20 | 6.15 | −2.89 −3.05 4.50 | 0.35 |
| O38 | 6.21 | 0.29 5.85 −2.04 | 0.35 |
| O7 | 6.30 | −4.96 3.85 −0.55 | 0.68 |
| O61 | 6.39 | −4.95 −2.46 3.21 | 0.37 |
| O35 | 6.42 | −6.18 1.72 0.21 | 0.62 |
| O70 | 6.47 | −5.20 0.14 −3.86 | 0.49 |
| Tl120 | 7.41 | 7.41 −0.08 0.05 | 0.11 |

VASP's levels round the last filled one were these, in eV.

```
 k-point     1 :       0.2300    0.2700   -0.2500
  band No.  band energies     occupation
    375      -0.5810      2.00000
    376      -0.4589      2.00000
    377      -0.4396      2.00000
    378      -0.3316      2.00000
    379      -0.2947      2.00000
    380      -0.1574      2.00000
    381       1.2526      0.00000
    382       5.1991      0.00000
    383       5.3745      0.00000
    384       5.4353      0.00000
    385       5.5386      0.00000
    386       5.6072      0.00000
```

The mean potential at the atoms differs from the perfect cell's so that +0.168 eV is added to each, and the perfect cell's highest filled level, −0.106 eV, is taken away. The shares are from VASP's projections on the atoms.

| Band | Level (eV) | Filling | Atoms spanned | Largest shares |
|---|---|---|---|---|
| 380 | 0.12 | 1.00 | 9.3 | Tl117 26%, O9 10%, Tl116 8% |
| 381 | 1.53 | 0.00 | 3.6 | Tl120 50%, O45 8%, O67 7% |

An extra carrier sits on Tl120, 7.4 Å away, so this state is a polaron at a distance from the defect, and a nearer ion might bind it more strongly.

VASP's potentials at the atoms were these, in eV.

```
       1 -79.1164       2 -79.1655       3 -79.1206       4 -79.1117       5 -77.0164
       6 -77.0299       7 -77.3641       8 -77.2774       9 -76.9908      10 -77.1625
      11 -76.9118      12 -77.2476      13 -79.2726      14 -79.2354      15 -79.4707
      16 -79.2062      17 -77.1878      18 -77.1183      19 -76.8539      20 -77.0866
      21 -76.9316      22 -77.0124      23 -77.0408      24 -77.1185      25 -79.2273
      26 -79.6660      27 -79.4874      28 -79.1791      29 -77.0056      30 -76.9920
      31 -77.1208      32 -76.9440      33 -76.9720      34 -76.9539      35 -78.1638
      36 -76.9990      37 -79.4843      38 -79.2612      39 -79.2916      40 -79.6009
      41 -77.0111      42 -76.9982      43 -76.9137      44 -77.0808      45 -78.3662
      46 -77.0145      47 -77.0905      48 -76.9567      49 -79.1620      50 -79.4384
      51 -79.5762      52 -79.2310      53 -77.2715      54 -76.9601      55 -77.7516
      56 -77.1573      57 -76.9270      58 -77.1227      59 -77.2801      60 -77.1016
      61 -79.3532      62 -79.1721      63 -79.1654      64 -79.3687      65 -77.4354
      66 -78.3875      67 -78.2164      68 -77.0963      69 -78.2163      70 -77.4515
      71 -76.9562      72 -77.1720      73 -92.0688      74 -92.2133      75 -92.0065
      76 -92.3826      77 -92.0697      78 -92.0918      79 -92.2176      80 -92.1910
      81 -92.1505      82 -92.1279      83 -92.7156      84 -92.0568      85 -92.7990
      86 -92.1434      87 -92.4240      88 -92.0853      89 -92.0887      90 -92.2295
      91 -92.6679      92 -92.2203      93 -92.6585      94 -92.8059      95 -92.0485
      96 -92.2460      97 -14.8616      98 -14.4251      99 -13.8137     100 -14.3083
     101 -14.1391     102 -14.1706     103 -14.1428     104 -13.9033     105 -14.3022
     106 -14.6934     107 -14.4458     108 -14.5356     109 -14.9816     110 -14.5959
     111 -14.5312     112 -14.5968     113 -14.8180     114 -92.8311     115 -92.7647
     116 -92.6115     117 -92.5481     118 -92.7102     119 -92.7072     120 -94.7259
```

Tl120, 7.4 Å away, lies 2.0 V from the far atoms' median. So the alignment leaves out O35, O45, O55, Tl120, O66 and O69.

The point-charge model gives +0.871 eV for the images. Beyond 6.27 Å the 49 remaining far atoms' potentials differ from the model's by +0.287 V, with a scatter of 0.198 V. So E_corr = 0.871 − (+2)(0.287) = +0.296 eV.

E_defect − E_perfect = −1440.1862 − (−1484.4159) = 44.230 eV.

With the second sampling of k the same atoms gave this.

```
   1 F= -.14401660E+04 E0= -.14401660E+04  d E =-.437587E-34
```

There the difference is −1440.1660 − (−1484.3995) = 44.234 eV. The error bar is √(0.004² + 0.396² + 0.006²), which is rounded to 0.40 eV.

Against the pure elements, with E_F = 0, E_f = 44.230 + (0.296) − (−5.710) + (−52.815) + (+2)(−0.576) = −3.73 ± 0.40 eV. It becomes −3.73 − (−3.78) + (−1.49) = −1.44 eV when O-rich and −3.73 − (−2.40) + (−0.11) = −1.44 eV when O-poor.

##### Charge 0

VASP printed this energy after each step of the relaxation, in eV, and then these last iterations.

```
   1 F= -.14395669E+04 E0= -.14395669E+04  d E =-.163592E-28
   1 F= -.14386444E+04 E0= -.14386444E+04  d E =-.143864E+04
   2 F= -.14394922E+04 E0= -.14394922E+04  d E =-.143949E+04
   3 F= -.14396380E+04 E0= -.14396380E+04  d E =-.143964E+04
   4 F= -.14395852E+04 E0= -.14395852E+04  d E =-.143959E+04
   5 F= -.14396559E+04 E0= -.14396559E+04  d E =-.143966E+04
   6 F= -.14395980E+04 E0= -.14395980E+04  d E =-.143960E+04
   7 F= -.14396576E+04 E0= -.14396576E+04  d E =-.143966E+04
   8 F= -.14396520E+04 E0= -.14396520E+04  d E =-.143965E+04
   9 F= -.14396494E+04 E0= -.14396494E+04  d E =-.143965E+04
  10 F= -.14396369E+04 E0= -.14396369E+04  d E =-.143964E+04
  11 F= -.14396417E+04 E0= -.14396417E+04  d E =-.143964E+04
  12 F= -.14396281E+04 E0= -.14396281E+04  d E =-.143963E+04
   1 F= -.14396280E+04 E0= -.14396280E+04  d E =-.175844E-29
   1 F= -.14396577E+04 E0= -.14396577E+04  d E =-.396156E-32

       N       E                     dE             d eps       ncg     rms          rms(c)
...
DAV:   5    -0.143966973173E+04    0.78109E-02   -0.12715E-01   832   0.761E-01    0.888E-01
DAV:   6    -0.143966312530E+04    0.66064E-02   -0.56105E-02   824   0.490E-01    0.436E-01
DAV:   7    -0.143965959288E+04    0.35324E-02   -0.21109E-02   840   0.385E-01    0.207E-01
DAV:   8    -0.143965768821E+04    0.19047E-02   -0.12143E-02  1080   0.444E-01    0.114E-01
DAV:   9    -0.143965793889E+04   -0.25069E-03   -0.50200E-03   832   0.133E-01    0.132E-01
DAV:  10    -0.143965774777E+04    0.19112E-03   -0.43612E-04   448   0.489E-02
   1 F= -.14396577E+04 E0= -.14396577E+04  d E =-.396156E-32

  free  energy   TOTEN  =     -1439.65774777 eV
  energy  without entropy=    -1439.65774777  energy(sigma->0) =    -1439.65774777
```

At this charge every ion could keep its nominal one. It started from PET-MAD's structure, slightly shaken. In 15 steps F fell by 0.09 eV, E0 ended at −1439.6578 eV, and the largest force ended at 0.361 eV/Å. Its electrons are even in number, and this run had no unpaired spins. The relaxation and the second sampling of k took 38 min of wall time on 16 CPU cores.

Its atoms are O 1 to 72, P 73 to 96, K 97 to 105, Rb 106 to 113 and Tl 114 to 120. These are the relaxed atoms nearest to the defect, and any others that moved far.

| Atom | From the defect (Å) | Offset x, y, z (Å) | Moved (Å) |
|---|---|---|---|
| K101 (the defect's) | 0.00 | 0.00 0.00 0.00 | 0.04 |
| O33 | 2.76 | 1.34 −1.47 1.91 | 0.05 |
| O19 | 2.76 | −0.25 −2.56 −0.99 | 0.06 |
| O30 | 2.79 | 0.70 0.43 −2.66 | 0.02 |
| O31 | 2.83 | −2.53 0.84 −0.98 | 0.08 |
| O71 | 2.84 | 1.92 2.09 0.18 | 0.07 |
| O9 | 2.92 | −0.99 1.99 1.89 | 0.08 |
| O15 | 3.10 | 2.73 −0.29 −1.45 | 0.03 |
| P79 | 3.44 | −3.26 −0.46 −1.00 | 0.04 |
| P73 | 3.48 | −1.03 1.15 3.12 | 0.04 |
| P82 | 3.51 | 2.17 0.59 −2.69 | 0.02 |
| O23 | 3.55 | −3.30 −1.30 0.22 | 0.04 |
| O29 | 3.60 | −1.79 −0.13 3.12 | 0.04 |
| O63 | 3.60 | 0.48 3.26 −1.45 | 0.02 |

VASP's levels round the last filled one were these, in eV.

```
 k-point     1 :       0.2300    0.2700   -0.2500
  band No.  band energies     occupation
    376      -0.5611      2.00000
    377      -0.4856      2.00000
    378      -0.3720      2.00000
    379      -0.3500      2.00000
    380      -0.3152      2.00000
    381      -0.2544      2.00000
    382       5.1722      0.00000
    383       5.3622      0.00000
    384       5.4382      0.00000
    385       5.4819      0.00000
    386       5.5614      0.00000
    387       5.6632      0.00000
```

The mean potential at the atoms differs from the perfect cell's so that +0.123 eV is added to each, and the perfect cell's highest filled level, −0.106 eV, is taken away. The shares are from VASP's projections on the atoms.

| Band | Level (eV) | Filling | Atoms spanned | Largest shares |
|---|---|---|---|---|
| 381 | −0.02 | 1.00 | 14.7 | Tl120 19%, Tl114 8%, O45 8% |
| 382 | 5.40 | 0.00 | 23.6 | Tl114 9%, Tl118 8%, Tl119 8% |

E_defect − E_perfect = −1439.6578 − (−1484.4159) = 44.758 eV.

With the second sampling of k the same atoms gave this.

```
   1 F= -.14396404E+04 E0= -.14396404E+04  d E =-.406385E-38
```

There the difference is −1439.6404 − (−1484.3995) = 44.759 eV. The error bar is √(0.001² + 0.006²), which is rounded to 0.01 eV.

Against the pure elements, with E_F = 0, E_f = 44.758 − (−5.710) + (−52.815) = −2.35 ± 0.01 eV. It becomes −2.35 − (−3.78) + (−1.49) = −0.05 eV when O-rich and −2.35 − (−2.40) + (−0.11) = −0.06 eV when O-poor.

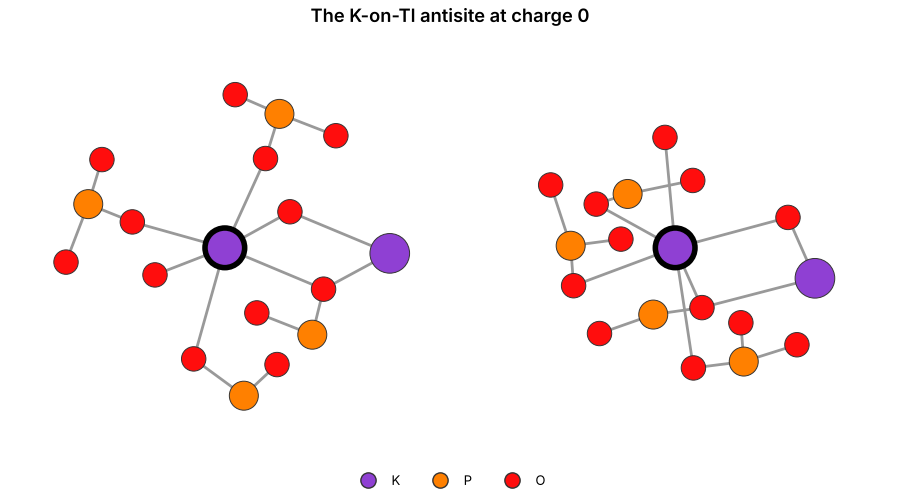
The relaxed atoms within 4.0 Å of the K-on-Tl antisite at charge 0, in two views. The defect's own atom has a thick black ring. No atom here has moved over 0.1 Å.

##### Its transition levels

Its lowest states cross where E_F = (−2.35 − (−3.73))/2 = 0.69 eV, from +2 to 0.

#### The Rb vacancy, on site Rb1

##### Charge +1, started with one Tl oxidised by two

VASP printed this energy after each step of the relaxation, in eV, and then these last iterations.

```
   1 F= -.14580279E+04 E0= -.14580279E+04  d E =-.695692E-21
   1 F= -.14616362E+04 E0= -.14616362E+04  d E =-.146164E+04
   2 F= -.14645025E+04 E0= -.14645025E+04  d E =-.146450E+04
   3 F= -.14650963E+04 E0= -.14650963E+04  d E =-.146510E+04
   4 F= -.14637966E+04 E0= -.14637966E+04  d E =-.146380E+04
   5 F= -.14650524E+04 E0= -.14650524E+04  d E =-.146505E+04
   6 F= -.14652957E+04 E0= -.14652957E+04  d E =-.146530E+04
   7 F= -.14654395E+04 E0= -.14654395E+04  d E =-.146544E+04
   8 F= -.14648272E+04 E0= -.14648272E+04  d E =-.146483E+04
   9 F= -.14656624E+04 E0= -.14656624E+04  d E =-.146566E+04
  10 F= -.14655738E+04 E0= -.14655738E+04  d E =-.146557E+04
  11 F= -.14657430E+04 E0= -.14657430E+04  d E =-.146574E+04
  12 F= -.14656416E+04 E0= -.14656416E+04  d E =-.146564E+04
  13 F= -.14657985E+04 E0= -.14657985E+04  d E =-.146580E+04
  14 F= -.14657541E+04 E0= -.14657541E+04  d E =-.146575E+04
  15 F= -.14658282E+04 E0= -.14658282E+04  d E =-.146583E+04
  16 F= -.14658035E+04 E0= -.14658035E+04  d E =-.146580E+04
  17 F= -.14658436E+04 E0= -.14658436E+04  d E =-.146584E+04
  18 F= -.14658369E+04 E0= -.14658369E+04  d E =-.146584E+04
  19 F= -.14658412E+04 E0= -.14658412E+04  d E =-.146584E+04
  20 F= -.14658262E+04 E0= -.14658262E+04  d E =-.146583E+04
  21 F= -.14658332E+04 E0= -.14658332E+04  d E =-.146583E+04
  22 F= -.14658047E+04 E0= -.14658047E+04  d E =-.146580E+04
  23 F= -.14658560E+04 E0= -.14658560E+04  d E =-.146586E+04
  24 F= -.14658128E+04 E0= -.14658128E+04  d E =-.146581E+04
  25 F= -.14658510E+04 E0= -.14658510E+04  d E =-.146585E+04
  26 F= -.14658492E+04 E0= -.14658492E+04  d E =-.146585E+04
  27 F= -.14658510E+04 E0= -.14658510E+04  d E =-.146585E+04
  28 F= -.14658376E+04 E0= -.14658376E+04  d E =-.146584E+04
  29 F= -.14658431E+04 E0= -.14658431E+04  d E =-.146584E+04
  30 F= -.14658023E+04 E0= -.14658023E+04  d E =-.146580E+04
   1 F= -.14658431E+04 E0= -.14658431E+04  d E =-.118438E-37

       N       E                     dE             d eps       ncg     rms          rms(c)
...
DAV:   5    -0.146585202662E+04    0.78390E-02   -0.17743E-01   824   0.936E-01    0.834E-01
DAV:   6    -0.146584797711E+04    0.40495E-02   -0.45452E-02   816   0.464E-01    0.412E-01
DAV:   7    -0.146584445856E+04    0.35186E-02   -0.11184E-02   824   0.305E-01    0.168E-01
DAV:   8    -0.146584310696E+04    0.13516E-02   -0.62607E-03   936   0.307E-01    0.115E-01
DAV:   9    -0.146584325547E+04   -0.14852E-03   -0.52328E-03   808   0.158E-01    0.116E-01
DAV:  10    -0.146584313183E+04    0.12365E-03   -0.41957E-04   464   0.472E-02
   1 F= -.14658431E+04 E0= -.14658431E+04  d E =-.118438E-37

  free  energy   TOTEN  =     -1465.84313183 eV
  energy  without entropy=    -1465.84313183  energy(sigma->0) =    -1465.84313183
```

It has 2 holes more than the nominal charges would give. It started from the atoms of charge 0, with that cation's neighbours drawn in. In 32 steps F fell by 7.82 eV, E0 ended at −1465.8431 eV, and the largest force ended at 0.357 eV/Å. Its electrons are even in number, and this run had no unpaired spins. The relaxation and the second sampling of k took 80 min of wall time on 16 CPU cores.

Its atoms are O 1 to 72, P 73 to 96, K 97 to 104, Rb 105 to 111 and Tl 112 to 119. These are the relaxed atoms nearest to the defect, and any others that moved far.

| Atom | From the defect (Å) | Offset x, y, z (Å) | Moved (Å) |
|---|---|---|---|
| O68 | 2.89 | −0.08 −2.64 −1.16 | 0.17 |
| O16 | 2.92 | 0.73 2.39 −1.52 | 0.14 |
| O34 | 2.96 | 1.38 −1.87 1.83 | 0.21 |
| O8 | 2.98 | −2.59 1.28 −0.73 | 0.58 |
| O46 | 3.06 | −1.33 2.06 1.84 | 0.56 |
| O48 | 3.20 | 3.03 1.02 0.15 | 0.31 |
| O5 | 3.26 | 0.86 0.44 −3.12 | 0.29 |
| P96 | 3.39 | −1.55 −2.81 −1.11 | 0.17 |
| O72 | 3.49 | −2.36 −2.56 0.10 | 0.11 |
| P82 | 3.52 | 0.67 −1.56 3.08 | 0.22 |
| O62 | 3.63 | 1.06 −0.04 3.47 | 0.22 |
| P77 | 3.64 | 1.48 1.75 −2.83 | 0.11 |
| O37 | 3.71 | −2.11 −1.93 −2.36 | 0.20 |
| O4 | 3.73 | 3.29 −0.81 −1.56 | 0.19 |
| O24 | 3.98 | −0.06 3.97 0.23 | 0.51 |
| Tl113 | 4.00 | −2.29 3.28 0.24 | 0.25 |
| P80 | 4.08 | 0.87 3.87 −0.97 | 0.34 |
| O40 | 4.32 | −4.04 −0.71 −1.36 | 0.41 |
| O63 | 4.43 | −1.09 1.06 4.16 | 0.35 |
| O17 | 4.82 | −2.15 3.88 −1.87 | 0.95 |
| O56 | 4.92 | 2.28 4.29 −0.81 | 0.48 |
| O21 | 5.03 | 1.53 2.79 −3.89 | 0.32 |
| O25 | 5.22 | 0.24 4.74 −2.16 | 0.41 |
| O44 | 5.37 | 5.14 0.89 −1.31 | 0.35 |
| P81 | 5.74 | −1.31 5.06 −2.36 | 0.53 |

VASP's levels round the last filled one were these, in eV.

```
 k-point     1 :       0.2300    0.2700   -0.2500
  band No.  band energies     occupation
    375      -0.4662      2.00000
    376      -0.3334      2.00000
    377      -0.2519      2.00000
    378      -0.1937      2.00000
    379      -0.1838      2.00000
    380      -0.0903      2.00000
    381       1.2839      0.00000
    382       5.2373      0.00000
    383       5.3969      0.00000
    384       5.4826      0.00000
    385       5.5684      0.00000
    386       5.6484      0.00000
```

The mean potential at the atoms differs from the perfect cell's so that +0.102 eV is added to each, and the perfect cell's highest filled level, −0.106 eV, is taken away. The shares are from VASP's projections on the atoms.

| Band | Level (eV) | Filling | Atoms spanned | Largest shares |
|---|---|---|---|---|
| 380 | 0.12 | 1.00 | 12.1 | Tl116 20%, O44 11%, Tl117 8% |
| 381 | 1.49 | 0.00 | 3.6 | Tl113 50%, O46 10%, O17 9% |

VASP's potentials at the atoms were these, in eV.

```
       1 -79.2125       2 -79.0206       3 -79.0236       4 -79.1249       5 -76.9193
       6 -76.8772       7 -77.0085       8 -78.2225       9 -77.0669      10 -76.9950
      11 -76.8807      12 -77.3057      13 -79.3012      14 -79.0622      15 -79.1249
      16 -79.2975      17 -78.4922      18 -77.1673      19 -76.8553      20 -77.2481
      21 -76.7937      22 -76.9167      23 -76.8293      24 -78.1366      25 -79.6082
      26 -79.1549      27 -79.1195      28 -79.5728      29 -76.9991      30 -76.9115
      31 -76.9744      32 -77.0146      33 -77.3976      34 -76.8332      35 -77.1542
      36 -77.0059      37 -79.1928      38 -79.4008      39 -79.2670      40 -79.4642
      41 -77.0587      42 -77.2840      43 -77.0290      44 -77.0054      45 -77.2033
      46 -78.4011      47 -77.0872      48 -76.7755      49 -79.1203      50 -79.2729
      51 -79.0937      52 -79.1707      53 -76.9844      54 -76.8942      55 -77.0892
      56 -77.4222      57 -76.9880      58 -78.0826      59 -77.0200      60 -77.0712
      61 -79.1319      62 -79.1878      63 -79.5024      64 -78.9873      65 -77.2134
      66 -76.9658      67 -77.0686      68 -76.9101      69 -76.7999      70 -76.9491
      71 -77.1106      72 -76.8933      73 -92.1311      74 -92.0219      75 -91.9597
      76 -92.6479      77 -92.0303      78 -92.0044      79 -92.0058      80 -92.6956
      81 -92.7924      82 -92.0003      83 -92.1423      84 -92.1797      85 -92.3182
      86 -92.7053      87 -92.1937      88 -92.0154      89 -92.1180      90 -92.5872
      91 -92.1927      92 -92.2151      93 -91.9979      94 -92.0511      95 -92.2216
      96 -91.9901      97 -14.1662      98 -14.2925      99 -14.1639     100 -14.5350
     101 -14.3084     102 -14.1084     103 -14.5379     104 -13.8917     105 -14.3532
     106 -14.5271     107 -14.6287     108 -14.4743     109 -14.7553     110 -14.4759
     111 -14.3043     112 -92.8694     113 -94.7103     114 -92.6227     115 -92.5510
     116 -92.5832     117 -92.6220     118 -92.7527     119 -92.5553
```

The point-charge model gives +0.218 eV for the images. Beyond 6.27 Å the 53 far atoms' potentials differ from the model's by +0.104 V, with a scatter of 0.146 V. So E_corr = 0.218 − (+1)(0.104) = +0.114 eV.

E_defect − E_perfect = −1465.8431 − (−1484.4159) = 18.573 eV.

With the second sampling of k the same atoms gave this.

```
   1 F= -.14658237E+04 E0= -.14658237E+04  d E =-.117894E-36
```

There the difference is −1465.8237 − (−1484.3995) = 18.576 eV. The error bar is √(0.003² + 0.146² + 0.019²), which is rounded to 0.15 eV.

Against the pure elements, with E_F = 0, E_f = 18.573 + (0.114) + (−13.638) + (+1)(−0.576) = 4.47 ± 0.15 eV. It becomes 4.47 + (−3.80) = 0.67 eV when O-rich and 4.47 + (−2.42) = 2.05 eV when O-poor.

##### Charge +1, another start

VASP printed this energy after each step of the relaxation, in eV, and then these last iterations.

```
   1 F= -.14634637E+04 E0= -.14634606E+04  d E =-.622583E-02  mag=     0.3138
   1 F= -.14636337E+04 E0= -.14636327E+04  d E =-.146363E+04  mag=     0.0618
   2 F= -.14638466E+04 E0= -.14638437E+04  d E =-.146385E+04  mag=     0.2498
   3 F= -.14629740E+04 E0= -.14629725E+04  d E =-.146297E+04  mag=    -0.0000
   4 F= -.14645899E+04 E0= -.14645883E+04  d E =-.146459E+04  mag=     0.0000
   5 F= -.14646696E+04 E0= -.14646692E+04  d E =-.146467E+04  mag=     0.0000
   6 F= -.14645018E+04 E0= -.14645017E+04  d E =-.146450E+04  mag=    -0.0000
   7 F= -.14650233E+04 E0= -.14650232E+04  d E =-.146502E+04  mag=     0.0000
   8 F= -.14645932E+04 E0= -.14645932E+04  d E =-.146459E+04  mag=    -0.0000
   9 F= -.14651684E+04 E0= -.14651683E+04  d E =-.146517E+04  mag=     0.0000
  10 F= -.14650446E+04 E0= -.14650446E+04  d E =-.146504E+04  mag=     0.0000
  11 F= -.14652694E+04 E0= -.14652694E+04  d E =-.146527E+04  mag=     0.0000
  12 F= -.14652338E+04 E0= -.14652338E+04  d E =-.146523E+04  mag=     0.0000
  13 F= -.14653502E+04 E0= -.14653502E+04  d E =-.146535E+04  mag=     0.0000
  14 F= -.14654109E+04 E0= -.14654109E+04  d E =-.146541E+04  mag=     0.0000
  15 F= -.14653398E+04 E0= -.14653398E+04  d E =-.146534E+04  mag=    -0.0000
  16 F= -.14654375E+04 E0= -.14654375E+04  d E =-.146544E+04  mag=     0.0000
  17 F= -.14654172E+04 E0= -.14654172E+04  d E =-.146542E+04  mag=    -0.0000
  18 F= -.14654539E+04 E0= -.14654539E+04  d E =-.146545E+04  mag=     0.0000
  19 F= -.14654576E+04 E0= -.14654576E+04  d E =-.146546E+04  mag=    -0.0000
  20 F= -.14654525E+04 E0= -.14654525E+04  d E =-.146545E+04  mag=    -0.0000
  21 F= -.14654515E+04 E0= -.14654515E+04  d E =-.146545E+04  mag=     0.0000
  22 F= -.14654408E+04 E0= -.14654408E+04  d E =-.146544E+04  mag=    -0.0000
  23 F= -.14654295E+04 E0= -.14654295E+04  d E =-.146543E+04  mag=    -0.0000
  24 F= -.14654108E+04 E0= -.14654108E+04  d E =-.146541E+04  mag=    -0.0000
  25 F= -.14654119E+04 E0= -.14654119E+04  d E =-.146541E+04  mag=    -0.0000
   1 F= -.14654123E+04 E0= -.14654123E+04  d E =-.544879E-15  mag=    -0.0000
   1 F= -.14654581E+04 E0= -.14654581E+04  d E =-.482004E-37  mag=    -0.0000

       N       E                     dE             d eps       ncg     rms          rms(c)
DAV:   1    -0.146545812107E+04   -0.14655E+04   -0.16235E-04   896   0.254E-02    0.733E-03
DAV:   2    -0.146545812400E+04   -0.29374E-05   -0.28044E-05   864   0.898E-03    0.920E-03
DAV:   3    -0.146545812414E+04   -0.13266E-06   -0.84806E-06   840   0.440E-03
   1 F= -.14654581E+04 E0= -.14654581E+04  d E =-.482004E-37  mag=    -0.0000

  free  energy   TOTEN  =     -1465.45812414 eV
  energy  without entropy=    -1465.45812414  energy(sigma->0) =    -1465.45812414
```

It has 2 holes more than the nominal charges would give. It started from the perfect crystal's positions, with the bonds round one or two ions bent to hold the extra charge, slightly shaken. In 28 steps F fell by 1.99 eV, E0 ended at −1465.4581 eV, and the largest force ended at 0.309 eV/Å. The cell's moment is 0.00 μB. The relaxation and the second sampling of k took 239 min of wall time on 16 CPU cores.

Its atoms are O 1 to 72, P 73 to 96, K 97 to 104, Rb 105 to 111 and Tl 112 to 119. These are the relaxed atoms nearest to the defect, and any others that moved far or hold much spin, with the moments that VASP found in their spheres.

| Atom | From the defect (Å) | Offset x, y, z (Å) | Moved (Å) | Moment (μB) |
|---|---|---|---|---|
| O8 | 2.92 | −2.55 1.08 −0.94 | 0.26 | 0.11 |
| O68 | 2.94 | −0.17 −2.71 −1.13 | 0.11 | 0.00 |
| O46 | 2.95 | −1.07 1.96 1.93 | 0.26 | 0.10 |
| O34 | 3.02 | 1.07 −1.96 2.04 | 0.34 | −0.02 |
| O16 | 3.04 | 0.81 2.42 −1.65 | 0.12 | 0.00 |
| O48 | 3.05 | 2.93 0.83 0.09 | 0.20 | 0.00 |
| O5 | 3.30 | 0.90 0.42 −3.15 | 0.31 | 0.00 |
| P96 | 3.47 | −1.65 −2.84 −1.11 | 0.06 | 0.00 |
| O72 | 3.59 | −2.46 −2.61 0.11 | 0.10 | 0.00 |
| K101 | 3.69 | 1.84 2.46 2.05 | 0.26 | 0.00 |
| P82 | 3.72 | 0.47 −1.59 3.33 | 0.21 | 0.00 |
| O62 | 3.72 | 0.84 −0.05 3.63 | 0.18 | 0.00 |
| P77 | 3.72 | 1.55 1.73 −2.91 | 0.11 | 0.00 |
| O37 | 3.74 | −2.20 −1.93 −2.33 | 0.08 | 0.00 |
| Tl113 | 3.85 | −2.14 3.20 0.04 | 0.31 | 0.36 |
| O24 | 4.02 | 0.19 4.02 0.13 | 0.31 | 0.06 |
| O30 | 4.10 | −1.02 −1.77 3.55 | 0.35 | −0.09 |
| O17 | 4.90 | −1.88 3.88 −2.32 | 0.45 | 0.08 |
| O9 | 5.79 | 3.85 −1.12 −4.18 | 0.37 | −0.10 |
| O71 | 6.04 | 0.04 −0.09 6.04 | 0.37 | −0.06 |
| Tl115 | 6.40 | −1.76 −1.91 5.85 | 0.17 | −0.36 |
| O31 | 6.42 | −3.95 −1.30 4.89 | 0.30 | −0.09 |
| O33 | 7.09 | −1.19 5.82 −3.88 | 0.45 | −0.01 |

VASP's levels round the last filled one were these, in eV.

```
 spin component 1
 k-point     1 :       0.2300    0.2700   -0.2500
  band No.  band energies     occupation
    375      -0.4316      1.00000
    376      -0.3498      1.00000
    377      -0.2502      1.00000
    378      -0.2101      1.00000
    379      -0.1622      1.00000
    380       0.0304      1.00000
    381       0.5980      0.00000
    382       5.2958      0.00000
    383       5.4695      0.00000
    384       5.5393      0.00000
    385       5.5883      0.00000
    386       5.7274      0.00000
 spin component 2
 k-point     1 :       0.2300    0.2700   -0.2500
  band No.  band energies     occupation
    375      -0.4419      1.00000
    376      -0.3432      1.00000
    377      -0.2506      1.00000
    378      -0.2115      1.00000
    379      -0.1554      1.00000
    380      -0.0588      1.00000
    381       0.7393      0.00000
    382       5.3046      0.00000
    383       5.4697      0.00000
    384       5.5539      0.00000
    385       5.6006      0.00000
    386       5.7133      0.00000
```

The mean potential at the atoms differs from the perfect cell's so that +0.106 eV is added to each, and the perfect cell's highest filled level, −0.106 eV, is taken away. The shares are from VASP's projections on the atoms.

| Spin | Band | Level (eV) | Filling | Atoms spanned | Largest shares |
|---|---|---|---|---|---|
| up | 380 | 0.24 | 1.00 | 5.9 | Tl113 36%, O8 10%, O17 9% |
| up | 381 | 0.81 | 0.00 | 3.9 | Tl115 47%, O9 11%, O30 9% |
| down | 380 | 0.15 | 1.00 | 6.3 | Tl115 35%, O9 10%, O30 8% |
| down | 381 | 0.95 | 0.00 | 3.7 | Tl113 48%, O8 11%, O46 10% |

An extra carrier sits on Tl115, 6.4 Å away, so this state is a polaron at a distance from the defect, and a nearer ion might bind it more strongly.

VASP's potentials at the atoms were these, in eV.

```
       1 -79.3459       2 -79.1121       3 -79.1220       4 -79.2737       5 -76.8250
       6 -76.9306       7 -76.9360       8 -77.8439       9 -77.7339      10 -77.0023
      11 -76.9765      12 -77.1405      13 -79.3184      14 -79.2194      15 -79.2633
      16 -79.2191      17 -77.7514      18 -76.8798      19 -77.1238      20 -77.0090
      21 -76.8197      22 -77.0012      23 -77.0907      24 -77.7422      25 -79.4594
      26 -79.1679      27 -79.1334      28 -79.4100      29 -77.1769      30 -77.8104
      31 -77.7753      32 -77.0664      33 -77.4152      34 -77.0265      35 -77.0395
      36 -77.0278      37 -79.1374      38 -79.2813      39 -79.1207      40 -79.3784
      41 -77.0662      42 -77.1201      43 -77.2630      44 -77.1125      45 -77.1711
      46 -77.6315      47 -76.9781      48 -76.8442      49 -79.1445      50 -79.1520
      51 -79.3417      52 -79.1459      53 -77.0595      54 -76.9863      55 -76.9581
      56 -77.3381      57 -76.9771      58 -77.0102      59 -77.0561      60 -77.0327
      61 -79.1042      62 -79.4616      63 -79.5258      64 -79.0146      65 -77.1277
      66 -77.0570      67 -77.0818      68 -76.7794      69 -76.9422      70 -76.9993
      71 -77.6991      72 -76.8478      73 -92.4474      74 -92.0746      75 -92.1212
      76 -92.4613      77 -91.9831      78 -92.0997      79 -92.4136      80 -92.4897
      81 -92.5569      82 -92.3907      83 -92.0835      84 -92.1821      85 -92.2316
      86 -92.4167      87 -92.0748      88 -92.1060      89 -92.1266      90 -92.0574
      91 -92.1733      92 -92.0915      93 -92.0603      94 -92.1397      95 -92.5061
      96 -91.9303      97 -14.1023      98 -14.1825      99 -14.0560     100 -14.3979
     101 -14.5262     102 -14.3105     103 -14.1993     104 -14.0597     105 -14.3789
     106 -14.4360     107 -14.6842     108 -14.5777     109 -14.6130     110 -14.5039
     111 -14.6533     112 -92.7118     113 -93.5789     114 -92.5926     115 -93.6593
     116 -92.7088     117 -92.6563     118 -92.6888     119 -92.5568
```

The point-charge model gives +0.218 eV for the images. Beyond 6.27 Å the 54 far atoms' potentials differ from the model's by +0.144 V, with a scatter of 0.206 V. So E_corr = 0.218 − (+1)(0.144) = +0.074 eV.

E_defect − E_perfect = −1465.4581 − (−1484.4159) = 18.958 eV.

With the second sampling of k the same atoms gave this.

```
   1 F= -.14654378E+04 E0= -.14654378E+04  d E =-.587785E-32  mag=    -0.0000
```

There the difference is −1465.4378 − (−1484.3995) = 18.962 eV. The error bar is √(0.004² + 0.206² + 0.006²), which is rounded to 0.21 eV.

Against the pure elements, with E_F = 0, E_f = 18.958 + (0.074) + (−13.638) + (+1)(−0.576) = 4.82 ± 0.21 eV. It becomes 4.82 + (−3.80) = 1.01 eV when O-rich and 4.82 + (−2.42) = 2.40 eV when O-poor. The first start shown for this charge has a formation energy lower by 0.345 eV, and that one counts.

##### Charge 0

VASP printed this energy after each step of the relaxation, in eV, and then these last iterations.

```
   1 F= -.14643522E+04 E0= -.14643499E+04  d E =-.455456E-02  mag=     1.0001
   1 F= -.14639780E+04 E0= -.14639759E+04  d E =-.146398E+04  mag=     1.0003
   2 F= -.14647042E+04 E0= -.14647023E+04  d E =-.146470E+04  mag=     0.9936
   3 F= -.14642868E+04 E0= -.14642865E+04  d E =-.146429E+04  mag=     0.9977
   4 F= -.14649457E+04 E0= -.14649454E+04  d E =-.146495E+04  mag=     1.0077
   5 F= -.14649558E+04 E0= -.14649558E+04  d E =-.146496E+04  mag=     1.0043
   6 F= -.14648085E+04 E0= -.14648085E+04  d E =-.146481E+04  mag=     1.0102
   7 F= -.14651493E+04 E0= -.14651493E+04  d E =-.146515E+04  mag=     1.0002
   8 F= -.14652183E+04 E0= -.14652183E+04  d E =-.146522E+04  mag=     1.0061
   9 F= -.14650916E+04 E0= -.14650916E+04  d E =-.146509E+04  mag=     1.0024
  10 F= -.14652605E+04 E0= -.14652605E+04  d E =-.146526E+04  mag=     1.0002
  11 F= -.14652157E+04 E0= -.14652157E+04  d E =-.146522E+04  mag=     1.0001
  12 F= -.14652808E+04 E0= -.14652808E+04  d E =-.146528E+04  mag=     1.0003
  13 F= -.14652910E+04 E0= -.14652910E+04  d E =-.146529E+04  mag=     0.9992
  14 F= -.14652686E+04 E0= -.14652686E+04  d E =-.146527E+04  mag=     1.0007
  15 F= -.14653020E+04 E0= -.14653020E+04  d E =-.146530E+04  mag=     0.9988
  16 F= -.14652841E+04 E0= -.14652841E+04  d E =-.146528E+04  mag=     0.9983
  17 F= -.14652996E+04 E0= -.14652996E+04  d E =-.146530E+04  mag=     1.0001
  18 F= -.14652593E+04 E0= -.14652593E+04  d E =-.146526E+04  mag=     1.0000
  19 F= -.14653083E+04 E0= -.14653083E+04  d E =-.146531E+04  mag=     1.0001
  20 F= -.14652854E+04 E0= -.14652854E+04  d E =-.146529E+04  mag=     1.0001
  21 F= -.14653114E+04 E0= -.14653114E+04  d E =-.146531E+04  mag=     0.9995
  22 F= -.14653054E+04 E0= -.14653054E+04  d E =-.146531E+04  mag=     1.0003
  23 F= -.14653087E+04 E0= -.14653087E+04  d E =-.146531E+04  mag=     1.0001
  24 F= -.14652956E+04 E0= -.14652956E+04  d E =-.146530E+04  mag=     0.9998
  25 F= -.14653021E+04 E0= -.14653021E+04  d E =-.146530E+04  mag=     0.9998
  26 F= -.14652782E+04 E0= -.14652782E+04  d E =-.146528E+04  mag=     1.0000
   1 F= -.14653019E+04 E0= -.14653019E+04  d E =-.287464E-21  mag=     1.0000

       N       E                     dE             d eps       ncg     rms          rms(c)
...
DAV:   5    -0.146531459677E+04    0.13900E-01   -0.15765E-01  1664   0.890E-01    0.982E-01
DAV:   6    -0.146530672941E+04    0.78674E-02   -0.70729E-02  1680   0.577E-01    0.445E-01
DAV:   7    -0.146530350389E+04    0.32255E-02   -0.19479E-02  1656   0.372E-01    0.220E-01
DAV:   8    -0.146530154930E+04    0.19546E-02   -0.15697E-02  2240   0.498E-01    0.132E-01
DAV:   9    -0.146530200114E+04   -0.45184E-03   -0.58986E-03  1664   0.139E-01    0.149E-01
DAV:  10    -0.146530186981E+04    0.13133E-03   -0.85069E-04  1312   0.658E-02
   1 F= -.14653019E+04 E0= -.14653019E+04  d E =-.287464E-21  mag=     1.0000

  free  energy   TOTEN  =     -1465.30186981 eV
  energy  without entropy=    -1465.30186981  energy(sigma->0) =    -1465.30186981
```

It has 1 hole more than the nominal charges would give. It started from PET-MAD's structure, with the bonds round one or two ions bent to hold the extra charge, slightly shaken. In 28 steps F fell by 0.95 eV, E0 ended at −1465.3019 eV, and the largest force ended at 0.286 eV/Å. The cell's moment is 1.00 μB. The relaxation and the second sampling of k took 111 min of wall time on 16 CPU cores.

Its atoms are O 1 to 72, P 73 to 96, K 97 to 104, Rb 105 to 111 and Tl 112 to 119. These are the relaxed atoms nearest to the defect, and any others that moved far or hold much spin, with the moments that VASP found in their spheres.

| Atom | From the defect (Å) | Offset x, y, z (Å) | Moved (Å) | Moment (μB) |
|---|---|---|---|---|
| O8 | 2.90 | −2.54 1.05 −0.93 | 0.27 | 0.10 |
| O68 | 2.91 | −0.19 −2.67 −1.13 | 0.08 | 0.00 |
| O46 | 2.96 | −1.07 1.95 1.95 | 0.25 | 0.12 |
| O16 | 2.99 | 0.81 2.39 −1.60 | 0.10 | 0.00 |
| O34 | 3.00 | 1.33 −1.84 1.97 | 0.09 | 0.00 |
| O48 | 3.12 | 2.97 0.94 0.16 | 0.20 | 0.00 |
| O5 | 3.25 | 0.89 0.39 −3.10 | 0.25 | 0.00 |
| P96 | 3.45 | −1.66 −2.81 −1.11 | 0.06 | 0.00 |
| P82 | 3.56 | 0.57 −1.49 3.18 | 0.06 | 0.00 |
| O72 | 3.58 | −2.48 −2.58 0.10 | 0.05 | 0.00 |
| O62 | 3.67 | 0.95 0.04 3.55 | 0.09 | 0.00 |
| P77 | 3.68 | 1.55 1.69 −2.87 | 0.07 | 0.00 |
| O4 | 3.70 | 3.26 −0.88 −1.53 | 0.09 | 0.00 |
| O37 | 3.75 | −2.21 −1.92 −2.35 | 0.10 | 0.00 |
| Tl113 | 3.80 | −2.12 3.15 0.10 | 0.36 | 0.36 |
| O17 | 4.80 | −1.88 3.81 −2.22 | 0.54 | 0.09 |
| P81 | 5.76 | −1.10 5.07 −2.50 | 0.31 | 0.00 |
| O33 | 6.96 | −1.20 5.68 −3.84 | 0.51 | 0.02 |

VASP's levels round the last filled one were these, in eV.

```
 spin component 1
 k-point     1 :       0.2300    0.2700   -0.2500
  band No.  band energies     occupation
    376      -0.3678      1.00000
    377      -0.2786      1.00000
    378      -0.2322      1.00000
    379      -0.2002      1.00000
    380      -0.1116      1.00000
    381       0.0521      1.00000
    382       5.2340      0.00000
    383       5.4549      0.00000
    384       5.4687      0.00000
    385       5.5475      0.00000
    386       5.6910      0.00000
    387       5.7599      0.00000
 spin component 2
 k-point     1 :       0.2300    0.2700   -0.2500
  band No.  band energies     occupation
    375      -0.4671      1.00000
    376      -0.3531      1.00000
    377      -0.2726      1.00000
    378      -0.2257      1.00000
    379      -0.1959      1.00000
    380      -0.1049      1.00000
    381       0.7831      0.00000
    382       5.2545      0.00000
    383       5.4687      0.00000
    384       5.4903      0.00000
    385       5.5690      0.00000
    386       5.7094      0.00000
```

The mean potential at the atoms differs from the perfect cell's so that +0.081 eV is added to each, and the perfect cell's highest filled level, −0.106 eV, is taken away. The shares are from VASP's projections on the atoms.

| Spin | Band | Level (eV) | Filling | Atoms spanned | Largest shares |
|---|---|---|---|---|---|
| up | 381 | 0.24 | 1.00 | 5.6 | Tl113 38%, O46 10%, O17 10% |
| up | 382 | 5.42 | 0.00 | 14.4 | Tl112 21%, Tl118 10%, Tl119 6% |
| down | 380 | 0.08 | 1.00 | 11.7 | Tl116 21%, Tl115 11%, O44 9% |
| down | 381 | 0.97 | 0.00 | 3.7 | Tl113 48%, O46 12%, O8 10% |

E_defect − E_perfect = −1465.3019 − (−1484.4159) = 19.114 eV.

With the second sampling of k the same atoms gave this.

```
   1 F= -.14652842E+04 E0= -.14652842E+04  d E =-.167842E-25  mag=     1.0000
```

There the difference is −1465.2842 − (−1484.3995) = 19.115 eV. The error bar is √(0.001² + 0.015²), which is rounded to 0.02 eV.

Against the pure elements, with E_F = 0, E_f = 19.114 + (−13.638) = 5.48 ± 0.02 eV. It becomes 5.48 + (−3.80) = 1.67 eV when O-rich and 5.48 + (−2.42) = 3.06 eV when O-poor.

##### Charge −1

VASP printed this energy after each step of the relaxation, in eV, and then these last iterations.

```
   1 F= -.14646592E+04 E0= -.14646592E+04  d E =-.808164E-34
   1 F= -.14615806E+04 E0= -.14615806E+04  d E =-.146158E+04
   2 F= -.14649064E+04 E0= -.14649064E+04  d E =-.146491E+04
   3 F= -.14644174E+04 E0= -.14644174E+04  d E =-.146442E+04
   4 F= -.14649890E+04 E0= -.14649890E+04  d E =-.146499E+04
   5 F= -.14648995E+04 E0= -.14648995E+04  d E =-.146490E+04
   6 F= -.14650414E+04 E0= -.14650414E+04  d E =-.146504E+04
   7 F= -.14649703E+04 E0= -.14649703E+04  d E =-.146497E+04
   8 F= -.14650700E+04 E0= -.14650700E+04  d E =-.146507E+04
   9 F= -.14650320E+04 E0= -.14650320E+04  d E =-.146503E+04
  10 F= -.14650786E+04 E0= -.14650786E+04  d E =-.146508E+04
  11 F= -.14650673E+04 E0= -.14650673E+04  d E =-.146507E+04
  12 F= -.14650778E+04 E0= -.14650778E+04  d E =-.146508E+04
  13 F= -.14650543E+04 E0= -.14650543E+04  d E =-.146505E+04
  14 F= -.14650752E+04 E0= -.14650752E+04  d E =-.146508E+04
  15 F= -.14650692E+04 E0= -.14650692E+04  d E =-.146507E+04
  16 F= -.14650691E+04 E0= -.14650691E+04  d E =-.146507E+04
  17 F= -.14650631E+04 E0= -.14650631E+04  d E =-.146506E+04
   1 F= -.14650628E+04 E0= -.14650628E+04  d E =-.118438E-32
   1 F= -.14650781E+04 E0= -.14650781E+04  d E =-.356237E-32

       N       E                     dE             d eps       ncg     rms          rms(c)
...
DAV:   5    -0.146508740780E+04    0.99769E-02   -0.13967E-01   840   0.801E-01    0.896E-01
DAV:   6    -0.146508110225E+04    0.63056E-02   -0.48132E-02   832   0.476E-01    0.460E-01
DAV:   7    -0.146507828047E+04    0.28218E-02   -0.27793E-02   832   0.445E-01    0.216E-01
DAV:   8    -0.146507751037E+04    0.77009E-03   -0.14520E-02  1064   0.477E-01    0.154E-01
DAV:   9    -0.146507831292E+04   -0.80254E-03   -0.87673E-03   832   0.188E-01    0.176E-01
DAV:  10    -0.146507814660E+04    0.16631E-03   -0.10072E-03   712   0.749E-02
   1 F= -.14650781E+04 E0= -.14650781E+04  d E =-.356237E-32

  free  energy   TOTEN  =     -1465.07814660 eV
  energy  without entropy=    -1465.07814660  energy(sigma->0) =    -1465.07814660
```

At this charge every ion could keep its nominal one. It started from the perfect crystal's positions, slightly shaken. In 20 steps F fell by 0.42 eV, E0 ended at −1465.0782 eV, and the largest force ended at 0.209 eV/Å. Its electrons are even in number, and this run had no unpaired spins. The relaxation and the second sampling of k took 43 min of wall time on 16 CPU cores.

Its atoms are O 1 to 72, P 73 to 96, K 97 to 104, Rb 105 to 111 and Tl 112 to 119. These are the relaxed atoms nearest to the defect, and any others that moved far.

| Atom | From the defect (Å) | Offset x, y, z (Å) | Moved (Å) |
|---|---|---|---|
| O8 | 2.89 | −2.56 0.83 −1.06 | 0.03 |
| O68 | 2.91 | −0.24 −2.67 −1.13 | 0.07 |
| O46 | 2.92 | −0.91 1.87 2.05 | 0.06 |
| O34 | 3.02 | 1.31 −1.81 2.02 | 0.07 |
| O48 | 3.07 | 2.91 0.94 0.20 | 0.14 |
| O16 | 3.08 | 0.85 2.49 −1.60 | 0.01 |
| O5 | 3.12 | 0.83 0.40 −2.98 | 0.12 |
| P96 | 3.48 | −1.71 −2.83 −1.11 | 0.03 |
| P82 | 3.59 | 0.55 −1.46 3.24 | 0.02 |
| O72 | 3.62 | −2.53 −2.59 0.11 | 0.10 |
| P77 | 3.64 | 1.53 1.69 −2.83 | 0.03 |
| O4 | 3.65 | 3.21 −0.89 −1.48 | 0.02 |
| K101 | 3.74 | 1.80 2.52 2.09 | 0.19 |
| O62 | 3.75 | 0.93 0.05 3.63 | 0.02 |

VASP's levels round the last filled one were these, in eV.

```
 k-point     1 :       0.2300    0.2700   -0.2500
  band No.  band energies     occupation
    376      -0.3905      2.00000
    377      -0.2901      2.00000
    378      -0.2658      2.00000
    379      -0.2377      2.00000
    380      -0.1599      2.00000
    381      -0.1244      2.00000
    382       5.2618      0.00000
    383       5.4597      0.00000
    384       5.4925      0.00000
    385       5.5310      0.00000
    386       5.6830      0.00000
    387       5.7393      0.00000
```

The mean potential at the atoms differs from the perfect cell's so that +0.058 eV is added to each, and the perfect cell's highest filled level, −0.106 eV, is taken away. The shares are from VASP's projections on the atoms.

| Band | Level (eV) | Filling | Atoms spanned | Largest shares |
|---|---|---|---|---|
| 381 | 0.04 | 1.00 | 19.9 | Tl113 12%, Tl112 11%, O8 8% |
| 382 | 5.43 | 0.00 | 25 | Tl117 10%, Tl118 8%, Tl114 8% |

VASP's potentials at the atoms were these, in eV.

```
       1 -79.2458       2 -79.2359       3 -79.2418       4 -79.1880       5 -76.9078
       6 -77.0496       7 -77.0972       8 -77.1181       9 -77.1624      10 -77.1380
      11 -77.0224      12 -77.1210      13 -79.2402      14 -79.2136      15 -79.1244
      16 -79.0939      17 -77.1580      18 -77.0129      19 -77.0555      20 -77.0388
      21 -76.8789      22 -77.1301      23 -77.0797      24 -77.1641      25 -79.2522
      26 -79.2703      27 -79.2616      28 -79.2610      29 -77.2011      30 -77.0416
      31 -77.1149      32 -77.0761      33 -77.0738      34 -76.8460      35 -77.1656
      36 -77.0654      37 -79.2420      38 -79.1951      39 -79.2040      40 -79.3024
      41 -77.1401      42 -77.0283      43 -77.0003      44 -77.1602      45 -77.1942
      46 -76.8675      47 -77.0584      48 -76.9337      49 -79.1436      50 -79.2068
      51 -79.2624      52 -79.2588      53 -77.1793      54 -77.0290      55 -77.0408
      56 -77.1475      57 -77.0798      58 -76.9843      59 -77.0624      60 -77.1810
      61 -79.2830      62 -79.1844      63 -79.1838      64 -79.1745      65 -77.1850
      66 -77.1608      67 -77.0882      68 -76.9075      69 -77.0503      70 -77.0787
      71 -77.1289      72 -76.9992      73 -92.2600      74 -92.2071      75 -92.1602
      76 -92.2219      77 -92.0393      78 -92.1943      79 -92.2171      80 -92.2232
      81 -92.2151      82 -92.0666      83 -92.2380      84 -92.1855      85 -92.2878
      86 -92.0858      87 -92.1528      88 -92.1505      89 -92.2061      90 -92.1317
      91 -92.1768      92 -92.2162      93 -92.2067      94 -92.2274      95 -92.1676
      96 -92.0938      97 -14.4693      98 -14.2839      99 -14.3475     100 -14.2092
     101 -14.2434     102 -14.2744     103 -14.2313     104 -14.2179     105 -14.5933
     106 -14.5971     107 -14.6151     108 -14.7216     109 -14.6483     110 -14.6317
     111 -14.6691     112 -92.7003     113 -92.6341     114 -92.7279     115 -92.6366
     116 -92.6964     117 -92.8209     118 -92.8029     119 -92.7038
```

The point-charge model gives +0.218 eV for the images. Beyond 6.27 Å the 54 far atoms' potentials differ from the model's by +0.026 V, with a scatter of 0.040 V. So E_corr = 0.218 − (−1)(0.026) = +0.243 eV.

E_defect − E_perfect = −1465.0782 − (−1484.4159) = 19.338 eV.

With the second sampling of k the same atoms gave this.

```
   1 F= -.14650620E+04 E0= -.14650620E+04  d E =-.881684E-11
```

There the difference is −1465.0620 − (−1484.3995) = 19.338 eV. The error bar is √(0.000² + 0.040² + 0.006²), which is rounded to 0.04 eV.

Against the pure elements, with E_F = 0, E_f = 19.338 + (0.243) + (−13.638) + (−1)(−0.576) = 6.52 ± 0.04 eV. It becomes 6.52 + (−3.80) = 2.71 eV when O-rich and 6.52 + (−2.42) = 4.10 eV when O-poor.

##### Its transition levels

Its lowest states cross where E_F = (5.48 − (4.47))/1 = 1.00 eV, from +1 to 0 and E_F = (6.52 − (5.48))/1 = 1.04 eV, from 0 to −1.

#### The Rb interstitial, from void 7

##### Charge +1

VASP printed this energy after each step of the relaxation, in eV, and then these last iterations.

```
   1 F= -.14998971E+04 E0= -.14998971E+04  d E =-.105982E-14
   1 F= -.14995033E+04 E0= -.14995033E+04  d E =-.149950E+04
   2 F= -.15002648E+04 E0= -.15002648E+04  d E =-.150026E+04
   3 F= -.15004949E+04 E0= -.15004949E+04  d E =-.150049E+04
   4 F= -.15000339E+04 E0= -.15000339E+04  d E =-.150003E+04
   5 F= -.15006156E+04 E0= -.15006156E+04  d E =-.150062E+04
   6 F= -.15002713E+04 E0= -.15002713E+04  d E =-.150027E+04
   7 F= -.15006657E+04 E0= -.15006657E+04  d E =-.150067E+04
   8 F= -.15005822E+04 E0= -.15005822E+04  d E =-.150058E+04
   9 F= -.15007010E+04 E0= -.15007010E+04  d E =-.150070E+04
  10 F= -.15006437E+04 E0= -.15006437E+04  d E =-.150064E+04
  11 F= -.15007175E+04 E0= -.15007175E+04  d E =-.150072E+04
  12 F= -.15007208E+04 E0= -.15007208E+04  d E =-.150072E+04
  13 F= -.15007101E+04 E0= -.15007101E+04  d E =-.150071E+04
  14 F= -.15007184E+04 E0= -.15007184E+04  d E =-.150072E+04
  15 F= -.15006882E+04 E0= -.15006882E+04  d E =-.150069E+04
  16 F= -.15007180E+04 E0= -.15007180E+04  d E =-.150072E+04
  17 F= -.15007103E+04 E0= -.15007103E+04  d E =-.150071E+04
  18 F= -.15007128E+04 E0= -.15007128E+04  d E =-.150071E+04
   1 F= -.15007128E+04 E0= -.15007128E+04  d E =-.447152E-33

       N       E                     dE             d eps       ncg     rms          rms(c)
DAV:   1    -0.150071277559E+04   -0.15007E+04   -0.52202E-04   496   0.915E-02    0.301E-02
DAV:   2    -0.150071276829E+04    0.72984E-05   -0.24944E-04   432   0.346E-02    0.271E-02
DAV:   3    -0.150071275896E+04    0.93366E-05   -0.61429E-05   424   0.183E-02    0.185E-02
DAV:   4    -0.150071275666E+04    0.22990E-05   -0.17766E-05   424   0.141E-02
   1 F= -.15007128E+04 E0= -.15007128E+04  d E =-.447152E-33

  free  energy   TOTEN  =     -1500.71275666 eV
  energy  without entropy=    -1500.71275666  energy(sigma->0) =    -1500.71275666
```

At this charge every ion could keep its nominal one. It started from PET-MAD's structure, slightly shaken. In 20 steps F fell by 0.82 eV, E0 ended at −1500.7128 eV, and the largest force ended at 0.320 eV/Å. Its electrons are even in number, and this run had no unpaired spins. The relaxation and the second sampling of k took 48 min of wall time on 16 CPU cores.

Its atoms are O 1 to 72, P 73 to 96, K 97 to 104, Rb 105 to 113 and Tl 114 to 121. These are the relaxed atoms nearest to the defect, and any others that moved far.

| Atom | From the defect (Å) | Offset x, y, z (Å) | Moved (Å) |
|---|---|---|---|
| Rb113 (the defect's) | 0.00 | 0.00 0.00 0.00 |  |
| O42 | 2.68 | 1.17 −1.31 2.02 | 0.19 |
| O12 | 2.71 | −0.55 −2.37 −1.20 | 0.26 |
| O58 | 2.77 | 1.15 2.43 0.68 | 0.15 |
| O20 | 2.83 | −0.55 1.20 −2.50 | 0.09 |
| K97 | 2.95 | −2.64 0.21 1.30 | 1.48 |
| O18 | 3.15 | −1.16 2.34 1.77 | 0.10 |
| Tl115 | 3.16 | 2.60 0.20 −1.80 | 0.81 |
| O60 | 3.18 | −2.71 1.24 −1.13 | 0.16 |
| P90 | 3.23 | 0.30 2.60 1.89 | 0.11 |
| P92 | 3.31 | −2.02 0.99 −2.43 | 0.07 |
| P86 | 3.47 | 2.64 −1.06 1.98 | 0.11 |
| P76 | 3.54 | 0.27 −2.57 −2.42 | 0.15 |
| O39 | 3.54 | 0.79 1.60 3.06 | 0.05 |
| O7 | 4.48 | −2.39 −0.87 3.68 | 0.34 |
| O10 | 4.90 | −4.59 −1.53 0.79 | 0.58 |
| O17 | 5.23 | 2.86 0.93 −4.28 | 0.34 |
| O2 | 5.48 | −4.92 0.32 2.38 | 0.40 |
| P74 | 5.83 | −5.32 −1.21 2.05 | 0.48 |
| O27 | 6.02 | −4.63 −2.01 3.28 | 0.32 |
| O6 | 7.25 | −6.78 −1.39 2.15 | 0.52 |

These pairs are much closer than any of their kind in the perfect crystal: K–Rb at 2.95 Å, Tl–Rb at 3.16 Å and K–Rb at 3.32 Å.

VASP's levels round the last filled one were these, in eV.

```
 k-point     1 :       0.2300    0.2700   -0.2500
  band No.  band energies     occupation
    382      -0.3712      2.00000
    383      -0.2674      2.00000
    384      -0.2089      2.00000
    385      -0.1604      2.00000
    386      -0.0550      2.00000
    387       0.0887      2.00000
    388       5.0306      0.00000
    389       5.3626      0.00000
    390       5.4827      0.00000
    391       5.5506      0.00000
    392       5.6940      0.00000
    393       5.7120      0.00000
```

The mean potential at the atoms differs from the perfect cell's so that −0.043 eV is added to each, and the perfect cell's highest filled level, −0.106 eV, is taken away. The shares are from VASP's projections on the atoms.

| Band | Level (eV) | Filling | Atoms spanned | Largest shares |
|---|---|---|---|---|
| 387 | 0.15 | 1.00 | 5.5 | Tl121 38%, O66 10%, O67 9% |
| 388 | 5.09 | 0.00 | 4.5 | Tl115 44%, Rb113 13%, Tl114 6% |

VASP's potentials at the atoms were these, in eV.

```
       1 -79.1294       2 -79.1991       3 -79.0361       4 -79.1751       5 -77.0005
       6 -76.9393       7 -77.0788       8 -77.1763       9 -77.0198      10 -77.0575
      11 -76.8776      12 -77.0091      13 -79.1324      14 -79.0663      15 -79.0432
      16 -79.3538      17 -77.3178      18 -77.1172      19 -76.8973      20 -77.1400
      21 -76.8709      22 -76.8640      23 -76.8768      24 -77.3221      25 -79.2941
      26 -79.0813      27 -79.1329      28 -79.2643      29 -77.0402      30 -76.9918
      31 -76.8375      32 -76.9012      33 -77.0399      34 -76.8974      35 -77.0846
      36 -76.9372      37 -79.1405      38 -79.0839      39 -79.1189      40 -79.1834
      41 -76.9398      42 -76.9176      43 -76.8400      44 -77.0577      45 -77.0484
      46 -77.0368      47 -76.8458      48 -76.9929      49 -79.1627      50 -79.1675
      51 -78.9976      52 -79.2406      53 -77.1054      54 -76.7913      55 -76.8288
      56 -77.2843      57 -76.8712      58 -76.9934      59 -76.8071      60 -77.3038
      61 -79.2631      62 -79.0133      63 -79.0852      64 -79.1742      65 -76.9661
      66 -76.8584      67 -76.8081      68 -76.9739      69 -76.9416      70 -76.8151
      71 -76.9316      72 -77.0154      73 -92.1139      74 -92.1090      75 -91.9906
      76 -92.1517      77 -92.0625      78 -91.9489      79 -91.9619      80 -92.3467
      81 -92.2414      82 -92.0175      83 -92.1491      84 -92.0421      85 -92.0805
      86 -92.0681      87 -91.9529      88 -92.1162      89 -92.0257      90 -92.1510
      91 -91.9417      92 -92.2855      93 -92.1130      94 -91.9528      95 -91.9673
      96 -92.0827      97 -14.9214      98 -13.7552      99 -14.0920     100 -13.8224
     101 -14.2283     102 -13.9779     103 -13.9197     104 -14.0330     105 -14.5843
     106 -14.7202     107 -14.4278     108 -14.3943     109 -14.3962     110 -14.2677
     111 -14.2666     112 -14.3918     113 -15.2883     114 -92.6205     115 -93.1966
     116 -92.6235     117 -92.5170     118 -92.4828     119 -92.6998     120 -92.6893
     121 -92.2677
```

The point-charge model gives +0.218 eV for the images. Beyond 6.27 Å the 53 far atoms' potentials differ from the model's by −0.021 V, with a scatter of 0.099 V. So E_corr = 0.218 − (+1)(−0.021) = +0.239 eV.

E_defect − E_perfect = −1500.7128 − (−1484.4159) = −16.297 eV.

With the second sampling of k the same atoms gave this.

```
   1 F= -.15006952E+04 E0= -.15006952E+04  d E =-.240465E-39
```

There the difference is −1500.6952 − (−1484.3995) = −16.296 eV. The error bar is √(0.001² + 0.099² + 0.014²), which is rounded to 0.10 eV.

Against the pure elements, with E_F = 0, E_f = −16.297 + (0.239) − (−13.638) + (+1)(−0.576) = −3.00 ± 0.10 eV. It becomes −3.00 − (−3.80) = 0.81 eV when O-rich and −3.00 − (−2.42) = −0.58 eV when O-poor.

Another start, from the atoms of charge 0, ended at nearly the same energy, in 53 min of wall time on 16 CPU cores.

```
1 F= -.15007224E+04 E0= -.15007224E+04  d E =-.216556E-29
```

##### Charge 0

VASP printed this energy after each step of the relaxation, in eV, and then these last iterations.

```
   1 F= -.14939172E+04 E0= -.14939172E+04  d E =-.359294E-05  mag=     1.0007
   1 F= -.14946204E+04 E0= -.14946204E+04  d E =-.149462E+04  mag=     1.0001
   2 F= -.14948357E+04 E0= -.14948357E+04  d E =-.149484E+04  mag=     1.0000
   3 F= -.14951269E+04 E0= -.14951269E+04  d E =-.149513E+04  mag=     0.9999
   4 F= -.14945375E+04 E0= -.14945375E+04  d E =-.149454E+04  mag=     0.9999
   5 F= -.14956600E+04 E0= -.14956600E+04  d E =-.149566E+04  mag=     1.0001
   6 F= -.14959628E+04 E0= -.14959628E+04  d E =-.149596E+04  mag=     1.0000
   7 F= -.14954192E+04 E0= -.14954192E+04  d E =-.149542E+04  mag=     1.0000
   8 F= -.14961038E+04 E0= -.14961038E+04  d E =-.149610E+04  mag=     1.0000
   9 F= -.14958388E+04 E0= -.14958388E+04  d E =-.149584E+04  mag=     1.0000
  10 F= -.14961741E+04 E0= -.14961741E+04  d E =-.149617E+04  mag=     1.0000
  11 F= -.14961920E+04 E0= -.14961920E+04  d E =-.149619E+04  mag=     1.0000
  12 F= -.14961755E+04 E0= -.14961755E+04  d E =-.149618E+04  mag=     1.0000
  13 F= -.14962191E+04 E0= -.14962191E+04  d E =-.149622E+04  mag=     1.0000
  14 F= -.14960993E+04 E0= -.14960993E+04  d E =-.149610E+04  mag=     1.0000
  15 F= -.14962755E+04 E0= -.14962755E+04  d E =-.149628E+04  mag=     1.0000
  16 F= -.14963334E+04 E0= -.14963334E+04  d E =-.149633E+04  mag=     1.0000
  17 F= -.14963228E+04 E0= -.14963228E+04  d E =-.149632E+04  mag=     1.0000
  18 F= -.14963238E+04 E0= -.14963238E+04  d E =-.149632E+04  mag=     1.0000
  19 F= -.14962896E+04 E0= -.14962896E+04  d E =-.149629E+04  mag=     1.0000
  20 F= -.14963717E+04 E0= -.14963717E+04  d E =-.149637E+04  mag=     1.0000
  21 F= -.14962634E+04 E0= -.14962634E+04  d E =-.149626E+04  mag=     1.0000
  22 F= -.14963912E+04 E0= -.14963912E+04  d E =-.149639E+04  mag=     1.0000
  23 F= -.14964075E+04 E0= -.14964075E+04  d E =-.149641E+04  mag=     1.0000
  24 F= -.14963813E+04 E0= -.14963813E+04  d E =-.149638E+04  mag=     1.0000
  25 F= -.14964153E+04 E0= -.14964153E+04  d E =-.149642E+04  mag=     1.0000
  26 F= -.14964200E+04 E0= -.14964200E+04  d E =-.149642E+04  mag=     1.0000
  27 F= -.14964167E+04 E0= -.14964167E+04  d E =-.149642E+04  mag=     1.0000
  28 F= -.14964234E+04 E0= -.14964234E+04  d E =-.149642E+04  mag=     1.0000
  29 F= -.14964081E+04 E0= -.14964081E+04  d E =-.149641E+04  mag=     1.0000
  30 F= -.14964224E+04 E0= -.14964224E+04  d E =-.149642E+04  mag=     1.0000
  31 F= -.14963883E+04 E0= -.14963883E+04  d E =-.149639E+04  mag=     1.0000
  32 F= -.14964332E+04 E0= -.14964332E+04  d E =-.149643E+04  mag=     1.0000
  33 F= -.14964115E+04 E0= -.14964115E+04  d E =-.149641E+04  mag=     1.0000
  34 F= -.14964380E+04 E0= -.14964380E+04  d E =-.149644E+04  mag=     1.0000
  35 F= -.14964296E+04 E0= -.14964296E+04  d E =-.149643E+04  mag=     1.0000
  36 F= -.14964361E+04 E0= -.14964361E+04  d E =-.149644E+04  mag=     1.0000
  37 F= -.14964138E+04 E0= -.14964138E+04  d E =-.149641E+04  mag=     1.0000
  38 F= -.14964381E+04 E0= -.14964381E+04  d E =-.149644E+04  mag=     1.0000
  39 F= -.14964315E+04 E0= -.14964315E+04  d E =-.149643E+04  mag=     1.0000
   1 F= -.14964314E+04 E0= -.14964314E+04  d E =-.668412E-16  mag=     1.0000

       N       E                     dE             d eps       ncg     rms          rms(c)
DAV:   1    -0.149643153679E+04   -0.14964E+04   -0.24157E-03  1384   0.151E-01    0.756E-02
DAV:   2    -0.149643141126E+04    0.12553E-03   -0.76076E-04  1072   0.697E-02    0.402E-02
DAV:   3    -0.149643140565E+04    0.56158E-05   -0.72908E-04  1192   0.565E-02    0.273E-02
DAV:   4    -0.149643139584E+04    0.98024E-05   -0.10715E-04   848   0.288E-02
   1 F= -.14964314E+04 E0= -.14964314E+04  d E =-.668412E-16  mag=     1.0000

  free  energy   TOTEN  =     -1496.43139584 eV
  energy  without entropy=    -1496.43139584  energy(sigma->0) =    -1496.43139584
```

It has 1 electron more than the nominal charges would give. It started from PET-MAD's structure, with the bonds round one or two ions bent to hold the extra charge, slightly shaken. In 41 steps F fell by 2.51 eV, E0 ended at −1496.4314 eV, and the largest force ended at 0.296 eV/Å. The cell's moment is 1.00 μB. The relaxation and the second sampling of k took 78 min of wall time on 16 CPU cores.

Its atoms are O 1 to 72, P 73 to 96, K 97 to 104, Rb 105 to 113 and Tl 114 to 121. These are the relaxed atoms nearest to the defect, and any others that moved far or hold much spin, with the moments that VASP found in their spheres.

| Atom | From the defect (Å) | Offset x, y, z (Å) | Moved (Å) | Moment (μB) |
|---|---|---|---|---|
| Rb113 (the defect's) | 0.00 | 0.00 0.00 0.00 |  | 0.06 |
| O58 | 2.66 | 0.38 2.42 1.03 | 0.24 | 0.00 |
| O42 | 2.76 | 0.36 −1.37 2.38 | 0.18 | 0.00 |
| O20 | 2.80 | −1.37 1.16 −2.15 | 0.11 | 0.00 |
| O12 | 3.03 | −1.71 −2.42 −0.63 | 0.49 | 0.00 |
| O8 | 3.07 | 0.68 −2.64 −1.42 | 0.73 | 0.00 |
| K97 | 3.11 | −2.79 −0.45 1.31 | 0.62 | 0.00 |
| Tl115 | 3.17 | 1.74 −0.43 −2.61 | 1.87 | 0.16 |
| O46 | 3.18 | 2.61 −1.43 1.12 | 0.15 | 0.00 |
| P86 | 3.20 | 1.83 −1.15 2.35 | 0.14 | 0.00 |
| P76 | 3.33 | −0.77 −2.73 −1.74 | 0.44 | 0.00 |
| P90 | 3.40 | −0.50 2.52 2.22 | 0.12 | 0.00 |
| O38 | 3.48 | 2.15 0.39 2.71 | 0.05 | 0.00 |
| O18 | 3.58 | −1.94 2.18 2.08 | 0.10 | 0.00 |
| O13 | 3.63 | −1.08 −1.76 −2.99 | 0.31 | 0.00 |
| O24 | 4.50 | 4.22 1.21 −0.95 | 0.38 | 0.01 |
| O28 | 4.54 | 2.10 2.91 −2.77 | 0.32 | 0.01 |
| O17 | 5.10 | 2.10 1.12 −4.52 | 0.93 | 0.00 |
| P81 | 5.48 | 2.87 2.31 −4.05 | 0.53 | 0.00 |
| O10 | 5.52 | −5.23 −1.42 1.03 | 0.33 | 0.00 |
| Tl114 | 5.75 | 1.59 −2.15 −5.10 | 0.42 | 0.15 |
| O33 | 6.83 | 3.12 3.35 −5.06 | 0.67 | 0.00 |
| O56 | 6.87 | 6.36 1.06 −2.35 | 0.33 | 0.00 |
| O35 | 7.07 | −3.74 −3.34 4.98 | 0.32 | 0.03 |

These pairs are much closer than any of their kind in the perfect crystal: Tl–Tl at 3.02 Å, K–Rb at 3.11 Å and Tl–Rb at 3.17 Å.

VASP's levels round the last filled one were these, in eV.

```
 spin component 1
 k-point     1 :       0.2300    0.2700   -0.2500
  band No.  band energies     occupation
    383      -0.2296      1.00000
    384      -0.1970      1.00000
    385      -0.1092      1.00000
    386      -0.0891      1.00000
    387       0.0789      1.00000
    388       3.9396      1.00000
    389       5.1581      0.00000
    390       5.3235      0.00000
    391       5.4925      0.00000
    392       5.5663      0.00000
    393       5.7880      0.00000
    394       5.8350      0.00000
 spin component 2
 k-point     1 :       0.2300    0.2700   -0.2500
  band No.  band energies     occupation
    382      -0.3230      1.00000
    383      -0.2204      1.00000
    384      -0.1878      1.00000
    385      -0.1000      1.00000
    386      -0.0838      1.00000
    387       0.2709      1.00000
    388       4.9458      0.00000
    389       5.3152      0.00000
    390       5.3674      0.00000
    391       5.5676      0.00000
    392       5.6072      0.00000
    393       5.7973      0.00000
```

The mean potential at the atoms differs from the perfect cell's so that −0.032 eV is added to each, and the perfect cell's highest filled level, −0.106 eV, is taken away. The shares are from VASP's projections on the atoms.

| Spin | Band | Level (eV) | Filling | Atoms spanned | Largest shares |
|---|---|---|---|---|---|
| up | 387 | 0.15 | 1.00 | 8.7 | Tl115 26%, O17 14%, Tl114 12% |
| up | 388 | 4.01 | 1.00 | 4 | Tl115 36%, Tl114 33%, Rb113 10% |
| up | 389 | 5.23 | 0.00 | 6.7 | Tl115 33%, Tl114 18%, Rb105 5% |
| down | 387 | 0.34 | 1.00 | 6.2 | Tl115 33%, Tl114 15%, O17 14% |
| down | 388 | 5.02 | 0.00 | 4.6 | Tl115 32%, Tl114 31%, Rb113 10% |

E_defect − E_perfect = −1496.4314 − (−1484.4159) = −12.016 eV.

With the second sampling of k the same atoms gave this.

```
   1 F= -.14964116E+04 E0= -.14964116E+04  d E =-.827400E-20  mag=     0.9999
```

There the difference is −1496.4116 − (−1484.3995) = −12.012 eV. The error bar is √(0.003² + 0.013²), which is rounded to 0.02 eV.

Against the pure elements, with E_F = 0, E_f = −12.016 − (−13.638) = 1.62 ± 0.02 eV. It becomes 1.62 − (−3.80) = 5.43 eV when O-rich and 1.62 − (−2.42) = 4.04 eV when O-poor.

Another start, from the atoms of charge +1, ended at nearly the same energy, in 128 min of wall time on 16 CPU cores.

```
1 F= -.14964213E+04 E0= -.14964213E+04  d E =-.276956E-16  mag=     1.0000
```

##### Charge −1

VASP printed this energy after each step of the relaxation, in eV, and then these last iterations.

```
   1 F= -.14891377E+04 E0= -.14891377E+04  d E =-.123710E-04
   1 F= -.14890468E+04 E0= -.14890468E+04  d E =-.148905E+04
   2 F= -.14896619E+04 E0= -.14896619E+04  d E =-.148966E+04
   3 F= -.14901634E+04 E0= -.14901633E+04  d E =-.149016E+04
   4 F= -.14915815E+04 E0= -.14915815E+04  d E =-.149158E+04
   5 F= -.14901144E+04 E0= -.14901144E+04  d E =-.149011E+04
   6 F= -.14904510E+04 E0= -.14904450E+04  d E =-.149045E+04
   7 F= -.14907547E+04 E0= -.14907538E+04  d E =-.149075E+04
   8 F= -.14905366E+04 E0= -.14905366E+04  d E =-.149054E+04
   9 F= -.14908947E+04 E0= -.14908929E+04  d E =-.149089E+04
  10 F= -.14910573E+04 E0= -.14910564E+04  d E =-.149106E+04
  11 F= -.14910560E+04 E0= -.14910560E+04  d E =-.149106E+04
  12 F= -.14910827E+04 E0= -.14910827E+04  d E =-.149108E+04
   1 F= -.14910823E+04 E0= -.14910823E+04  d E =-.142164E-25
   1 F= -.14898031E+04 E0= -.14897959E+04  d E =-.144032E-01
   1 F= -.14898031E+04 E0= -.14897950E+04  d E =-.163525E-01
   1 F= -.14899500E+04 E0= -.14899442E+04  d E =-.148995E+04
   2 F= -.14905038E+04 E0= -.14905037E+04  d E =-.149050E+04
   3 F= -.14886831E+04 E0= -.14886831E+04  d E =-.148868E+04
   4 F= -.14908544E+04 E0= -.14908544E+04  d E =-.149085E+04
   5 F= -.14900166E+04 E0= -.14900166E+04  d E =-.149002E+04
   6 F= -.14910604E+04 E0= -.14910604E+04  d E =-.149106E+04
   7 F= -.14907964E+04 E0= -.14907964E+04  d E =-.149080E+04
   8 F= -.14911785E+04 E0= -.14911785E+04  d E =-.149118E+04
   9 F= -.14912220E+04 E0= -.14912220E+04  d E =-.149122E+04
  10 F= -.14911654E+04 E0= -.14911654E+04  d E =-.149117E+04
  11 F= -.14913273E+04 E0= -.14913273E+04  d E =-.149133E+04
  12 F= -.14913512E+04 E0= -.14913512E+04  d E =-.149135E+04
  13 F= -.14914005E+04 E0= -.14914005E+04  d E =-.149140E+04
  14 F= -.14914050E+04 E0= -.14914050E+04  d E =-.149140E+04
  15 F= -.14913721E+04 E0= -.14913721E+04  d E =-.149137E+04
  16 F= -.14915260E+04 E0= -.14915260E+04  d E =-.149153E+04
  17 F= -.14916946E+04 E0= -.14916946E+04  d E =-.149169E+04
  18 F= -.14919078E+04 E0= -.14919078E+04  d E =-.149191E+04
  19 F= -.14916344E+04 E0= -.14916344E+04  d E =-.149163E+04
  20 F= -.14919951E+04 E0= -.14919951E+04  d E =-.149200E+04
  21 F= -.14920358E+04 E0= -.14920358E+04  d E =-.149204E+04
  22 F= -.14919397E+04 E0= -.14919397E+04  d E =-.149194E+04
  23 F= -.14921563E+04 E0= -.14921563E+04  d E =-.149216E+04
  24 F= -.14919346E+04 E0= -.14919346E+04  d E =-.149193E+04
  25 F= -.14922283E+04 E0= -.14922283E+04  d E =-.149223E+04
  26 F= -.14923634E+04 E0= -.14923634E+04  d E =-.149236E+04
  27 F= -.14925564E+04 E0= -.14925564E+04  d E =-.149256E+04
  28 F= -.14924633E+04 E0= -.14924633E+04  d E =-.149246E+04
  29 F= -.14926910E+04 E0= -.14926910E+04  d E =-.149269E+04
  30 F= -.14928488E+04 E0= -.14928488E+04  d E =-.149285E+04
  31 F= -.14925054E+04 E0= -.14925054E+04  d E =-.149251E+04
  32 F= -.14930157E+04 E0= -.14930157E+04  d E =-.149302E+04
  33 F= -.14930456E+04 E0= -.14930456E+04  d E =-.149305E+04
  34 F= -.14929921E+04 E0= -.14929921E+04  d E =-.149299E+04
  35 F= -.14932233E+04 E0= -.14932233E+04  d E =-.149322E+04
  36 F= -.14928631E+04 E0= -.14928631E+04  d E =-.149286E+04
  37 F= -.14932848E+04 E0= -.14932848E+04  d E =-.149328E+04
  38 F= -.14932291E+04 E0= -.14932291E+04  d E =-.149323E+04
  39 F= -.14933315E+04 E0= -.14933315E+04  d E =-.149333E+04
  40 F= -.14932763E+04 E0= -.14932763E+04  d E =-.149328E+04
  41 F= -.14933555E+04 E0= -.14933555E+04  d E =-.149336E+04
  42 F= -.14933319E+04 E0= -.14933319E+04  d E =-.149333E+04
  43 F= -.14933681E+04 E0= -.14933681E+04  d E =-.149337E+04
  44 F= -.14933399E+04 E0= -.14933399E+04  d E =-.149334E+04
  45 F= -.14933734E+04 E0= -.14933734E+04  d E =-.149337E+04
  46 F= -.14933600E+04 E0= -.14933600E+04  d E =-.149336E+04
  47 F= -.14933723E+04 E0= -.14933723E+04  d E =-.149337E+04
  48 F= -.14933400E+04 E0= -.14933400E+04  d E =-.149334E+04
  49 F= -.14933705E+04 E0= -.14933705E+04  d E =-.149337E+04
  50 F= -.14933658E+04 E0= -.14933658E+04  d E =-.149337E+04
   1 F= -.14933657E+04 E0= -.14933657E+04  d E =-.264168E-34

       N       E                     dE             d eps       ncg     rms          rms(c)
DAV:   1    -0.149336586432E+04   -0.14934E+04   -0.24264E-03   696   0.142E-01    0.775E-02
DAV:   2    -0.149336572199E+04    0.14233E-03   -0.77431E-04   520   0.718E-02    0.386E-02
DAV:   3    -0.149336573838E+04   -0.16396E-04   -0.68440E-04   544   0.540E-02    0.271E-02
DAV:   4    -0.149336572912E+04    0.92592E-05   -0.98682E-05   424   0.277E-02
   1 F= -.14933657E+04 E0= -.14933657E+04  d E =-.264168E-34

  free  energy   TOTEN  =     -1493.36572912 eV
  energy  without entropy=    -1493.36572912  energy(sigma->0) =    -1493.36572912
```

It has 2 electrons more than the nominal charges would give. It started from PET-MAD's structure, slightly shaken. In 67 steps F fell by 4.23 eV, E0 ended at −1493.3657 eV, and the largest force ended at 0.423 eV/Å. Its electrons are even in number, and this run had no unpaired spins. The last 52 of those steps, a run of their own, and the second sampling of k took 107 min of wall time on 16 CPU cores.

Its atoms are O 1 to 72, P 73 to 96, K 97 to 104, Rb 105 to 113 and Tl 114 to 121. These are the relaxed atoms nearest to the defect, and any others that moved far.

| Atom | From the defect (Å) | Offset x, y, z (Å) | Moved (Å) |
|---|---|---|---|
| Rb113 (the defect's) | 0.00 | 0.00 0.00 0.00 |  |
| O42 | 2.71 | 0.80 −1.32 2.23 | 0.21 |
| O58 | 2.72 | 0.89 2.42 0.87 | 0.20 |
| O20 | 2.78 | −0.87 1.16 −2.38 | 0.13 |
| O12 | 2.89 | −1.22 −2.46 −0.92 | 0.50 |
| K97 | 3.01 | −2.54 −0.66 1.47 | 0.99 |
| Tl115 | 3.14 | 2.15 −0.05 −2.29 | 1.31 |
| O8 | 3.25 | 1.19 −2.50 −1.72 | 0.58 |
| P90 | 3.28 | 0.00 2.56 2.06 | 0.11 |
| O18 | 3.29 | −1.45 2.24 1.92 | 0.10 |
| O60 | 3.33 | −2.97 1.20 −0.90 | 0.23 |
| P86 | 3.34 | 2.27 −1.11 2.18 | 0.15 |
| P76 | 3.37 | −0.26 −2.68 −2.02 | 0.36 |
| P92 | 3.38 | −2.34 0.97 −2.23 | 0.08 |
| O26 | 4.35 | −2.30 −3.17 1.88 | 0.70 |
| O7 | 4.89 | −2.69 −0.84 3.99 | 0.40 |
| O24 | 4.96 | 4.67 1.23 −1.11 | 0.33 |
| K102 | 5.02 | −0.26 −1.86 4.65 | 0.40 |
| Rb109 | 5.07 | −3.84 −3.15 −0.99 | 0.31 |
| O10 | 5.25 | −4.97 −1.42 0.95 | 0.56 |
| O17 | 5.32 | 2.58 1.14 −4.51 | 0.77 |
| P81 | 5.84 | 3.36 2.36 −4.15 | 0.48 |
| O70 | 5.89 | −2.36 −5.35 0.65 | 0.57 |
| P74 | 6.14 | −5.59 −1.13 2.27 | 0.41 |

These pairs are much closer than any of their kind in the perfect crystal: Tl–P at 2.63 Å, K–Rb at 3.01 Å, Tl–Tl at 3.07 Å and Tl–Rb at 3.14 Å.

VASP's levels round the last filled one were these, in eV.

```
 k-point     1 :       0.2300    0.2700   -0.2500
  band No.  band energies     occupation
    383      -0.0968      2.00000
    384      -0.0182      2.00000
    385       0.2384      2.00000
    386       0.4745      2.00000
    387       0.7975      2.00000
    388       2.0348      2.00000
    389       4.9010      0.00000
    390       5.1850      0.00000
    391       5.3383      0.00000
    392       5.4470      0.00000
    393       5.5329      0.00000
    394       5.7061      0.00000
```

The mean potential at the atoms differs from the perfect cell's so that −0.087 eV is added to each, and the perfect cell's highest filled level, −0.106 eV, is taken away. The shares are from VASP's projections on the atoms.

| Band | Level (eV) | Filling | Atoms spanned | Largest shares |
|---|---|---|---|---|
| 385 | 0.26 | 1.00 | 3.6 | O26 47%, O70 21%, O66 12% |
| 386 | 0.49 | 1.00 | 6.1 | Tl121 29%, O35 20%, O66 16% |
| 387 | 0.82 | 1.00 | 3.4 | O26 38%, O70 30%, O66 25% |
| 388 | 2.05 | 1.00 | 6.5 | Tl114 23%, P83 20%, O35 18% |
| 389 | 4.92 | 0.00 | 5.7 | Tl115 38%, Tl114 14%, Rb113 7% |
| 390 | 5.20 | 0.00 | 16.1 | Tl119 20%, Tl118 7%, Tl115 6% |

VASP's potentials at the atoms were these, in eV.

```
       1 -79.2282       2 -78.9386       3 -78.9500       4 -79.3864       5 -77.1308
       6 -76.6284       7 -76.1585       8 -77.2412       9 -77.2200      10 -76.7540
      11 -76.9642      12 -77.0590      13 -79.2858      14 -78.7962      15 -79.1895
      16 -79.4562      17 -77.4167      18 -77.1593      19 -76.9166      20 -77.3596
      21 -76.9660      22 -76.9177      23 -76.6812      24 -77.1738      25 -79.3871
      26 -75.5704      27 -78.0908      28 -79.3369      29 -77.2520      30 -77.1614
      31 -76.6415      32 -76.9671      33 -77.0155      34 -77.1045      35 -76.0752
      36 -77.1352      37 -79.3616      38 -79.2033      39 -79.1783      40 -79.3202
      41 -77.0996      42 -77.1028      43 -76.9933      44 -77.2708      45 -77.1424
      46 -77.0630      47 -76.9684      48 -77.2346      49 -79.3305      50 -79.2757
      51 -78.2035      52 -79.3475      53 -77.1506      54 -76.7170      55 -76.8301
      56 -77.1603      57 -77.0822      58 -77.0843      59 -76.9158      60 -77.3061
      61 -79.3844      62 -79.2528      63 -79.2743      64 -79.3454      65 -76.9859
      66 -75.9717      67 -76.9581      68 -77.1112      69 -76.9966      70 -75.9323
      71 -77.1241      72 -77.1003      73 -92.3212      74 -91.7169      75 -91.9878
      76 -92.2714      77 -92.2039      78 -91.8935      79 -91.6696      80 -92.3214
      81 -92.3304      82 -92.2231      83 -90.1550      84 -92.1816      85 -92.2187
      86 -92.2028      87 -92.0451      88 -92.3436      89 -92.2144      90 -92.2440
      91 -92.0821      92 -92.4164      93 -92.2115      94 -90.5369      95 -92.1771
      96 -92.2496      97 -14.3703      98 -13.9966      99 -14.3074     100 -13.8562
     101 -14.3244     102 -13.8554     103 -14.0092     104 -14.0676     105 -14.8754
     106 -14.7093     107 -14.4030     108 -14.3537     109 -14.3714     110 -14.1027
     111 -14.4256     112 -14.7002     113 -15.4140     114 -92.5424     115 -93.1323
     116 -92.8949     117 -92.5626     118 -92.7644     119 -92.8075     120 -92.4988
     121 -92.0914
```

P83, 6.2 Å away, lies 1.9 V from the far atoms' median. So the alignment leaves out O27 and O35. P94, 5.7 Å away, lies 1.5 V from the far atoms' median. So the alignment leaves out O51 and O66.

The point-charge model gives +0.218 eV for the images. Beyond 6.27 Å the 51 remaining far atoms' potentials differ from the model's by −0.094 V, with a scatter of 0.167 V. So E_corr = 0.218 − (−1)(−0.094) = +0.123 eV.

E_defect − E_perfect = −1493.3657 − (−1484.4159) = −8.950 eV.

With the second sampling of k the same atoms gave this.

```
   1 F= -.14933479E+04 E0= -.14933479E+04  d E =-.383791E-30
```

There the difference is −1493.3479 − (−1484.3995) = −8.948 eV. The error bar is √(0.001² + 0.167² + 0.014²), which is rounded to 0.17 eV.

Against the pure elements, with E_F = 0, E_f = −8.950 + (0.123) − (−13.638) + (−1)(−0.576) = 5.39 ± 0.17 eV. It becomes 5.39 − (−3.80) = 9.19 eV when O-rich and 5.39 − (−2.42) = 7.81 eV when O-poor.

##### Its transition levels

Its lowest states cross where E_F = (5.39 − (−3.00))/2 = 4.19 eV, from +1 to −1.

#### The Rb-on-K antisite, on site K1

##### Charge +2, started with one Tl oxidised by two

VASP printed this energy after each step of the relaxation, in eV, and then these last iterations.

```
   1 F= -.14881356E+04 E0= -.14881304E+04  d E =-.105350E-01
   1 F= -.14914261E+04 E0= -.14914245E+04  d E =-.149143E+04
   2 F= -.14880294E+04 E0= -.14880271E+04  d E =-.148803E+04
   3 F= -.14919215E+04 E0= -.14919203E+04  d E =-.149192E+04
   4 F= -.14913837E+04 E0= -.14913823E+04  d E =-.149138E+04
   5 F= -.14921220E+04 E0= -.14921207E+04  d E =-.149212E+04
   6 F= -.14918421E+04 E0= -.14918402E+04  d E =-.149184E+04
   7 F= -.14922354E+04 E0= -.14922337E+04  d E =-.149224E+04
   8 F= -.14922109E+04 E0= -.14922080E+04  d E =-.149221E+04
   9 F= -.14922971E+04 E0= -.14922949E+04  d E =-.149230E+04
  10 F= -.14923762E+04 E0= -.14923732E+04  d E =-.149238E+04
  11 F= -.14924726E+04 E0= -.14924708E+04  d E =-.149247E+04
  12 F= -.14918329E+04 E0= -.14918329E+04  d E =-.149183E+04
  13 F= -.14925920E+04 E0= -.14925918E+04  d E =-.149259E+04
  14 F= -.14926860E+04 E0= -.14926860E+04  d E =-.149269E+04
  15 F= -.14922801E+04 E0= -.14922801E+04  d E =-.149228E+04
  16 F= -.14929567E+04 E0= -.14929567E+04  d E =-.149296E+04
  17 F= -.14926987E+04 E0= -.14926987E+04  d E =-.149270E+04
  18 F= -.14930544E+04 E0= -.14930544E+04  d E =-.149305E+04
  19 F= -.14927949E+04 E0= -.14927949E+04  d E =-.149279E+04
  20 F= -.14931487E+04 E0= -.14931487E+04  d E =-.149315E+04
  21 F= -.14929560E+04 E0= -.14929560E+04  d E =-.149296E+04
  22 F= -.14932188E+04 E0= -.14932188E+04  d E =-.149322E+04
  23 F= -.14932031E+04 E0= -.14932031E+04  d E =-.149320E+04
  24 F= -.14931839E+04 E0= -.14931839E+04  d E =-.149318E+04
  25 F= -.14931280E+04 E0= -.14931280E+04  d E =-.149313E+04
  26 F= -.14932421E+04 E0= -.14932421E+04  d E =-.149324E+04
  27 F= -.14932517E+04 E0= -.14932517E+04  d E =-.149325E+04
  28 F= -.14932185E+04 E0= -.14932185E+04  d E =-.149322E+04
  29 F= -.14932676E+04 E0= -.14932676E+04  d E =-.149327E+04
  30 F= -.14932441E+04 E0= -.14932441E+04  d E =-.149324E+04
  31 F= -.14932657E+04 E0= -.14932657E+04  d E =-.149327E+04
  32 F= -.14932612E+04 E0= -.14932612E+04  d E =-.149326E+04
  33 F= -.14932582E+04 E0= -.14932582E+04  d E =-.149326E+04
  34 F= -.14932390E+04 E0= -.14932390E+04  d E =-.149324E+04
  35 F= -.14932470E+04 E0= -.14932470E+04  d E =-.149325E+04
  36 F= -.14932090E+04 E0= -.14932090E+04  d E =-.149321E+04
   1 F= -.14932470E+04 E0= -.14932470E+04  d E =-.811046E-22
   1 F= -.14932679E+04 E0= -.14932679E+04  d E =-.171116E-15

       N       E                     dE             d eps       ncg     rms          rms(c)
...
DAV:   5    -0.149328130442E+04   -0.16742E-02   -0.17663E-01   824   0.857E-01    0.895E-01
DAV:   6    -0.149327418810E+04    0.71163E-02   -0.47898E-02   824   0.457E-01    0.401E-01
DAV:   7    -0.149327043020E+04    0.37579E-02   -0.13023E-02   824   0.310E-01    0.208E-01
DAV:   8    -0.149326753375E+04    0.28964E-02   -0.99303E-03  1128   0.454E-01    0.109E-01
DAV:   9    -0.149326803348E+04   -0.49973E-03   -0.70135E-03   824   0.153E-01    0.175E-01
DAV:  10    -0.149326793183E+04    0.10165E-03   -0.19071E-04   432   0.340E-02
   1 F= -.14932679E+04 E0= -.14932679E+04  d E =-.171116E-15

  free  energy   TOTEN  =     -1493.26793183 eV
  energy  without entropy=    -1493.26793183  energy(sigma->0) =    -1493.26793183
```

It has 2 holes more than the nominal charges would give. It started from the atoms of charge 0, with that cation's neighbours drawn in. In 39 steps F fell by 5.13 eV, E0 ended at −1493.2679 eV, and the largest force ended at 0.386 eV/Å. Its electrons are even in number, and this run had no unpaired spins. The relaxation and the second sampling of k took 111 min of wall time on 16 CPU cores.

Its atoms are O 1 to 72, P 73 to 96, K 97 to 103, Rb 104 to 112 and Tl 113 to 120. These are the relaxed atoms nearest to the defect, and any others that moved far.

| Atom | From the defect (Å) | Offset x, y, z (Å) | Moved (Å) |
|---|---|---|---|
| Rb104 (the defect's) | 0.00 | 0.00 0.00 0.00 | 0.16 |
| O18 | 2.91 | 0.21 2.68 1.13 | 0.05 |
| O10 | 2.93 | −2.77 −0.94 0.04 | 0.21 |
| O12 | 2.96 | 0.88 −2.00 −2.00 | 0.33 |
| O42 | 2.98 | 2.63 −0.56 1.27 | 0.22 |
| O60 | 3.24 | −1.56 1.84 −2.17 | 0.44 |
| O26 | 3.44 | −1.13 −2.74 1.75 | 0.36 |
| O7 | 3.51 | −0.82 −0.82 3.31 | 0.65 |
| P90 | 3.52 | 1.67 2.88 1.15 | 0.06 |
| O58 | 3.60 | 2.50 2.59 −0.04 | 0.14 |
| O2 | 3.67 | −3.14 0.91 1.65 | 0.08 |
| P92 | 3.83 | −0.76 1.59 −3.39 | 0.38 |
| P74 | 3.84 | −3.60 −0.56 1.21 | 0.11 |
| Rb109 | 3.88 | −1.88 −2.64 −2.13 | 0.11 |
| O20 | 3.93 | 0.70 1.86 −3.40 | 0.40 |
| P83 | 3.99 | −1.73 −1.95 3.02 | 0.44 |
| O70 | 4.66 | −1.06 −4.54 0.04 | 0.59 |
| P94 | 4.73 | −1.47 −4.27 1.42 | 0.38 |
| O40 | 5.44 | 1.27 −3.49 −3.98 | 0.46 |
| O61 | 5.45 | −1.37 2.43 −4.68 | 0.42 |
| O35 | 5.45 | −1.99 −2.96 4.12 | 0.67 |
| O66 | 5.69 | −2.93 −4.54 1.80 | 0.70 |
| O15 | 6.26 | 0.15 5.71 2.56 | 0.40 |
| O55 | 6.29 | 4.34 3.31 3.13 | 0.35 |
| Tl120 | 7.10 | −3.59 −4.70 3.94 | 0.14 |

VASP's levels round the last filled one were these, in eV.

```
 k-point     1 :       0.2300    0.2700   -0.2500
  band No.  band energies     occupation
    378      -0.3456      2.00000
    379      -0.3270      2.00000
    380      -0.2080      2.00000
    381      -0.1710      2.00000
    382      -0.1273      2.00000
    383       0.0070      2.00000
    384       1.3677      0.00000
    385       5.3189      0.00000
    386       5.5083      0.00000
    387       5.5646      0.00000
    388       5.6538      0.00000
    389       5.6882      0.00000
```

The mean potential at the atoms differs from the perfect cell's so that +0.033 eV is added to each, and the perfect cell's highest filled level, −0.106 eV, is taken away. The shares are from VASP's projections on the atoms.

| Band | Level (eV) | Filling | Atoms spanned | Largest shares |
|---|---|---|---|---|
| 383 | 0.15 | 1.00 | 9.6 | Tl117 25%, O9 12%, O44 7% |
| 384 | 1.51 | 0.00 | 3.6 | Tl120 50%, O45 8%, O67 8% |

An extra carrier sits on Tl120, 7.1 Å away, so this state is a polaron at a distance from the defect, and a nearer ion might bind it more strongly.

VASP's potentials at the atoms were these, in eV.

```
       1 -78.9965       2 -79.1005       3 -78.9857       4 -78.9549       5 -76.8770
       6 -76.9194       7 -77.2257       8 -77.1122       9 -76.8883      10 -77.0087
      11 -76.8087      12 -77.0864      13 -79.1184      14 -79.0969      15 -79.3743
      16 -79.0221      17 -77.0738      18 -76.9844      19 -76.7662      20 -76.9570
      21 -76.7969      22 -76.8862      23 -76.9237      24 -76.9976      25 -79.0856
      26 -79.5055      27 -79.3387      28 -79.0479      29 -76.8555      30 -77.0529
      31 -76.9999      32 -76.8420      33 -76.8963      34 -76.8948      35 -77.9660
      36 -76.8797      37 -79.3237      38 -79.1191      39 -79.1745      40 -79.4393
      41 -76.8871      42 -76.8687      43 -76.7446      44 -76.9639      45 -78.3033
      46 -76.8901      47 -76.9158      48 -76.7989      49 -79.0077      50 -79.3157
      51 -79.4032      52 -79.1007      53 -77.0722      54 -76.7888      55 -77.6251
      56 -77.0018      57 -76.7241      58 -77.0249      59 -77.2293      60 -76.9727
      61 -79.1932      62 -79.0972      63 -79.0358      64 -79.2643      65 -77.3235
      66 -78.2675      67 -78.2227      68 -76.9806      69 -78.0754      70 -77.3448
      71 -76.8836      72 -77.0062      73 -91.9361      74 -92.0922      75 -91.9004
      76 -92.2088      77 -91.9182      78 -91.9450      79 -92.0885      80 -92.0321
      81 -92.0300      82 -92.0917      83 -92.5605      84 -91.9416      85 -92.6712
      86 -92.0035      87 -92.2903      88 -91.9385      89 -91.9334      90 -92.1141
      91 -92.6145      92 -92.0806      93 -92.5045      94 -92.6628      95 -91.9214
      96 -92.1017      97 -14.2200      98 -13.6885      99 -14.1754     100 -13.9414
     101 -13.9750     102 -13.7957     103 -14.1096     104 -15.0427     105 -14.5434
     106 -14.3106     107 -14.4083     108 -14.8458     109 -14.4810     110 -14.4259
     111 -14.4269     112 -14.6775     113 -92.7023     114 -92.6467     115 -92.4624
     116 -92.4514     117 -92.3923     118 -92.5698     119 -92.5795     120 -94.6357
```

Tl120, 7.1 Å away, lies 2.2 V from the far atoms' median. So the alignment leaves out O45, O55, Tl120, O67 and O69.

The point-charge model gives +0.871 eV for the images. Beyond 6.27 Å the 51 remaining far atoms' potentials differ from the model's by +0.038 V, with a scatter of 0.164 V. So E_corr = 0.871 − (+2)(0.038) = +0.795 eV.

E_defect − E_perfect = −1493.2679 − (−1484.4159) = −8.852 eV.

With the second sampling of k the same atoms gave this.

```
   1 F= -.14932488E+04 E0= -.14932488E+04  d E =-.468962E-18
```

There the difference is −1493.2488 − (−1484.3995) = −8.849 eV. The error bar is √(0.003² + 0.329² + 0.006²), which is rounded to 0.33 eV.

Against the pure elements, with E_F = 0, E_f = −8.852 + (0.795) + (−5.710) − (−13.638) + (+2)(−0.576) = −1.28 ± 0.33 eV. It becomes −1.28 + (−3.78) − (−3.80) = −1.26 eV when O-rich and −1.28 + (−2.40) − (−2.42) = −1.26 eV when O-poor.

##### Charge 0

VASP printed this energy after each step of the relaxation, in eV, and then these last iterations.

```
   1 F= -.14922474E+04 E0= -.14922474E+04  d E =-.227416E-16
   1 F= -.14915151E+04 E0= -.14915151E+04  d E =-.149152E+04
   2 F= -.14922206E+04 E0= -.14922206E+04  d E =-.149222E+04
   3 F= -.14923176E+04 E0= -.14923176E+04  d E =-.149232E+04
   4 F= -.14922416E+04 E0= -.14922416E+04  d E =-.149224E+04
   5 F= -.14923324E+04 E0= -.14923324E+04  d E =-.149233E+04
   6 F= -.14922802E+04 E0= -.14922802E+04  d E =-.149228E+04
   7 F= -.14923331E+04 E0= -.14923331E+04  d E =-.149233E+04
   8 F= -.14923271E+04 E0= -.14923271E+04  d E =-.149233E+04
   9 F= -.14923282E+04 E0= -.14923282E+04  d E =-.149233E+04
  10 F= -.14923080E+04 E0= -.14923080E+04  d E =-.149231E+04
  11 F= -.14923400E+04 E0= -.14923400E+04  d E =-.149234E+04
  12 F= -.14923177E+04 E0= -.14923177E+04  d E =-.149232E+04
  13 F= -.14923378E+04 E0= -.14923378E+04  d E =-.149234E+04
  14 F= -.14923322E+04 E0= -.14923322E+04  d E =-.149233E+04
  15 F= -.14923315E+04 E0= -.14923315E+04  d E =-.149233E+04
  16 F= -.14923222E+04 E0= -.14923222E+04  d E =-.149232E+04
  17 F= -.14923245E+04 E0= -.14923245E+04  d E =-.149232E+04
  18 F= -.14923014E+04 E0= -.14923014E+04  d E =-.149230E+04
   1 F= -.14923245E+04 E0= -.14923245E+04  d E =-.228270E-22
   1 F= -.14923397E+04 E0= -.14923397E+04  d E =-.882815E-22

       N       E                     dE             d eps       ncg     rms          rms(c)
...
DAV:   5    -0.149234703289E+04    0.55446E-02   -0.71011E-02   816   0.593E-01    0.592E-01
DAV:   6    -0.149234305870E+04    0.39742E-02   -0.24968E-02   816   0.374E-01    0.268E-01
DAV:   7    -0.149234084502E+04    0.22137E-02   -0.77079E-03   824   0.255E-01    0.127E-01
DAV:   8    -0.149233944432E+04    0.14007E-02   -0.65959E-03   992   0.382E-01    0.869E-02
DAV:   9    -0.149233974575E+04   -0.30143E-03   -0.36012E-03   808   0.104E-01    0.124E-01
DAV:  10    -0.149233970570E+04    0.40049E-04   -0.95422E-05   432   0.228E-02
   1 F= -.14923397E+04 E0= -.14923397E+04  d E =-.882815E-22

  free  energy   TOTEN  =     -1492.33970570 eV
  energy  without entropy=    -1492.33970570  energy(sigma->0) =    -1492.33970570
```

At this charge every ion could keep its nominal one. It started from PET-MAD's structure, slightly shaken. In 21 steps F fell by 0.09 eV, E0 ended at −1492.3397 eV, and the largest force ended at 0.160 eV/Å. Its electrons are even in number, and this run had no unpaired spins. The relaxation and the second sampling of k took 44 min of wall time on 16 CPU cores.

Its atoms are O 1 to 72, P 73 to 96, K 97 to 103, Rb 104 to 112 and Tl 113 to 120. These are the relaxed atoms nearest to the defect, and any others that moved far.

| Atom | From the defect (Å) | Offset x, y, z (Å) | Moved (Å) |
|---|---|---|---|
| Rb104 (the defect's) | 0.00 | 0.00 0.00 0.00 | 0.02 |
| O12 | 2.84 | 0.89 −1.81 −2.00 | 0.05 |
| O42 | 2.88 | 2.54 −0.84 1.07 | 0.05 |
| O18 | 2.89 | 0.16 2.71 1.00 | 0.09 |
| O7 | 2.94 | −0.77 −0.51 2.79 | 0.11 |
| O10 | 2.97 | −2.83 −0.87 −0.15 | 0.09 |
| O60 | 2.98 | −1.52 1.55 −2.04 | 0.08 |
| O26 | 3.15 | −0.97 −2.60 1.50 | 0.05 |
| P90 | 3.50 | 1.63 2.91 1.05 | 0.04 |
| P92 | 3.60 | −0.71 1.33 −3.26 | 0.03 |
| P83 | 3.62 | −1.55 −1.77 2.76 | 0.07 |
| O58 | 3.64 | 2.45 2.69 −0.17 | 0.03 |
| O39 | 3.69 | 2.15 1.97 2.25 | 0.01 |
| O20 | 3.69 | 0.76 1.55 −3.26 | 0.03 |

VASP's levels round the last filled one were these, in eV.

```
 k-point     1 :       0.2300    0.2700   -0.2500
  band No.  band energies     occupation
    379      -0.3808      2.00000
    380      -0.2526      2.00000
    381      -0.2282      2.00000
    382      -0.2137      2.00000
    383      -0.1270      2.00000
    384      -0.0488      2.00000
    385       5.2910      0.00000
    386       5.4966      0.00000
    387       5.5281      0.00000
    388       5.5787      0.00000
    389       5.6662      0.00000
    390       5.8043      0.00000
```

The mean potential at the atoms differs from the perfect cell's so that −0.007 eV is added to each, and the perfect cell's highest filled level, −0.106 eV, is taken away. The shares are from VASP's projections on the atoms.

| Band | Level (eV) | Filling | Atoms spanned | Largest shares |
|---|---|---|---|---|
| 384 | 0.05 | 1.00 | 7.5 | Tl120 31%, O35 9%, O45 8% |
| 385 | 5.39 | 0.00 | 23.5 | Tl114 10%, Tl115 8%, Tl119 8% |

E_defect − E_perfect = −1492.3397 − (−1484.4159) = −7.924 eV.

With the second sampling of k the same atoms gave this.

```
   1 F= -.14923232E+04 E0= -.14923232E+04  d E =-.666478E-20
```

There the difference is −1492.3232 − (−1484.3995) = −7.924 eV. The error bar is √(0.000² + 0.006²), which is rounded to 0.01 eV.

Against the pure elements, with E_F = 0, E_f = −7.924 + (−5.710) − (−13.638) = 0.00 ± 0.01 eV. It becomes 0.00 + (−3.78) − (−3.80) = 0.03 eV when O-rich and 0.00 + (−2.40) − (−2.42) = 0.03 eV when O-poor.

##### Its transition levels

Its lowest states cross where E_F = (0.00 − (−1.28))/2 = 0.64 eV, from +2 to 0.

#### The Rb-on-Tl antisite, on site Tl1

##### Charge +2, started with one Tl oxidised by two

VASP printed this energy after each step of the relaxation, in eV, and then these last iterations.

```
   1 F= -.14431035E+04 E0= -.14430934E+04  d E =-.202164E-01
   1 F= -.14462545E+04 E0= -.14462481E+04  d E =-.144625E+04
   2 F= -.14442582E+04 E0= -.14442505E+04  d E =-.144426E+04
   3 F= -.14467739E+04 E0= -.14467670E+04  d E =-.144677E+04
   4 F= -.14463066E+04 E0= -.14462988E+04  d E =-.144631E+04
   5 F= -.14469969E+04 E0= -.14469893E+04  d E =-.144700E+04
   6 F= -.14467114E+04 E0= -.14467034E+04  d E =-.144671E+04
   7 F= -.14471059E+04 E0= -.14470987E+04  d E =-.144711E+04
   8 F= -.14469683E+04 E0= -.14469601E+04  d E =-.144697E+04
   9 F= -.14471627E+04 E0= -.14471551E+04  d E =-.144716E+04
  10 F= -.14471157E+04 E0= -.14471070E+04  d E =-.144712E+04
  11 F= -.14472013E+04 E0= -.14471932E+04  d E =-.144720E+04
  12 F= -.14472403E+04 E0= -.14472314E+04  d E =-.144724E+04
  13 F= -.14472106E+04 E0= -.14472020E+04  d E =-.144721E+04
  14 F= -.14472872E+04 E0= -.14472785E+04  d E =-.144729E+04
  15 F= -.14473467E+04 E0= -.14473407E+04  d E =-.144735E+04
  16 F= -.14471233E+04 E0= -.14471233E+04  d E =-.144712E+04
  17 F= -.14473593E+04 E0= -.14473539E+04  d E =-.144736E+04
  18 F= -.14473029E+04 E0= -.14473008E+04  d E =-.144730E+04
  19 F= -.14474164E+04 E0= -.14474121E+04  d E =-.144742E+04
  20 F= -.14474394E+04 E0= -.14474355E+04  d E =-.144744E+04
  21 F= -.14474131E+04 E0= -.14474107E+04  d E =-.144741E+04
  22 F= -.14474971E+04 E0= -.14474953E+04  d E =-.144750E+04
  23 F= -.14475283E+04 E0= -.14475283E+04  d E =-.144753E+04
  24 F= -.14474239E+04 E0= -.14474239E+04  d E =-.144742E+04
  25 F= -.14475744E+04 E0= -.14475744E+04  d E =-.144757E+04
  26 F= -.14476255E+04 E0= -.14476255E+04  d E =-.144763E+04
  27 F= -.14475199E+04 E0= -.14475199E+04  d E =-.144752E+04
  28 F= -.14476883E+04 E0= -.14476883E+04  d E =-.144769E+04
  29 F= -.14477300E+04 E0= -.14477300E+04  d E =-.144773E+04
  30 F= -.14476609E+04 E0= -.14476609E+04  d E =-.144766E+04
  31 F= -.14477627E+04 E0= -.14477627E+04  d E =-.144776E+04
  32 F= -.14478171E+04 E0= -.14478171E+04  d E =-.144782E+04
  33 F= -.14478480E+04 E0= -.14478480E+04  d E =-.144785E+04
  34 F= -.14478540E+04 E0= -.14478540E+04  d E =-.144785E+04
  35 F= -.14478907E+04 E0= -.14478907E+04  d E =-.144789E+04
  36 F= -.14478002E+04 E0= -.14478002E+04  d E =-.144780E+04
  37 F= -.14479846E+04 E0= -.14479846E+04  d E =-.144798E+04
  38 F= -.14480139E+04 E0= -.14480139E+04  d E =-.144801E+04
  39 F= -.14479652E+04 E0= -.14479652E+04  d E =-.144797E+04
  40 F= -.14480616E+04 E0= -.14480616E+04  d E =-.144806E+04
  41 F= -.14480505E+04 E0= -.14480505E+04  d E =-.144805E+04
  42 F= -.14480579E+04 E0= -.14480579E+04  d E =-.144806E+04
  43 F= -.14480146E+04 E0= -.14480146E+04  d E =-.144801E+04
  44 F= -.14480860E+04 E0= -.14480860E+04  d E =-.144809E+04
  45 F= -.14480313E+04 E0= -.14480313E+04  d E =-.144803E+04
  46 F= -.14481036E+04 E0= -.14481036E+04  d E =-.144810E+04
  47 F= -.14480682E+04 E0= -.14480682E+04  d E =-.144807E+04
  48 F= -.14481104E+04 E0= -.14481104E+04  d E =-.144811E+04
  49 F= -.14480949E+04 E0= -.14480949E+04  d E =-.144809E+04
  50 F= -.14481102E+04 E0= -.14481102E+04  d E =-.144811E+04
  51 F= -.14480742E+04 E0= -.14480742E+04  d E =-.144807E+04
  52 F= -.14481113E+04 E0= -.14481113E+04  d E =-.144811E+04
  53 F= -.14481022E+04 E0= -.14481022E+04  d E =-.144810E+04
  54 F= -.14481059E+04 E0= -.14481059E+04  d E =-.144811E+04
  55 F= -.14480747E+04 E0= -.14480747E+04  d E =-.144807E+04
   1 F= -.14481058E+04 E0= -.14481058E+04  d E =-.189416E-21

       N       E                     dE             d eps       ncg     rms          rms(c)
...
DAV:   5    -0.144811404882E+04    0.89115E-02   -0.12567E-01   816   0.805E-01    0.656E-01
DAV:   6    -0.144810958006E+04    0.44688E-02   -0.34952E-02   816   0.455E-01    0.310E-01
DAV:   7    -0.144810690013E+04    0.26799E-02   -0.80864E-03   816   0.257E-01    0.145E-01
DAV:   8    -0.144810574096E+04    0.11592E-02   -0.50762E-03   912   0.280E-01    0.101E-01
DAV:   9    -0.144810583387E+04   -0.92914E-04   -0.38256E-03   792   0.132E-01    0.103E-01
DAV:  10    -0.144810575602E+04    0.77851E-04   -0.28114E-04   432   0.390E-02
   1 F= -.14481058E+04 E0= -.14481058E+04  d E =-.189416E-21

  free  energy   TOTEN  =     -1448.10575602 eV
  energy  without entropy=    -1448.10575602  energy(sigma->0) =    -1448.10575602
```

It has 2 holes more than the nominal charges would give. It started from the atoms of charge 0, with that cation's neighbours drawn in. In 57 steps F fell by 5.00 eV, E0 ended at −1448.1058 eV, and the largest force ended at 0.283 eV/Å. Its electrons are even in number, and this run had no unpaired spins. The relaxation and the second sampling of k took 106 min of wall time on 16 CPU cores.

Its atoms are O 1 to 72, P 73 to 96, K 97 to 104, Rb 105 to 113 and Tl 114 to 120. These are the relaxed atoms nearest to the defect, and any others that moved far.

| Atom | From the defect (Å) | Offset x, y, z (Å) | Moved (Å) |
|---|---|---|---|
| Rb105 (the defect's) | 0.00 | 0.00 0.00 0.00 | 0.15 |
| O11 | 2.82 | −1.40 1.66 −1.80 | 0.28 |
| O17 | 2.89 | 0.02 2.79 0.74 | 0.42 |
| O5 | 2.91 | 2.69 −0.81 0.75 | 0.24 |
| O8 | 2.92 | −0.71 −0.49 2.79 | 0.12 |
| O35 | 2.96 | 1.05 −1.93 −1.99 | 0.19 |
| O45 | 2.97 | −2.01 −2.18 −0.21 | 0.08 |
| O13 | 3.09 | −2.70 0.16 1.48 | 0.05 |
| P77 | 3.52 | 3.39 0.50 0.80 | 0.24 |
| P83 | 3.53 | 1.12 −1.05 −3.18 | 0.22 |
| O16 | 3.56 | 2.65 1.36 1.95 | 0.33 |
| O37 | 3.57 | −0.42 −3.27 1.36 | 0.07 |
| P76 | 3.57 | −2.18 −0.69 2.74 | 0.07 |
| O7 | 3.71 | 1.92 0.20 −3.16 | 0.23 |
| P81 | 4.20 | 0.79 4.05 0.80 | 0.38 |
| O25 | 4.55 | 2.33 3.75 1.11 | 0.45 |
| O2 | 4.57 | −0.59 1.70 −4.20 | 0.34 |
| P80 | 4.76 | 2.94 2.89 2.38 | 0.43 |
| P74 | 4.89 | −0.96 0.22 −4.79 | 0.32 |
| O19 | 4.92 | −0.69 3.87 −2.96 | 0.39 |
| O33 | 5.07 | 0.78 4.99 −0.40 | 0.49 |
| O24 | 5.24 | 2.16 3.11 3.62 | 0.46 |
| O6 | 5.41 | −2.43 0.01 −4.83 | 0.30 |
| O4 | 5.71 | 4.96 −2.15 1.82 | 0.47 |
| Tl116 | 6.53 | −0.47 6.17 −2.07 | 0.11 |

VASP's levels round the last filled one were these, in eV.

```
 k-point     1 :       0.2300    0.2700   -0.2500
  band No.  band energies     occupation
    375      -0.5547      2.00000
    376      -0.4424      2.00000
    377      -0.3863      2.00000
    378      -0.2932      2.00000
    379      -0.2576      2.00000
    380      -0.2186      2.00000
    381       1.2362      0.00000
    382       5.2053      0.00000
    383       5.3888      0.00000
    384       5.5153      0.00000
    385       5.5901      0.00000
    386       5.6306      0.00000
```

The mean potential at the atoms differs from the perfect cell's so that +0.162 eV is added to each, and the perfect cell's highest filled level, −0.106 eV, is taken away. The shares are from VASP's projections on the atoms.

| Band | Level (eV) | Filling | Atoms spanned | Largest shares |
|---|---|---|---|---|
| 380 | 0.05 | 1.00 | 8.7 | Tl120 28%, O66 9%, Tl119 9% |
| 381 | 1.50 | 0.00 | 3.6 | Tl116 50%, O9 8%, O31 8% |

An extra carrier sits on Tl116, 6.5 Å away, so this state is a polaron at a distance from the defect, and a nearer ion might bind it more strongly.

VASP's potentials at the atoms were these, in eV.

```
       1 -79.4466       2 -79.2192       3 -79.3066       4 -79.5372       5 -76.9354
       6 -77.0140       7 -76.9438       8 -76.9901       9 -78.3485      10 -77.0216
      11 -77.0800      12 -76.8748      13 -79.1257      14 -79.4577      15 -79.4986
      16 -79.2251      17 -77.2215      18 -76.9031      19 -77.8556      20 -77.1452
      21 -76.9128      22 -77.0838      23 -77.3789      24 -77.1450      25 -79.3631
      26 -79.2282      27 -79.1659      28 -79.4192      29 -77.4486      30 -78.3500
      31 -78.3186      32 -77.0878      33 -78.1956      34 -77.3896      35 -76.9822
      36 -77.1493      37 -79.1145      38 -79.2010      39 -79.0934      40 -79.0861
      41 -76.9761      42 -77.0051      43 -77.4445      44 -77.2344      45 -76.9077
      46 -77.1248      47 -76.9193      48 -77.2419      49 -79.2612      50 -79.1845
      51 -79.4955      52 -79.1536      53 -77.2060      54 -77.1365      55 -76.8764
      56 -77.0796      57 -76.9684      58 -77.0160      59 -77.0613      60 -77.0856
      61 -79.2049      62 -79.6447      63 -79.4395      64 -79.1367      65 -76.9800
      66 -77.1230      67 -77.1427      68 -76.9058      69 -77.0290      70 -77.0058
      71 -78.1602      72 -76.9666      73 -92.7775      74 -92.1346      75 -92.4528
      76 -92.0240      77 -92.0614      78 -92.2310      79 -92.7360      80 -92.2248
      81 -92.6589      82 -92.7498      83 -92.0737      84 -92.2363      85 -92.0383
      86 -92.1947      87 -92.0142      88 -92.3491      89 -92.0549      90 -92.0628
      91 -92.2070      92 -92.1531      93 -92.1549      94 -92.1984      95 -92.7242
      96 -92.0307      97 -14.0871      98 -14.1421      99 -13.9785     100 -14.2573
     101 -14.8426     102 -14.4490     103 -13.8239     104 -14.2970     105 -14.4816
     106 -14.5731     107 -14.5190     108 -14.6087     109 -14.7930     110 -14.6136
     111 -14.4551     112 -14.5826     113 -14.9560     114 -92.6945     115 -92.6976
     116 -94.7477     117 -92.8113     118 -92.7613     119 -92.5764     120 -92.5467
```

Tl116, 6.5 Å away, lies 2.1 V from the far atoms' median. So the alignment leaves out O9, Tl116, O30, O31 and O71.

The point-charge model gives +0.871 eV for the images. Beyond 6.27 Å the 51 remaining far atoms' potentials differ from the model's by +0.297 V, with a scatter of 0.224 V. So E_corr = 0.871 − (+2)(0.297) = +0.277 eV.

E_defect − E_perfect = −1448.1058 − (−1484.4159) = 36.310 eV.

With the second sampling of k the same atoms gave this.

```
   1 F= -.14480847E+04 E0= -.14480847E+04  d E =-.125316E-11
```

There the difference is −1448.0847 − (−1484.3995) = 36.315 eV. The error bar is √(0.005² + 0.449² + 0.011²), which is rounded to 0.45 eV.

Against the pure elements, with E_F = 0, E_f = 36.310 + (0.277) − (−13.638) + (−52.815) + (+2)(−0.576) = −3.74 ± 0.45 eV. It becomes −3.74 − (−3.80) + (−1.49) = −1.43 eV when O-rich and −3.74 − (−2.42) + (−0.11) = −1.43 eV when O-poor.

##### Charge 0

VASP printed this energy after each step of the relaxation, in eV, and then these last iterations.

```
   1 F= -.14474192E+04 E0= -.14474192E+04  d E =-.316070E-32
   1 F= -.14461037E+04 E0= -.14461037E+04  d E =-.144610E+04
   2 F= -.14474791E+04 E0= -.14474791E+04  d E =-.144748E+04
   3 F= -.14473997E+04 E0= -.14473997E+04  d E =-.144740E+04
   4 F= -.14475247E+04 E0= -.14475247E+04  d E =-.144752E+04
   5 F= -.14474763E+04 E0= -.14474763E+04  d E =-.144748E+04
   6 F= -.14475444E+04 E0= -.14475444E+04  d E =-.144754E+04
   7 F= -.14475084E+04 E0= -.14475084E+04  d E =-.144751E+04
   8 F= -.14475483E+04 E0= -.14475483E+04  d E =-.144755E+04
   9 F= -.14475289E+04 E0= -.14475289E+04  d E =-.144753E+04
  10 F= -.14475413E+04 E0= -.14475413E+04  d E =-.144754E+04
  11 F= -.14474976E+04 E0= -.14474976E+04  d E =-.144750E+04
  12 F= -.14475478E+04 E0= -.14475478E+04  d E =-.144755E+04
  13 F= -.14475336E+04 E0= -.14475336E+04  d E =-.144753E+04
   1 F= -.14475335E+04 E0= -.14475335E+04  d E =-.864586E-34

       N       E                     dE             d eps       ncg     rms          rms(c)
DAV:   1    -0.144753360488E+04   -0.14475E+04   -0.26300E-03   720   0.167E-01    0.805E-02
DAV:   2    -0.144753346400E+04    0.14088E-03   -0.10177E-03   672   0.778E-02    0.440E-02
DAV:   3    -0.144753345677E+04    0.72321E-05   -0.56398E-04   520   0.529E-02    0.241E-02
DAV:   4    -0.144753345572E+04    0.10538E-05   -0.80780E-05   408   0.242E-02
   1 F= -.14475335E+04 E0= -.14475335E+04  d E =-.864586E-34

  free  energy   TOTEN  =     -1447.53345572 eV
  energy  without entropy=    -1447.53345572  energy(sigma->0) =    -1447.53345572
```

At this charge every ion could keep its nominal one. It started from PET-MAD's structure, slightly shaken. In 15 steps F fell by 0.11 eV, E0 ended at −1447.5335 eV, and the largest force ended at 0.393 eV/Å. Its electrons are even in number, and this run had no unpaired spins. The relaxation and the second sampling of k took 39 min of wall time on 16 CPU cores.

Its atoms are O 1 to 72, P 73 to 96, K 97 to 104, Rb 105 to 113 and Tl 114 to 120. These are the relaxed atoms nearest to the defect, and any others that moved far.

| Atom | From the defect (Å) | Offset x, y, z (Å) | Moved (Å) |
|---|---|---|---|
| Rb105 (the defect's) | 0.00 | 0.00 0.00 0.00 | 0.04 |
| O11 | 2.84 | −1.36 1.57 −1.93 | 0.04 |
| O17 | 2.86 | 0.18 2.67 1.01 | 0.04 |
| O8 | 2.93 | −0.73 −0.46 2.80 | 0.08 |
| O5 | 2.93 | 2.66 −0.87 0.90 | 0.01 |
| O45 | 2.95 | −2.06 −2.11 −0.19 | 0.10 |
| O35 | 2.96 | 1.00 −1.98 −1.96 | 0.02 |
| O13 | 3.08 | −2.68 0.26 1.48 | 0.03 |
| P77 | 3.52 | 3.36 0.43 0.95 | 0.01 |
| O37 | 3.53 | −0.49 −3.20 1.40 | 0.03 |
| P83 | 3.54 | 1.07 −1.13 −3.18 | 0.02 |
| P76 | 3.58 | −2.21 −0.62 2.75 | 0.05 |
| O16 | 3.66 | 2.68 1.25 2.16 | 0.01 |
| O21 | 3.67 | 3.43 1.29 −0.26 | 0.02 |

VASP's levels round the last filled one were these, in eV.

```
 k-point     1 :       0.2300    0.2700   -0.2500
  band No.  band energies     occupation
    376      -0.4991      2.00000
    377      -0.4388      2.00000
    378      -0.3734      2.00000
    379      -0.3446      2.00000
    380      -0.2626      2.00000
    381      -0.2378      2.00000
    382       5.1959      0.00000
    383       5.3863      0.00000
    384       5.4528      0.00000
    385       5.5194      0.00000
    386       5.5889      0.00000
    387       5.6763      0.00000
```

The mean potential at the atoms differs from the perfect cell's so that +0.117 eV is added to each, and the perfect cell's highest filled level, −0.106 eV, is taken away. The shares are from VASP's projections on the atoms.

| Band | Level (eV) | Filling | Atoms spanned | Largest shares |
|---|---|---|---|---|
| 381 | −0.01 | 1.00 | 16.5 | Tl116 15%, Tl120 11%, Tl117 9% |
| 382 | 5.42 | 0.00 | 19.9 | Tl117 11%, Tl118 11%, Tl115 11% |

E_defect − E_perfect = −1447.5335 − (−1484.4159) = 36.882 eV.

With the second sampling of k the same atoms gave this.

```
   1 F= -.14475161E+04 E0= -.14475161E+04  d E =-.650625E-30
```

There the difference is −1447.5161 − (−1484.3995) = 36.883 eV. The error bar is √(0.001² + 0.021²), which is rounded to 0.02 eV.

Against the pure elements, with E_F = 0, E_f = 36.882 − (−13.638) + (−52.815) = −2.30 ± 0.02 eV. It becomes −2.30 − (−3.80) + (−1.49) = 0.02 eV when O-rich and −2.30 − (−2.42) + (−0.11) = 0.02 eV when O-poor.

##### Its transition levels

Its lowest states cross where E_F = (−2.30 − (−3.74))/2 = 0.72 eV, from +2 to 0.

#### The Rb-on-P antisite, on site P9

##### Charge 0

VASP printed this energy after each step of the relaxation, in eV, and then these last iterations.

```
   1 F= -.14778882E+04 E0= -.14778882E+04  d E =-.245398E-30  mag=     0.0016
   1 F= -.14776572E+04 E0= -.14776572E+04  d E =-.147766E+04  mag=     0.0000
   2 F= -.14788672E+04 E0= -.14788672E+04  d E =-.147887E+04  mag=    -0.0000
   3 F= -.14791332E+04 E0= -.14791332E+04  d E =-.147913E+04  mag=     0.0000
   4 F= -.14792568E+04 E0= -.14792568E+04  d E =-.147926E+04  mag=     0.0000
   5 F= -.14773950E+04 E0= -.14773950E+04  d E =-.147740E+04  mag=    -0.0000
   6 F= -.14798534E+04 E0= -.14798534E+04  d E =-.147985E+04  mag=     0.0000
   7 F= -.14788158E+04 E0= -.14788158E+04  d E =-.147882E+04  mag=     0.0000
   8 F= -.14800907E+04 E0= -.14800907E+04  d E =-.148009E+04  mag=     0.0000
   9 F= -.14801278E+04 E0= -.14801278E+04  d E =-.148013E+04  mag=     0.0000
  10 F= -.14801341E+04 E0= -.14801341E+04  d E =-.148013E+04  mag=     0.0000
  11 F= -.14799814E+04 E0= -.14799814E+04  d E =-.147998E+04  mag=     0.0000
  12 F= -.14802922E+04 E0= -.14802922E+04  d E =-.148029E+04  mag=    -0.0000
  13 F= -.14801780E+04 E0= -.14801780E+04  d E =-.148018E+04  mag=     0.0000
  14 F= -.14803475E+04 E0= -.14803475E+04  d E =-.148035E+04  mag=    -0.0000
  15 F= -.14803048E+04 E0= -.14803048E+04  d E =-.148030E+04  mag=    -0.0000
  16 F= -.14803759E+04 E0= -.14803759E+04  d E =-.148038E+04  mag=     0.0000
  17 F= -.14803283E+04 E0= -.14803283E+04  d E =-.148033E+04  mag=    -0.0000
  18 F= -.14803646E+04 E0= -.14803646E+04  d E =-.148036E+04  mag=     0.0000
  19 F= -.14803709E+04 E0= -.14803709E+04  d E =-.148037E+04  mag=     0.0000
  20 F= -.14803488E+04 E0= -.14803488E+04  d E =-.148035E+04  mag=    -0.0000
  21 F= -.14804047E+04 E0= -.14804047E+04  d E =-.148040E+04  mag=     0.0000
  22 F= -.14803498E+04 E0= -.14803498E+04  d E =-.148035E+04  mag=    -0.0000
  23 F= -.14804257E+04 E0= -.14804257E+04  d E =-.148043E+04  mag=     0.0000
  24 F= -.14804220E+04 E0= -.14804220E+04  d E =-.148042E+04  mag=    -0.0000
  25 F= -.14804219E+04 E0= -.14804219E+04  d E =-.148042E+04  mag=    -0.0000
  26 F= -.14804269E+04 E0= -.14804269E+04  d E =-.148043E+04  mag=    -0.0000
  27 F= -.14804316E+04 E0= -.14804316E+04  d E =-.148043E+04  mag=    -0.0000
  28 F= -.14804887E+04 E0= -.14804887E+04  d E =-.148049E+04  mag=     0.0000
  29 F= -.14804194E+04 E0= -.14804194E+04  d E =-.148042E+04  mag=    -0.0000
  30 F= -.14806163E+04 E0= -.14806163E+04  d E =-.148062E+04  mag=    -0.0000
  31 F= -.14807437E+04 E0= -.14807437E+04  d E =-.148074E+04  mag=    -0.0000
  32 F= -.14804299E+04 E0= -.14804299E+04  d E =-.148043E+04  mag=     0.0000
  33 F= -.14806652E+04 E0= -.14806652E+04  d E =-.148067E+04  mag=    -0.0000
  34 F= -.14808134E+04 E0= -.14808134E+04  d E =-.148081E+04  mag=     0.0000
  35 F= -.14808358E+04 E0= -.14808358E+04  d E =-.148084E+04  mag=    -0.0000
  36 F= -.14807727E+04 E0= -.14807727E+04  d E =-.148077E+04  mag=    -0.0000
  37 F= -.14808674E+04 E0= -.14808674E+04  d E =-.148087E+04  mag=     0.0000
  38 F= -.14807775E+04 E0= -.14807775E+04  d E =-.148078E+04  mag=     0.0000
  39 F= -.14808864E+04 E0= -.14808864E+04  d E =-.148089E+04  mag=    -0.0000
  40 F= -.14808476E+04 E0= -.14808476E+04  d E =-.148085E+04  mag=    -0.0000
  41 F= -.14808972E+04 E0= -.14808972E+04  d E =-.148090E+04  mag=     0.0000
  42 F= -.14808788E+04 E0= -.14808788E+04  d E =-.148088E+04  mag=     0.0000
  43 F= -.14808929E+04 E0= -.14808929E+04  d E =-.148089E+04  mag=    -0.0000
  44 F= -.14808359E+04 E0= -.14808359E+04  d E =-.148084E+04  mag=     0.0000
  45 F= -.14809013E+04 E0= -.14809013E+04  d E =-.148090E+04  mag=     0.0000
  46 F= -.14808797E+04 E0= -.14808797E+04  d E =-.148088E+04  mag=    -0.0000
  47 F= -.14809099E+04 E0= -.14809099E+04  d E =-.148091E+04  mag=     0.0000
  48 F= -.14808898E+04 E0= -.14808898E+04  d E =-.148089E+04  mag=    -0.0000
  49 F= -.14809080E+04 E0= -.14809080E+04  d E =-.148091E+04  mag=    -0.0000
  50 F= -.14809046E+04 E0= -.14809046E+04  d E =-.148090E+04  mag=    -0.0000
  51 F= -.14808980E+04 E0= -.14808980E+04  d E =-.148090E+04  mag=     0.0000
  52 F= -.14808965E+04 E0= -.14808965E+04  d E =-.148090E+04  mag=     0.0000
  53 F= -.14808882E+04 E0= -.14808882E+04  d E =-.148089E+04  mag=     0.0000
  54 F= -.14808834E+04 E0= -.14808834E+04  d E =-.148088E+04  mag=    -0.0000
   1 F= -.14808832E+04 E0= -.14808832E+04  d E =-.358174E-31  mag=    -0.0000
   1 F= -.14809098E+04 E0= -.14809098E+04  d E =-.550575E-33  mag=    -0.0000

       N       E                     dE             d eps       ncg     rms          rms(c)
...
DAV:   5    -0.148092424810E+04    0.64217E-02   -0.15321E-01  1680   0.831E-01    0.853E-01
DAV:   6    -0.148091722227E+04    0.70258E-02   -0.50423E-02  1648   0.469E-01    0.418E-01
DAV:   7    -0.148091259895E+04    0.46233E-02   -0.14929E-02  1680   0.326E-01    0.194E-01
DAV:   8    -0.148090958472E+04    0.30142E-02   -0.10726E-02  2208   0.440E-01    0.126E-01
DAV:   9    -0.148091001317E+04   -0.42845E-03   -0.70434E-03  1664   0.155E-01    0.154E-01
DAV:  10    -0.148090980627E+04    0.20689E-03   -0.44146E-04   912   0.554E-02
   1 F= -.14809098E+04 E0= -.14809098E+04  d E =-.550575E-33  mag=    -0.0000

  free  energy   TOTEN  =     -1480.90980627 eV
  energy  without entropy=    -1480.90980627  energy(sigma->0) =    -1480.90980627
```

It has 4 holes more than the nominal charges would give. It started from PET-MAD's structure, with the bonds round one or two ions bent to hold the extra charge, slightly shaken. In 57 steps F fell by 3.02 eV, E0 ended at −1480.9098 eV, and the largest force ended at 0.206 eV/Å. The cell's moment is 0.00 μB. The relaxation and the second sampling of k took 256 min of wall time on 16 CPU cores.

Its atoms are O 1 to 72, P 73 to 95, K 96 to 103, Rb 104 to 112 and Tl 113 to 120. These are the relaxed atoms nearest to the defect, and any others that moved far or hold much spin, with the moments that VASP found in their spheres.

| Atom | From the defect (Å) | Offset x, y, z (Å) | Moved (Å) | Moment (μB) |
|---|---|---|---|---|
| Rb108 (the defect's) | 0.00 | 0.00 0.00 0.00 | 0.98 | 0.00 |
| O33 | 2.62 | −1.40 1.30 −1.80 | 1.03 | 0.00 |
| O17 | 2.74 | −1.74 −2.10 −0.16 | 0.92 | 0.00 |
| O25 | 2.78 | 2.41 −0.42 1.34 | 1.98 | 0.00 |
| O28 | 2.83 | −1.96 0.98 1.79 | 0.56 | 0.00 |
| O32 | 2.89 | 0.19 2.36 1.66 | 0.26 | 0.00 |
| O16 | 3.01 | 0.88 −2.48 1.47 | 0.26 | 0.00 |
| O21 | 3.05 | 1.48 −2.47 −1.02 | 0.20 | 0.00 |
| Rb106 | 3.23 | −0.16 −1.02 −3.06 | 0.27 | 0.00 |
| P80 | 3.24 | 1.77 −1.35 2.35 | 0.84 | 0.00 |
| P83 | 3.28 | −1.31 2.35 1.88 | 0.14 | 0.00 |
| O24 | 3.32 | 0.67 −0.73 3.17 | 0.41 | 0.00 |
| K99 | 3.36 | 0.80 3.15 −0.89 | 0.25 | 0.00 |
| O59 | 3.37 | 1.88 0.99 −2.62 | 0.16 | 0.00 |
| Tl114 | 3.58 | −2.07 −1.64 2.41 | 0.62 | 0.00 |
| K98 | 3.92 | −3.79 −0.46 −0.89 | 0.44 | 0.00 |
| O65 | 4.37 | 3.57 2.50 −0.37 | 0.64 | 0.00 |
| Tl113 | 4.47 | −1.85 −3.99 −0.79 | 0.10 | 0.00 |
| O5 | 4.53 | 0.39 −4.51 0.09 | 0.46 | 0.00 |
| O56 | 4.70 | 2.79 −2.13 3.12 | 1.76 | 0.00 |
| O36 | 4.73 | −1.76 3.13 3.08 | 0.49 | 0.00 |
| O71 | 5.18 | −0.70 4.34 −2.74 | 0.43 | 0.00 |
| O9 | 5.41 | −3.23 4.14 −1.31 | 0.39 | 0.00 |
| Tl115 | 5.47 | −4.47 1.59 2.73 | 0.31 | 0.00 |
| O4 | 5.90 | −3.98 4.22 1.11 | 0.40 | 0.00 |

These pairs are much closer than any of their kind in the perfect crystal: Rb–Rb at 3.23 Å.

VASP's levels round the last filled one were these, in eV. The second spin's were the same.

```
 spin component 1
 k-point     1 :       0.2300    0.2700   -0.2500
  band No.  band energies     occupation
    380       0.0946      1.00000
    381       0.1948      1.00000
    382       0.3278      1.00000
    383       0.3683      1.00000
    384       0.4230      1.00000
    385       0.5251      1.00000
    386       2.5131      0.00000
    387       3.0045      0.00000
    388       5.2592      0.00000
    389       5.3479      0.00000
    390       5.5160      0.00000
    391       5.5712      0.00000
```

The mean potential at the atoms differs from the perfect cell's so that +0.065 eV is added to each, and the perfect cell's highest filled level, −0.106 eV, is taken away. The shares are from VASP's projections on the atoms.

| Band | Level (eV) | Filling | Atoms spanned | Largest shares |
|---|---|---|---|---|
| 380 | 0.27 | 1.00 | 2.2 | O17 67%, O56 5%, O28 4% |
| 381 | 0.37 | 1.00 | 4.3 | O28 30%, O36 29%, O32 22% |
| 382 | 0.50 | 1.00 | 4.8 | O33 41%, O17 14%, O56 8% |
| 383 | 0.54 | 1.00 | 6.5 | O56 27%, O24 17%, O25 14% |
| 384 | 0.59 | 1.00 | 4.2 | O17 37%, O33 29%, Tl114 14% |
| 385 | 0.70 | 1.00 | 1.4 | O33 85%, Tl116 4%, Rb106 3% |
| 386 | 2.68 | 0.00 | 3.7 | Tl113 42%, O17 27%, O45 8% |
| 387 | 3.18 | 0.00 | 3.7 | Tl116 42%, O33 28%, O31 10% |

E_defect − E_perfect = −1480.9098 − (−1484.4159) = 3.506 eV.

With the second sampling of k the same atoms gave this.

```
   1 F= -.14808873E+04 E0= -.14808873E+04  d E =-.392107E-13  mag=    -0.0000
```

There the difference is −1480.8873 − (−1484.3995) = 3.512 eV. The error bar is √(0.006² + 0.006²), which is rounded to 0.01 eV.

Against the pure elements, with E_F = 0, E_f = 3.506 − (−13.638) + (−8.894) = 8.25 ± 0.01 eV. It becomes 8.25 − (−3.80) + (−5.33) = 6.73 eV when O-rich and 8.25 − (−2.42) + (−0.04) = 10.63 eV when O-poor.

##### Charge −1

VASP printed this energy after each step of the relaxation, in eV, and then these last iterations.

```
   1 F= -.14378814E+04 E0= -.14378809E+04  d E =-.103910E-02  mag=     0.9999
   1 F= -.14580874E+04 E0= -.14580874E+04  d E =-.145809E+04  mag=     1.0000
   2 F= -.14655020E+04 E0= -.14655020E+04  d E =-.146550E+04  mag=     1.0000
   3 F= -.14706913E+04 E0= -.14706909E+04  d E =-.147069E+04  mag=    -0.7430
   4 F= -.14730202E+04 E0= -.14730198E+04  d E =-.147302E+04  mag=    -1.0030
   5 F= -.14742113E+04 E0= -.14742113E+04  d E =-.147421E+04  mag=     0.9663
   1 F= -.14750903E+04 E0= -.14750902E+04  d E =-.120230E-03  mag=     3.0000
   1 F= -.14756061E+04 E0= -.14756061E+04  d E =-.271053E-11  mag=     3.0000
   1 F= -.14756965E+04 E0= -.14756965E+04  d E =-.458743E-19  mag=     3.0036
   1 F= -.14760863E+04 E0= -.14760863E+04  d E =-.211071E-14  mag=     2.9997
   1 F= -.14753943E+04 E0= -.14753943E+04  d E =-.188775E-14  mag=     0.9993
   1 F= -.14764234E+04 E0= -.14764234E+04  d E =-.884138E-33  mag=     1.0022
   1 F= -.14767601E+04 E0= -.14767601E+04  d E =-.102110E-16  mag=     1.0027
   1 F= -.14768678E+04 E0= -.14768678E+04  d E =-.103268E-24  mag=     0.9993
   1 F= -.14765315E+04 E0= -.14765315E+04  d E =-.261803E-12  mag=     0.9985
   1 F= -.14771660E+04 E0= -.14771660E+04  d E =-.184593E-14  mag=     0.9993
   1 F= -.14772084E+04 E0= -.14772084E+04  d E =-.364215E-25  mag=     0.9959
   1 F= -.14770816E+04 E0= -.14770816E+04  d E =-.699467E-31  mag=     0.9993
   1 F= -.14774169E+04 E0= -.14774169E+04  d E =-.374027E-19  mag=     1.0000
   1 F= -.14770488E+04 E0= -.14770488E+04  d E =-.109017E-25  mag=     1.0000
   1 F= -.14775412E+04 E0= -.14775412E+04  d E =-.113334E-29  mag=     1.0000
   1 F= -.14773070E+04 E0= -.14773070E+04  d E =-.484349E-34  mag=     1.0004
   1 F= -.14776289E+04 E0= -.14776289E+04  d E =-.183015E-38  mag=     1.0000
   1 F= -.14776510E+04 E0= -.14776510E+04  d E =-.528832E-33  mag=     0.9998
   1 F= -.14775817E+04 E0= -.14775817E+04  d E =-.931194E-17  mag=     1.0000
   1 F= -.14777074E+04 E0= -.14777074E+04  d E =-.196921E-14  mag=     1.0000
   1 F= -.14776292E+04 E0= -.14776292E+04  d E =-.219255E-28  mag=     1.0000
   1 F= -.14777445E+04 E0= -.14777445E+04  d E =-.158465E-13  mag=     1.0000
   1 F= -.14777651E+04 E0= -.14777651E+04  d E =-.484929E-24  mag=     1.0000
   1 F= -.14777569E+04 E0= -.14777569E+04  d E =-.300446E-23  mag=     1.0000
   1 F= -.14777914E+04 E0= -.14777914E+04  d E =-.185511E-28  mag=     1.0000
   1 F= -.14777208E+04 E0= -.14777208E+04  d E =-.275994E-32  mag=     1.0000
   1 F= -.14778377E+04 E0= -.14778377E+04  d E =-.221936E-28  mag=     1.0000
   1 F= -.14778708E+04 E0= -.14778708E+04  d E =-.243709E-29  mag=     1.0000
   1 F= -.14778515E+04 E0= -.14778515E+04  d E =-.901613E-19  mag=     1.0000
   1 F= -.14779075E+04 E0= -.14779075E+04  d E =-.211895E-36  mag=     1.0000
   1 F= -.14778053E+04 E0= -.14778053E+04  d E =-.679694E-30  mag=     1.0000
   1 F= -.14779506E+04 E0= -.14779506E+04  d E =-.948726E-38  mag=     1.0000
   1 F= -.14779975E+04 E0= -.14779975E+04  d E =-.260757E-15  mag=     1.0000
   1 F= -.14780355E+04 E0= -.14780355E+04  d E =-.119612E-17  mag=     1.0000
   1 F= -.14780387E+04 E0= -.14780387E+04  d E =-.841908E-13  mag=     1.0000
   1 F= -.14780643E+04 E0= -.14780643E+04  d E =-.678301E-26  mag=     1.0004
   1 F= -.14779846E+04 E0= -.14779846E+04  d E =-.105192E-36  mag=     1.0000
   1 F= -.14781514E+04 E0= -.14781514E+04  d E =-.581407E-33  mag=     1.0000
   1 F= -.14780650E+04 E0= -.14780650E+04  d E =-.559543E-33  mag=     1.0000
   1 F= -.14781973E+04 E0= -.14781973E+04  d E =-.169828E-34  mag=     1.0000
   1 F= -.14782462E+04 E0= -.14782462E+04  d E =-.487714E-12  mag=     1.0000
   1 F= -.14782131E+04 E0= -.14782131E+04  d E =-.324486E-11  mag=     1.0000
   1 F= -.14782794E+04 E0= -.14782794E+04  d E =-.209233E-11  mag=     1.0000
   1 F= -.14782862E+04 E0= -.14782862E+04  d E =-.819583E-36  mag=     1.0000
   1 F= -.14782732E+04 E0= -.14782732E+04  d E =-.144695E-29  mag=     1.0000
   1 F= -.14783083E+04 E0= -.14783083E+04  d E =-.829769E-29  mag=     1.0000
   1 F= -.14782561E+04 E0= -.14782561E+04  d E =-.199361E-17  mag=     1.0000
   1 F= -.14783357E+04 E0= -.14783357E+04  d E =-.124100E-23  mag=     1.0000
   1 F= -.14783596E+04 E0= -.14783596E+04  d E =-.501201E-13  mag=     1.0000
   1 F= -.14783463E+04 E0= -.14783463E+04  d E =-.490678E-13  mag=     1.0000
   1 F= -.14783767E+04 E0= -.14783767E+04  d E =-.111566E-33  mag=     1.0000
   1 F= -.14783115E+04 E0= -.14783115E+04  d E =-.145632E-32  mag=     1.0000
   1 F= -.14783939E+04 E0= -.14783939E+04  d E =-.337741E-32  mag=     1.0000
   1 F= -.14784119E+04 E0= -.14784119E+04  d E =-.433688E-31  mag=     1.0000

       N       E                     dE             d eps       ncg     rms          rms(c)
...
DAV:   4    -0.147842023721E+04   -0.29795E-02   -0.54299E-01  1648   0.140E+00    0.969E-01
DAV:   5    -0.147841591433E+04    0.43229E-02   -0.55065E-02  1680   0.504E-01    0.578E-01
DAV:   6    -0.147841407706E+04    0.18373E-02   -0.15021E-02  1664   0.258E-01    0.285E-01
DAV:   7    -0.147841260532E+04    0.14717E-02   -0.46154E-03  1608   0.212E-01    0.115E-01
DAV:   8    -0.147841178804E+04    0.81728E-03   -0.39995E-03  1824   0.267E-01    0.812E-02
DAV:   9    -0.147841193687E+04   -0.14883E-03   -0.21915E-03  1616   0.833E-02
   1 F= -.14784119E+04 E0= -.14784119E+04  d E =-.433688E-31  mag=     1.0000

  free  energy   TOTEN  =     -1478.41193687 eV
  energy  without entropy=    -1478.41193687  energy(sigma->0) =    -1478.41193687
```

It has 3 holes more than the nominal charges would give. It started from the perfect crystal's positions, with the bonds round one or two ions bent to hold the extra charge, slightly shaken. In 60 steps F fell by 40.53 eV, E0 ended at −1478.4119 eV, and the largest force ended at 0.304 eV/Å. The cell's moment is 1.00 μB. The relaxation and the second sampling of k took 317 min of wall time on 16 CPU cores.

Its atoms are O 1 to 72, P 73 to 95, K 96 to 103, Rb 104 to 112 and Tl 113 to 120. These are the relaxed atoms nearest to the defect, and any others that moved far or hold much spin, with the moments that VASP found in their spheres.

| Atom | From the defect (Å) | Offset x, y, z (Å) | Moved (Å) | Moment (μB) |
|---|---|---|---|---|
| Rb108 (the defect's) | 0.00 | 0.00 0.00 0.00 | 1.29 | 0.01 |
| O33 | 2.58 | 0.36 2.23 −1.24 | 1.07 | 0.51 |
| O17 | 2.64 | −1.19 −1.40 1.90 | 1.53 | 0.00 |
| O25 | 2.67 | 2.04 0.83 1.50 | 0.45 | 0.00 |
| O21 | 2.97 | 2.45 −1.61 −0.45 | 0.26 | 0.00 |
| O28 | 3.03 | −0.97 1.70 2.31 | 0.55 | 0.00 |
| O11 | 3.03 | −2.02 −1.23 −1.90 | 0.33 | 0.00 |
| Rb106 | 3.18 | 1.41 −0.07 −2.85 | 0.65 | 0.00 |
| O16 | 3.21 | 1.86 −1.64 2.03 | 0.15 | 0.00 |
| K98 | 3.33 | −3.28 0.58 0.14 | 0.33 | 0.00 |
| Tl113 | 3.42 | −1.03 −3.23 0.39 | 0.63 | 0.00 |
| P80 | 3.45 | 2.21 −0.13 2.64 | 0.20 | 0.00 |
| P77 | 3.53 | 2.43 −2.44 0.79 | 0.21 | 0.00 |
| O19 | 3.69 | −1.32 0.78 −3.36 | 0.17 | 0.00 |
| Tl114 | 3.71 | −1.12 −0.26 3.52 | 0.64 | 0.00 |
| P83 | 4.14 | −0.46 3.08 2.73 | 0.47 | 0.00 |
| K99 | 4.15 | 1.89 3.69 0.23 | 0.48 | 0.00 |
| Tl116 | 4.24 | −0.99 3.37 −2.37 | 0.26 | 0.19 |
| O32 | 4.47 | 1.02 3.23 2.91 | 0.60 | 0.00 |
| O59 | 4.58 | 3.45 1.82 −2.41 | 0.55 | 0.00 |
| O56 | 4.83 | 3.63 −0.21 3.17 | 0.66 | 0.00 |
| O13 | 4.98 | −3.64 −3.01 1.58 | 0.36 | 0.00 |
| O8 | 5.25 | −1.76 −3.97 2.94 | 0.67 | 0.00 |
| O15 | 5.31 | 1.88 2.92 −4.02 | 0.44 | 0.00 |
| O65 | 5.38 | 4.46 2.83 0.99 | 0.30 | 0.00 |

These pairs are much closer than any of their kind in the perfect crystal: Rb–Rb at 3.18 Å and K–Rb at 3.33 Å.

VASP's levels round the last filled one were these, in eV.

```
 spin component 1
 k-point     1 :       0.2300    0.2700   -0.2500
  band No.  band energies     occupation
    381       0.2079      1.00000
    382       0.3023      1.00000
    383       0.3676      1.00000
    384       0.5161      1.00000
    385       0.6578      1.00000
    386       0.8280      1.00000
    387       2.5631      0.00000
    388       5.2504      0.00000
    389       5.4583      0.00000
    390       5.5967      0.00000
    391       5.6789      0.00000
    392       5.7077      0.00000
 spin component 2
 k-point     1 :       0.2300    0.2700   -0.2500
  band No.  band energies     occupation
    380       0.0672      1.00000
    381       0.2087      1.00000
    382       0.3044      1.00000
    383       0.4271      1.00000
    384       0.9221      1.00000
    385       1.0160      1.00000
    386       2.5400      0.00000
    387       2.7354      0.00000
    388       5.2567      0.00000
    389       5.4676      0.00000
    390       5.6073      0.00000
    391       5.6839      0.00000
```

The mean potential at the atoms differs from the perfect cell's so that +0.035 eV is added to each, and the perfect cell's highest filled level, −0.106 eV, is taken away. The shares are from VASP's projections on the atoms.

| Spin | Band | Level (eV) | Filling | Atoms spanned | Largest shares |
|---|---|---|---|---|---|
| up | 381 | 0.35 | 1.00 | 6.2 | O36 26%, O32 26%, O17 9% |
| up | 382 | 0.44 | 1.00 | 2.3 | O17 65%, Tl113 5%, O32 4% |
| up | 383 | 0.51 | 1.00 | 3.3 | O17 50%, O33 21%, Rb108 5% |
| up | 384 | 0.66 | 1.00 | 1.3 | O33 88%, Tl116 3% |
| up | 385 | 0.80 | 1.00 | 2.3 | O33 63%, O17 18%, Rb108 6% |
| up | 386 | 0.97 | 1.00 | 3.9 | Tl116 40%, O33 30%, O31 7% |
| up | 387 | 2.70 | 0.00 | 3.9 | Tl114 42%, O17 26%, O58 8% |
| down | 380 | 0.21 | 1.00 | 4.8 | O25 33%, O56 27%, O24 12% |
| down | 381 | 0.35 | 1.00 | 6.3 | O36 26%, O32 26%, O17 8% |
| down | 382 | 0.44 | 1.00 | 2.3 | O17 65%, Tl113 5%, O32 4% |
| down | 383 | 0.57 | 1.00 | 2.1 | O17 68%, Rb108 5%, O33 4% |
| down | 384 | 1.06 | 1.00 | 1.3 | O33 87%, Tl116 3%, K99 3% |
| down | 385 | 1.16 | 1.00 | 1.6 | O33 79%, Rb108 6%, O17 4% |
| down | 386 | 2.68 | 0.00 | 4.9 | Tl114 37%, O17 23%, O58 8% |
| down | 387 | 2.88 | 0.00 | 3.4 | O33 46%, Tl116 28%, Tl114 5% |

VASP's potentials at the atoms were these, in eV.

```
       1 -78.7157       2 -79.3041       3 -79.2668       4 -79.1142       5 -77.0457
       6 -77.1026       7 -77.1185       8 -76.9808       9 -77.1711      10 -77.1719
      11 -77.1579      12 -77.1122      13 -79.2539      14 -79.2552      15 -79.3857
      16 -78.7323      17 -76.0409      18 -77.5538      19 -77.0512      20 -77.1688
      21 -76.9960      22 -77.0744      23 -77.0655      24 -76.9914      25 -76.1739
      26 -79.2823      27 -79.2982      28 -76.9452      29 -77.0438      30 -77.2631
      31 -77.1089      32 -76.3044      33 -75.2234      34 -77.2032      35 -77.1148
      36 -76.4766      37 -79.3640      38 -79.3098      39 -79.5572      40 -79.2403
      41 -77.1523      42 -77.1642      43 -77.0898      44 -77.2857      45 -77.2279
      46 -77.1391      47 -77.2203      48 -77.0688      49 -79.1987      50 -79.4618
      51 -79.2383      52 -79.2835      53 -77.2209      54 -77.1075      55 -77.1863
      56 -76.5821      57 -77.1508      58 -78.4291      59 -77.1290      60 -77.1621
      61 -79.3647      62 -79.3660      63 -79.3041      64 -79.3274      65 -77.2128
      66 -77.1421      67 -77.2379      68 -77.1614      69 -77.1351      70 -77.0165
      71 -77.1161      72 -77.1207      73 -92.1042      74 -92.2505      75 -92.2276
      76 -92.1613      77 -92.0734      78 -92.2119      79 -92.2038      80 -91.2458
      81 -92.3538      82 -92.2348      83 -91.2207      84 -92.3012      85 -92.2579
      86 -92.3263      87 -92.2348      88 -92.2639      89 -92.9071      90 -92.3665
      91 -92.2792      92 -92.2880      93 -92.1931      94 -92.2490      95 -92.2629
      96 -14.5868      97 -14.4730      98 -14.6853      99 -13.8588     100 -14.3448
     101 -14.3891     102 -14.2520     103 -14.1998     104 -14.5759     105 -14.7831
     106 -14.9541     107 -14.7627     108 -14.3966     109 -14.7785     110 -14.6736
     111 -14.7872     112 -14.5382     113 -92.7989     114 -93.5364     115 -92.7259
     116 -92.4665     117 -92.7931     118 -92.7768     119 -92.6740     120 -92.7119
```

The point-charge model gives +0.218 eV for the images. Beyond 6.27 Å the 52 far atoms' potentials differ from the model's by +0.085 V, with a scatter of 0.122 V. So E_corr = 0.218 − (−1)(0.085) = +0.303 eV.

E_defect − E_perfect = −1478.4119 − (−1484.4159) = 6.004 eV.

With the second sampling of k the same atoms gave this.

```
   1 F= -.14783922E+04 E0= -.14783922E+04  d E =-.805277E-12  mag=     1.0000
```

There the difference is −1478.3922 − (−1484.3995) = 6.007 eV. The error bar is √(0.003² + 0.122² + 0.035²), which is rounded to 0.13 eV.

Against the pure elements, with E_F = 0, E_f = 6.004 + (0.303) − (−13.638) + (−8.894) + (−1)(−0.576) = 11.63 ± 0.13 eV. It becomes 11.63 − (−3.80) + (−5.33) = 10.11 eV when O-rich and 11.63 − (−2.42) + (−0.04) = 14.01 eV when O-poor.

##### Charge −2

VASP printed this energy after each step of the relaxation, in eV, and then these last iterations.

```
   1 F= -.14327894E+04 E0= -.14327894E+04  d E =-.296175E-07  mag=     2.0000
   1 F= -.14561042E+04 E0= -.14561042E+04  d E =-.145610E+04  mag=     2.0000
   2 F= -.14643208E+04 E0= -.14643208E+04  d E =-.146432E+04  mag=     0.0000
   3 F= -.14694057E+04 E0= -.14694057E+04  d E =-.146941E+04  mag=     0.0000
   4 F= -.14717207E+04 E0= -.14717207E+04  d E =-.147172E+04  mag=    -0.0000
   5 F= -.14732042E+04 E0= -.14732042E+04  d E =-.147320E+04  mag=    -0.0000
   6 F= -.14746196E+04 E0= -.14746196E+04  d E =-.147462E+04  mag=     0.0000
   7 F= -.14752134E+04 E0= -.14752134E+04  d E =-.147521E+04  mag=    -0.0000
   8 F= -.14754320E+04 E0= -.14754320E+04  d E =-.147543E+04  mag=     0.0000
   9 F= -.14754054E+04 E0= -.14754054E+04  d E =-.147541E+04  mag=     0.0000
  10 F= -.14757349E+04 E0= -.14757349E+04  d E =-.147573E+04  mag=     0.0000
  11 F= -.14757464E+04 E0= -.14757464E+04  d E =-.147575E+04  mag=     0.0000
  12 F= -.14757203E+04 E0= -.14757203E+04  d E =-.147572E+04  mag=     0.0000
  13 F= -.14760519E+04 E0= -.14760519E+04  d E =-.147605E+04  mag=    -0.0000
  14 F= -.14762405E+04 E0= -.14762405E+04  d E =-.147624E+04  mag=     0.0000
  15 F= -.14756922E+04 E0= -.14756922E+04  d E =-.147569E+04  mag=     0.0000
  16 F= -.14763395E+04 E0= -.14763395E+04  d E =-.147634E+04  mag=     0.0000
  17 F= -.14761813E+04 E0= -.14761813E+04  d E =-.147618E+04  mag=    -0.0000
  18 F= -.14764012E+04 E0= -.14764012E+04  d E =-.147640E+04  mag=     0.0000
  19 F= -.14764274E+04 E0= -.14764274E+04  d E =-.147643E+04  mag=    -0.0000
  20 F= -.14764004E+04 E0= -.14764004E+04  d E =-.147640E+04  mag=    -0.0000
  21 F= -.14764819E+04 E0= -.14764819E+04  d E =-.147648E+04  mag=    -0.0000
  22 F= -.14763778E+04 E0= -.14763778E+04  d E =-.147638E+04  mag=    -0.0000
  23 F= -.14765106E+04 E0= -.14765106E+04  d E =-.147651E+04  mag=    -0.0000
  24 F= -.14765292E+04 E0= -.14765292E+04  d E =-.147653E+04  mag=     0.0000
  25 F= -.14765077E+04 E0= -.14765077E+04  d E =-.147651E+04  mag=     0.0000
  26 F= -.14765479E+04 E0= -.14765479E+04  d E =-.147655E+04  mag=     0.0000
  27 F= -.14765457E+04 E0= -.14765457E+04  d E =-.147655E+04  mag=     0.0000
  28 F= -.14765560E+04 E0= -.14765560E+04  d E =-.147656E+04  mag=     0.0000
  29 F= -.14765411E+04 E0= -.14765411E+04  d E =-.147654E+04  mag=     0.0000
  30 F= -.14765624E+04 E0= -.14765624E+04  d E =-.147656E+04  mag=     0.0000
  31 F= -.14765397E+04 E0= -.14765397E+04  d E =-.147654E+04  mag=    -0.0000
  32 F= -.14766109E+04 E0= -.14766109E+04  d E =-.147661E+04  mag=    -0.0000
  33 F= -.14766542E+04 E0= -.14766542E+04  d E =-.147665E+04  mag=    -0.0000
  34 F= -.14766301E+04 E0= -.14766301E+04  d E =-.147663E+04  mag=    -0.0000
  35 F= -.14766739E+04 E0= -.14766739E+04  d E =-.147667E+04  mag=    -0.0000
  36 F= -.14766952E+04 E0= -.14766952E+04  d E =-.147670E+04  mag=    -0.0000
  37 F= -.14766953E+04 E0= -.14766953E+04  d E =-.147670E+04  mag=     0.0000
  38 F= -.14767216E+04 E0= -.14767216E+04  d E =-.147672E+04  mag=     0.0000
  39 F= -.14766837E+04 E0= -.14766837E+04  d E =-.147668E+04  mag=     0.0000
  40 F= -.14767498E+04 E0= -.14767498E+04  d E =-.147675E+04  mag=     0.0000
  41 F= -.14767791E+04 E0= -.14767791E+04  d E =-.147678E+04  mag=     0.0000
  42 F= -.14767639E+04 E0= -.14767639E+04  d E =-.147676E+04  mag=    -0.0000
  43 F= -.14767839E+04 E0= -.14767839E+04  d E =-.147678E+04  mag=    -0.0000
  44 F= -.14767337E+04 E0= -.14767337E+04  d E =-.147673E+04  mag=    -0.0000
  45 F= -.14768165E+04 E0= -.14768165E+04  d E =-.147682E+04  mag=    -0.0000
  46 F= -.14767702E+04 E0= -.14767702E+04  d E =-.147677E+04  mag=     0.0000
  47 F= -.14768324E+04 E0= -.14768324E+04  d E =-.147683E+04  mag=    -0.0000
  48 F= -.14768384E+04 E0= -.14768384E+04  d E =-.147684E+04  mag=     0.0000
  49 F= -.14768271E+04 E0= -.14768271E+04  d E =-.147683E+04  mag=     0.0000
  50 F= -.14768391E+04 E0= -.14768391E+04  d E =-.147684E+04  mag=    -0.0000
  51 F= -.14767947E+04 E0= -.14767947E+04  d E =-.147679E+04  mag=     0.0000
  52 F= -.14768566E+04 E0= -.14768566E+04  d E =-.147686E+04  mag=     0.0000
  53 F= -.14768493E+04 E0= -.14768493E+04  d E =-.147685E+04  mag=     0.0000
  54 F= -.14768561E+04 E0= -.14768561E+04  d E =-.147686E+04  mag=     0.0000
  55 F= -.14768308E+04 E0= -.14768308E+04  d E =-.147683E+04  mag=     0.0000
  56 F= -.14768651E+04 E0= -.14768651E+04  d E =-.147687E+04  mag=     0.0000
  57 F= -.14768397E+04 E0= -.14768397E+04  d E =-.147684E+04  mag=     0.0000
  58 F= -.14768605E+04 E0= -.14768605E+04  d E =-.147686E+04  mag=     0.0000
  59 F= -.14768615E+04 E0= -.14768615E+04  d E =-.147686E+04  mag=     0.0000
   1 F= -.14768619E+04 E0= -.14768619E+04  d E =-.138042E-27  mag=     0.0000

       N       E                     dE             d eps       ncg     rms          rms(c)
DAV:   1    -0.147686188662E+04   -0.14769E+04   -0.10512E-05   848   0.377E-03    0.533E-03
DAV:   2    -0.147686188660E+04    0.17477E-07   -0.14654E-06   848   0.177E-03    0.554E-03
DAV:   3    -0.147686188663E+04   -0.34182E-07   -0.36929E-07   824   0.785E-04
   1 F= -.14768619E+04 E0= -.14768619E+04  d E =-.138042E-27  mag=     0.0000

  free  energy   TOTEN  =     -1476.86188663 eV
  energy  without entropy=    -1476.86188663  energy(sigma->0) =    -1476.86188663
```

It has 2 holes more than the nominal charges would give. It started from the perfect crystal's positions, with the bonds round one or two ions bent to hold the extra charge, slightly shaken. In 61 steps F fell by 44.07 eV, E0 ended at −1476.8619 eV, and the largest force ended at 0.422 eV/Å. The relaxation hadn't ended, with about 0.17 eV still to gain, so the energy is an upper bound. The cell's moment is 0.00 μB. The relaxation and the second sampling of k took 306 min of wall time on 16 CPU cores.

Its atoms are O 1 to 72, P 73 to 95, K 96 to 103, Rb 104 to 112 and Tl 113 to 120. These are the relaxed atoms nearest to the defect, and any others that moved far or hold much spin, with the moments that VASP found in their spheres.

| Atom | From the defect (Å) | Offset x, y, z (Å) | Moved (Å) | Moment (μB) |
|---|---|---|---|---|
| Rb108 (the defect's) | 0.00 | 0.00 0.00 0.00 | 1.19 | 0.06 |
| O33 | 2.48 | 1.40 1.22 −1.64 | 1.55 | 0.74 |
| O17 | 2.63 | −0.78 −2.22 1.17 | 1.06 | −0.43 |
| O28 | 2.72 | −0.24 0.66 2.63 | 0.67 | −0.01 |
| O25 | 2.76 | 2.46 −0.59 1.09 | 0.29 | 0.00 |
| O29 | 3.09 | −2.30 1.96 0.63 | 0.24 | 0.00 |
| K98 | 3.09 | −2.97 −0.85 0.05 | 0.54 | 0.00 |
| O1 | 3.10 | −0.01 2.81 1.30 | 0.16 | 0.00 |
| O19 | 3.24 | −0.79 −0.44 −3.11 | 0.23 | 0.00 |
| P83 | 3.43 | 0.42 2.02 2.73 | 0.28 | 0.00 |
| Rb106 | 3.46 | 1.96 −1.45 −2.45 | 0.22 | −0.01 |
| O11 | 3.57 | −1.66 −2.53 −1.89 | 0.26 | 0.00 |
| Tl116 | 3.59 | −0.38 2.41 −2.63 | 0.51 | 0.00 |
| P73 | 3.59 | −1.46 3.19 0.78 | 0.16 | 0.00 |
| Tl114 | 3.79 | −0.46 −1.86 3.27 | 0.44 | −0.21 |
| O32 | 3.88 | 1.92 2.08 2.66 | 0.31 | 0.00 |
| O20 | 4.60 | −3.42 −1.33 2.77 | 0.36 | 0.00 |
| O36 | 4.78 | −0.18 2.84 3.85 | 0.46 | 0.00 |
| O15 | 5.01 | 2.41 1.90 −3.97 | 0.32 | 0.01 |
| O71 | 5.21 | 1.79 4.35 −2.23 | 0.42 | 0.00 |
| O13 | 5.33 | −3.09 −4.09 1.47 | 0.31 | 0.00 |
| O57 | 5.47 | −4.52 −3.06 −0.26 | 0.34 | 0.00 |
| O8 | 5.64 | −1.06 −4.83 2.72 | 0.31 | −0.01 |
| O30 | 5.89 | 0.42 2.66 −5.24 | 0.42 | 0.00 |

These pairs are much closer than any of their kind in the perfect crystal: K–Rb at 3.09 Å and Rb–Rb at 3.46 Å.

VASP's levels round the last filled one were these, in eV.

```
 spin component 1
 k-point     1 :       0.2300    0.2700   -0.2500
  band No.  band energies     occupation
    381       0.0633      1.00000
    382       0.1839      1.00000
    383       0.3061      1.00000
    384       0.6097      1.00000
    385       0.8302      1.00000
    386       0.9436      1.00000
    387       2.3192      0.00000
    388       5.2565      0.00000
    389       5.4483      0.00000
    390       5.5308      0.00000
    391       5.6273      0.00000
    392       5.7079      0.00000
 spin component 2
 k-point     1 :       0.2300    0.2700   -0.2500
  band No.  band energies     occupation
    381       0.2163      1.00000
    382       0.2796      1.00000
    383       0.5907      1.00000
    384       0.6627      1.00000
    385       0.9312      1.00000
    386       1.2543      1.00000
    387       2.9327      0.00000
    388       5.2572      0.00000
    389       5.4450      0.00000
    390       5.5467      0.00000
    391       5.6160      0.00000
    392       5.7089      0.00000
```

The mean potential at the atoms differs from the perfect cell's so that +0.016 eV is added to each, and the perfect cell's highest filled level, −0.106 eV, is taken away. The shares are from VASP's projections on the atoms.

| Spin | Band | Level (eV) | Filling | Atoms spanned | Largest shares |
|---|---|---|---|---|---|
| up | 381 | 0.19 | 1.00 | 1.5 | O33 81%, K99 5% |
| up | 382 | 0.31 | 1.00 | 4.5 | O36 29%, O32 28%, O28 23% |
| up | 383 | 0.43 | 1.00 | 4 | O25 34%, O56 29%, O24 22% |
| up | 384 | 0.73 | 1.00 | 1.5 | O17 82%, Tl114 3%, Rb108 3% |
| up | 385 | 0.95 | 1.00 | 4.6 | O33 37%, Tl116 23%, O17 14% |
| up | 386 | 1.07 | 1.00 | 3.8 | O17 46%, Tl113 15%, O33 13% |
| up | 387 | 2.44 | 0.00 | 3.1 | O17 45%, Tl114 34%, Tl113 7% |
| down | 381 | 0.34 | 1.00 | 5.3 | O17 28%, O25 24%, O56 19% |
| down | 382 | 0.40 | 1.00 | 2.8 | O17 57%, O25 14%, O56 9% |
| down | 383 | 0.71 | 1.00 | 3.5 | O17 50%, Tl113 16%, Tl114 8% |
| down | 384 | 0.79 | 1.00 | 1.4 | O33 84%, K99 6%, Rb106 3% |
| down | 385 | 1.05 | 1.00 | 5 | Tl114 32%, O17 27%, Tl113 11% |
| down | 386 | 1.38 | 1.00 | 2.5 | O33 59%, Tl116 24%, O31 4% |
| down | 387 | 3.06 | 0.00 | 1.8 | O33 74%, Rb108 14%, Tl116 4% |

VASP's potentials at the atoms were these, in eV.

```
       1 -78.7495       2 -79.4230       3 -79.3542       4 -79.1594       5 -76.9263
       6 -77.1263       7 -77.2018       8 -77.0916       9 -77.1859      10 -77.1526
      11 -77.3344      12 -77.2281      13 -79.3556      14 -79.3874      15 -79.3455
      16 -78.5830      17 -75.6600      18 -77.2738      19 -77.1917      20 -77.2213
      21 -76.7766      22 -77.1566      23 -77.1684      24 -76.5359      25 -75.9933
      26 -79.2113      27 -79.2976      28 -76.5508      29 -77.1412      30 -77.2988
      31 -77.0708      32 -76.4255      33 -75.5983      34 -77.1079      35 -77.0322
      36 -76.3254      37 -79.3409      38 -79.3640      39 -79.4320      40 -79.3010
      41 -77.2509      42 -77.2081      43 -77.1265      44 -77.1830      45 -77.2637
      46 -77.1328      47 -77.2420      48 -77.1182      49 -79.0889      50 -79.2834
      51 -79.3023      52 -79.4182      53 -77.3317      54 -77.1914      55 -77.1811
      56 -76.4712      57 -77.3208      58 -77.2546      59 -77.0613      60 -77.2670
      61 -79.4849      62 -79.3981      63 -79.3361      64 -79.4007      65 -77.3023
      66 -77.1107      67 -77.1968      68 -77.0983      69 -77.2944      70 -77.1319
      71 -77.1889      72 -77.0701      73 -92.1746      74 -92.2827      75 -92.3789
      76 -92.2943      77 -91.8971      78 -92.3157      79 -92.2629      80 -91.0074
      81 -92.3404      82 -92.2401      83 -91.1361      84 -92.3661      85 -92.3073
      86 -92.3373      87 -92.2118      88 -92.4091      89 -92.3707      90 -92.2804
      91 -92.3666      92 -92.4089      93 -92.2377      94 -92.3007      95 -92.2363
      96 -14.6889      97 -14.5109      98 -14.6691      99 -13.9390     100 -14.5102
     101 -14.3359     102 -14.2042     103 -14.1788     104 -14.7308     105 -14.8248
     106 -14.7670     107 -14.9039     108 -14.4876     109 -14.6335     110 -14.6765
     111 -14.9155     112 -14.4489     113 -92.5007     114 -92.4542     115 -92.6669
     116 -92.3459     117 -92.8163     118 -92.7870     119 -92.6928     120 -92.7482
```

The point-charge model gives +0.871 eV for the images. Beyond 6.27 Å the 56 far atoms' potentials differ from the model's by +0.032 V, with a scatter of 0.102 V. So E_corr = 0.871 − (−2)(0.032) = +0.936 eV.

E_defect − E_perfect = −1476.8619 − (−1484.4159) = 7.554 eV.

With the second sampling of k the same atoms gave this.

```
   1 F= -.14768447E+04 E0= -.14768447E+04  d E =-.150455E-29  mag=     0.0000
```

There the difference is −1476.8447 − (−1484.3995) = 7.555 eV. The error bar is √(0.001² + 0.204² + 0.169²), which is rounded to 0.27 eV.

Against the pure elements, with E_F = 0, E_f = 7.554 + (0.936) − (−13.638) + (−8.894) + (−2)(−0.576) = 14.38 ± 0.27 eV. It becomes 14.38 − (−3.80) + (−5.33) = 12.86 eV when O-rich and 14.38 − (−2.42) + (−0.04) = 16.76 eV when O-poor.

##### Its transition levels

Its lowest states cross where E_F = (14.38 − (8.25))/2 = 3.07 eV, from 0 to −2. This leaves out charges −4 and −3, for which no run reached a usable energy, and which could add a level or replace one.

#### The Tl vacancy, on site Tl2

##### Charge +1, started with one Tl oxidised by two

VASP printed this energy after each step of the relaxation, in eV, and then these last iterations.

```
   1 F= -.14246601E+04 E0= -.14246601E+04  d E =-.315121E-28
   1 F= -.14276950E+04 E0= -.14276950E+04  d E =-.142769E+04
   2 F= -.14265485E+04 E0= -.14265456E+04  d E =-.142655E+04
   3 F= -.14279811E+04 E0= -.14279811E+04  d E =-.142798E+04
   4 F= -.14277366E+04 E0= -.14277366E+04  d E =-.142774E+04
   5 F= -.14283366E+04 E0= -.14283366E+04  d E =-.142834E+04
   6 F= -.14278976E+04 E0= -.14278976E+04  d E =-.142790E+04
   7 F= -.14284916E+04 E0= -.14284916E+04  d E =-.142849E+04
   8 F= -.14280989E+04 E0= -.14280989E+04  d E =-.142810E+04
   9 F= -.14285808E+04 E0= -.14285808E+04  d E =-.142858E+04
  10 F= -.14283668E+04 E0= -.14283668E+04  d E =-.142837E+04
  11 F= -.14286136E+04 E0= -.14286136E+04  d E =-.142861E+04
  12 F= -.14285307E+04 E0= -.14285307E+04  d E =-.142853E+04
  13 F= -.14286351E+04 E0= -.14286351E+04  d E =-.142864E+04
  14 F= -.14285794E+04 E0= -.14285794E+04  d E =-.142858E+04
  15 F= -.14286419E+04 E0= -.14286419E+04  d E =-.142864E+04
  16 F= -.14286246E+04 E0= -.14286246E+04  d E =-.142862E+04
  17 F= -.14286268E+04 E0= -.14286268E+04  d E =-.142863E+04
  18 F= -.14285785E+04 E0= -.14285785E+04  d E =-.142858E+04
  19 F= -.14286433E+04 E0= -.14286433E+04  d E =-.142864E+04
  20 F= -.14285954E+04 E0= -.14285954E+04  d E =-.142860E+04
  21 F= -.14286498E+04 E0= -.14286498E+04  d E =-.142865E+04
  22 F= -.14286312E+04 E0= -.14286312E+04  d E =-.142863E+04
  23 F= -.14286401E+04 E0= -.14286401E+04  d E =-.142864E+04
  24 F= -.14286021E+04 E0= -.14286021E+04  d E =-.142860E+04
  25 F= -.14286561E+04 E0= -.14286561E+04  d E =-.142866E+04
  26 F= -.14286287E+04 E0= -.14286287E+04  d E =-.142863E+04
  27 F= -.14286529E+04 E0= -.14286529E+04  d E =-.142865E+04
  28 F= -.14286491E+04 E0= -.14286491E+04  d E =-.142865E+04
  29 F= -.14286409E+04 E0= -.14286409E+04  d E =-.142864E+04
  30 F= -.14286377E+04 E0= -.14286377E+04  d E =-.142864E+04
  31 F= -.14286218E+04 E0= -.14286218E+04  d E =-.142862E+04
  32 F= -.14286330E+04 E0= -.14286330E+04  d E =-.142863E+04
   1 F= -.14286329E+04 E0= -.14286329E+04  d E =-.562990E-14
   1 F= -.14286561E+04 E0= -.14286561E+04  d E =-.305871E-38

       N       E                     dE             d eps       ncg     rms          rms(c)
...
DAV:   5    -0.142866259267E+04    0.27753E-02   -0.85656E-02   824   0.648E-01    0.511E-01
DAV:   6    -0.142865928141E+04    0.33113E-02   -0.20939E-02   808   0.339E-01    0.251E-01
DAV:   7    -0.142865715659E+04    0.21248E-02   -0.52764E-03   816   0.219E-01    0.110E-01
DAV:   8    -0.142865612387E+04    0.10327E-02   -0.34764E-03   896   0.238E-01    0.866E-02
DAV:   9    -0.142865619500E+04   -0.71129E-04   -0.33115E-03   800   0.130E-01    0.917E-02
DAV:  10    -0.142865611008E+04    0.84919E-04   -0.28111E-04   424   0.415E-02
   1 F= -.14286561E+04 E0= -.14286561E+04  d E =-.305871E-38

  free  energy   TOTEN  =     -1428.65611008 eV
  energy  without entropy=    -1428.65611008  energy(sigma->0) =    -1428.65611008
```

It has 2 holes more than the nominal charges would give. It started from the atoms of charge 0, with that cation's neighbours drawn in. In 35 steps F fell by 4.00 eV, E0 ended at −1428.6561 eV, and the largest force ended at 0.338 eV/Å. Its electrons are even in number, and this run had no unpaired spins. The relaxation and the second sampling of k took 80 min of wall time on 16 CPU cores.

Its atoms are O 1 to 72, P 73 to 96, K 97 to 104, Rb 105 to 112 and Tl 113 to 119. These are the relaxed atoms nearest to the defect, and any others that moved far.

| Atom | From the defect (Å) | Offset x, y, z (Å) | Moved (Å) |
|---|---|---|---|
| O8 | 2.76 | 0.00 −2.24 −1.62 | 0.74 |
| O58 | 2.90 | −0.85 1.94 1.98 | 0.04 |
| O28 | 2.96 | 0.78 2.32 −1.66 | 0.36 |
| O46 | 2.98 | 1.48 −1.53 2.09 | 0.08 |
| O12 | 2.99 | −1.96 −2.26 0.09 | 0.56 |
| O20 | 3.03 | −2.72 0.81 −1.05 | 0.17 |
| P76 | 3.15 | −1.47 −2.48 −1.28 | 0.45 |
| O17 | 3.18 | 0.88 0.20 −3.05 | 0.50 |
| O24 | 3.28 | 3.12 0.98 0.22 | 0.42 |
| P86 | 3.57 | 0.63 −1.27 3.27 | 0.07 |
| P81 | 3.60 | 1.52 1.56 −2.87 | 0.26 |
| O13 | 3.68 | −2.24 −1.67 −2.41 | 0.29 |
| O42 | 3.69 | −0.84 −1.49 3.27 | 0.07 |
| O16 | 3.71 | 3.30 −0.86 −1.47 | 0.17 |
| K97 | 3.73 | −3.11 −0.59 1.97 | 0.35 |
| O36 | 4.09 | 0.36 4.08 0.07 | 0.37 |
| P84 | 4.16 | 1.15 3.83 −1.16 | 0.32 |
| Tl113 | 4.35 | 0.64 −2.07 −3.77 | 0.15 |
| O40 | 4.70 | −1.82 −4.01 −1.64 | 0.40 |
| O5 | 4.80 | 2.67 −2.77 −2.86 | 0.57 |
| O45 | 5.57 | −0.96 −3.76 −4.00 | 0.71 |
| O11 | 5.70 | −0.67 −0.87 −5.60 | 0.33 |
| P85 | 5.74 | −1.25 −4.78 −2.92 | 0.46 |
| O49 | 6.10 | 5.14 −2.23 −2.43 | 0.40 |
| O7 | 6.25 | −4.07 −1.02 4.63 | 0.33 |

VASP's levels round the last filled one were these, in eV.

```
 k-point     1 :       0.2300    0.2700   -0.2500
  band No.  band energies     occupation
    372      -0.7178      2.00000
    373      -0.5830      2.00000
    374      -0.4441      2.00000
    375      -0.3490      2.00000
    376      -0.1797      2.00000
    377      -0.0494      2.00000
    378       1.1207      0.00000
    379       4.9573      0.00000
    380       5.1005      0.00000
    381       5.2547      0.00000
    382       5.4030      0.00000
    383       5.5746      0.00000
```

The mean potential at the atoms differs from the perfect cell's so that +0.217 eV is added to each, and the perfect cell's highest filled level, −0.106 eV, is taken away. The shares are from VASP's projections on the atoms.

| Band | Level (eV) | Filling | Atoms spanned | Largest shares |
|---|---|---|---|---|
| 376 | 0.14 | 1.00 | 6.5 | Tl115 33%, O71 12%, O30 10% |
| 377 | 0.27 | 1.00 | 5.1 | Tl114 39%, O20 13%, O58 12% |
| 378 | 1.44 | 0.00 | 3.6 | Tl113 50%, O35 9%, O8 7% |
| 379 | 5.28 | 0.00 | 3.7 | Tl118 51%, Tl117 6%, Rb110 4% |

VASP's potentials at the atoms were these, in eV.

```
       1 -79.2671       2 -79.3767       3 -79.3960       4 -79.3075       5 -78.2883
       6 -77.1287       7 -77.3060       8 -78.3234       9 -77.1921      10 -77.1654
      11 -77.9828      12 -77.4099      13 -79.5467      14 -79.3403      15 -79.1888
      16 -79.4909      17 -77.9619      18 -76.8763      19 -77.1989      20 -76.9476
      21 -77.3797      22 -77.2412      23 -77.0328      24 -77.0331      25 -79.3661
      26 -79.6241      27 -79.4930      28 -79.2587      29 -77.1183      30 -77.0527
      31 -77.1647      32 -77.0445      33 -77.0937      34 -76.8647      35 -78.4703
      36 -77.0531      37 -79.6076      38 -79.0763      39 -79.1288      40 -79.5794
      41 -77.2315      42 -76.8306      43 -76.8606      44 -77.4222      45 -78.2577
      46 -76.7181      47 -77.0318      48 -77.2458      49 -79.6254      50 -79.1305
      51 -79.3633      52 -79.3378      53 -77.2238      54 -77.0706      55 -77.0848
      56 -77.2827      57 -77.1204      58 -76.7345      59 -77.0604      60 -77.1784
      61 -79.2983      62 -79.1047      63 -78.9888      64 -79.4283      65 -77.4899
      66 -77.2261      67 -77.1192      68 -77.0915      69 -77.1324      70 -77.2533
      71 -77.0431      72 -77.3591      73 -92.2451      74 -92.2786      75 -92.5929
      76 -92.7535      77 -92.7676      78 -92.3008      79 -92.2280      80 -92.2846
      81 -92.5410      82 -92.0505      83 -92.7997      84 -92.1952      85 -92.7922
      86 -91.9027      87 -92.1232      88 -92.4229      89 -92.2922      90 -91.9520
      91 -92.1595      92 -92.1726      93 -92.2726      94 -92.3999      95 -92.0222
      96 -92.3633      97 -14.2554      98 -14.3433      99 -14.3665     100 -14.1613
     101 -14.2864     102 -14.4995     103 -14.2806     104 -14.6594     105 -14.8065
     106 -14.6188     107 -14.3834     108 -14.6689     109 -15.1799     110 -14.4531
     111 -14.3017     112 -14.7209     113 -94.8433     114 -92.3861     115 -92.5668
     116 -92.8694     117 -92.7916     118 -93.3472     119 -92.8562
```

Tl113, 4.3 Å away, lies 1.8 V from the far atoms' median. So the alignment leaves out O35.

The point-charge model gives +0.218 eV for the images. Beyond 6.27 Å the 52 remaining far atoms' potentials differ from the model's by +0.276 V, with a scatter of 0.181 V. So E_corr = 0.218 − (+1)(0.276) = −0.058 eV.

E_defect − E_perfect = −1428.6561 − (−1484.4159) = 55.760 eV.

With the second sampling of k the same atoms gave this.

```
   1 F= -.14286347E+04 E0= -.14286347E+04  d E =-.908725E-39
```

There the difference is −1428.6347 − (−1484.3995) = 55.765 eV. The error bar is √(0.005² + 0.181² + 0.006²), which is rounded to 0.18 eV.

Against the pure elements, with E_F = 0, E_f = 55.760 + (−0.058) + (−52.815) + (+1)(−0.576) = 2.31 ± 0.18 eV. It becomes 2.31 + (−1.49) = 0.82 eV when O-rich and 2.31 + (−0.11) = 2.21 eV when O-poor.

##### Charge +1, another start

VASP printed this energy after each step of the relaxation, in eV, and then these last iterations.

```
   1 F= -.14264063E+04 E0= -.14264015E+04  d E =-.956967E-02  mag=     1.9912
   1 F= -.14267915E+04 E0= -.14267887E+04  d E =-.142679E+04  mag=     0.1432
   2 F= -.14259923E+04 E0= -.14259901E+04  d E =-.142599E+04  mag=     0.1618
   3 F= -.14275248E+04 E0= -.14275225E+04  d E =-.142752E+04  mag=     0.0374
   4 F= -.14276611E+04 E0= -.14276598E+04  d E =-.142766E+04  mag=     0.0186
   5 F= -.14271734E+04 E0= -.14271716E+04  d E =-.142717E+04  mag=     0.1235
   6 F= -.14279822E+04 E0= -.14279819E+04  d E =-.142798E+04  mag=     0.0425
   7 F= -.14281731E+04 E0= -.14281731E+04  d E =-.142817E+04  mag=     0.0124
   8 F= -.14279858E+04 E0= -.14279858E+04  d E =-.142799E+04  mag=    -0.0070
   9 F= -.14282944E+04 E0= -.14282944E+04  d E =-.142829E+04  mag=    -0.0112
  10 F= -.14283424E+04 E0= -.14283424E+04  d E =-.142834E+04  mag=     0.0024
  11 F= -.14282301E+04 E0= -.14282301E+04  d E =-.142823E+04  mag=     0.0013
  12 F= -.14284156E+04 E0= -.14284156E+04  d E =-.142842E+04  mag=    -0.0027
  13 F= -.14282953E+04 E0= -.14282953E+04  d E =-.142830E+04  mag=    -0.0012
  14 F= -.14284532E+04 E0= -.14284532E+04  d E =-.142845E+04  mag=     0.0028
  15 F= -.14284605E+04 E0= -.14284605E+04  d E =-.142846E+04  mag=    -0.0019
  16 F= -.14284452E+04 E0= -.14284452E+04  d E =-.142845E+04  mag=    -0.0003
  17 F= -.14284541E+04 E0= -.14284541E+04  d E =-.142845E+04  mag=    -0.0001
  18 F= -.14283800E+04 E0= -.14283800E+04  d E =-.142838E+04  mag=    -0.0012
  19 F= -.14284829E+04 E0= -.14284829E+04  d E =-.142848E+04  mag=     0.0007
  20 F= -.14284604E+04 E0= -.14284604E+04  d E =-.142846E+04  mag=    -0.0009
  21 F= -.14284948E+04 E0= -.14284948E+04  d E =-.142849E+04  mag=    -0.0002
  22 F= -.14284886E+04 E0= -.14284886E+04  d E =-.142849E+04  mag=     0.0011
  23 F= -.14284908E+04 E0= -.14284908E+04  d E =-.142849E+04  mag=     0.0001
  24 F= -.14284842E+04 E0= -.14284842E+04  d E =-.142848E+04  mag=    -0.0002
  25 F= -.14284816E+04 E0= -.14284816E+04  d E =-.142848E+04  mag=    -0.0001
  26 F= -.14284737E+04 E0= -.14284737E+04  d E =-.142847E+04  mag=    -0.0006
  27 F= -.14284682E+04 E0= -.14284682E+04  d E =-.142847E+04  mag=    -0.0005
  28 F= -.14284629E+04 E0= -.14284629E+04  d E =-.142846E+04  mag=     0.0004
   1 F= -.14284628E+04 E0= -.14284628E+04  d E =-.155673E-13  mag=    -0.0000
   1 F= -.14284947E+04 E0= -.14284947E+04  d E =-.160350E-13  mag=    -0.0000

       N       E                     dE             d eps       ncg     rms          rms(c)
...
DAV:   4    -0.142851339625E+04   -0.13804E-01   -0.10497E+00  1632   0.192E+00    0.152E+00
DAV:   5    -0.142849975412E+04    0.13642E-01   -0.12107E-01  1664   0.772E-01    0.795E-01
DAV:   6    -0.142849788419E+04    0.18699E-02   -0.18761E-02  1632   0.310E-01    0.456E-01
DAV:   7    -0.142849512997E+04    0.27542E-02   -0.97877E-03  1672   0.283E-01    0.139E-01
DAV:   8    -0.142849467246E+04    0.45751E-03   -0.52675E-03  1808   0.217E-01    0.122E-01
DAV:   9    -0.142849466384E+04    0.86156E-05   -0.19872E-03  1592   0.959E-02
   1 F= -.14284947E+04 E0= -.14284947E+04  d E =-.160350E-13  mag=    -0.0000

  free  energy   TOTEN  =     -1428.49466384 eV
  energy  without entropy=    -1428.49466384  energy(sigma->0) =    -1428.49466384
```

It has 2 holes more than the nominal charges would give. It started from the perfect crystal's positions, with the bonds round one or two ions bent to hold the extra charge, slightly shaken. In 31 steps F fell by 2.09 eV, E0 ended at −1428.4947 eV, and the largest force ended at 0.383 eV/Å. The cell's moment is 0.00 μB. The relaxation and the second sampling of k took 158 min of wall time on 16 CPU cores.

Its atoms are O 1 to 72, P 73 to 96, K 97 to 104, Rb 105 to 112 and Tl 113 to 119. These are the relaxed atoms nearest to the defect, and any others that moved far or hold much spin, with the moments that VASP found in their spheres.

| Atom | From the defect (Å) | Offset x, y, z (Å) | Moved (Å) | Moment (μB) |
|---|---|---|---|---|
| O8 | 2.82 | −0.02 −2.44 −1.42 | 0.46 | −0.08 |
| O58 | 2.95 | −1.05 2.04 1.86 | 0.24 | 0.12 |
| O20 | 2.98 | −2.61 1.01 −1.04 | 0.22 | 0.10 |
| O28 | 2.99 | 0.77 2.41 −1.59 | 0.24 | 0.00 |
| O46 | 3.03 | 1.50 −1.64 2.06 | 0.07 | 0.00 |
| O12 | 3.17 | −2.13 −2.34 0.08 | 0.37 | −0.02 |
| O17 | 3.17 | 0.86 0.36 −3.03 | 0.39 | −0.04 |
| O24 | 3.23 | 3.10 0.88 0.21 | 0.36 | 0.00 |
| P76 | 3.24 | −1.49 −2.61 −1.22 | 0.31 | 0.00 |
| P86 | 3.56 | 0.66 −1.34 3.23 | 0.02 | 0.00 |
| P81 | 3.62 | 1.53 1.67 −2.83 | 0.16 | −0.01 |
| O13 | 3.69 | −2.17 −1.76 −2.41 | 0.20 | 0.00 |
| O42 | 3.70 | −0.81 −1.55 3.25 | 0.05 | 0.00 |
| O16 | 3.72 | 3.27 −0.88 −1.55 | 0.11 | 0.00 |
| Tl114 | 3.79 | −2.15 3.12 −0.02 | 0.34 | 0.37 |
| O36 | 4.08 | 0.13 4.08 0.09 | 0.48 | 0.06 |
| Tl113 | 4.42 | 0.65 −2.23 −3.76 | 0.13 | −0.37 |
| O29 | 4.86 | −1.90 3.80 −2.36 | 0.46 | 0.08 |
| O45 | 5.78 | −1.09 −4.02 −4.01 | 0.44 | −0.07 |
| P73 | 5.82 | −1.14 5.09 −2.58 | 0.31 | 0.00 |
| O9 | 7.09 | −1.28 5.80 −3.87 | 0.51 | 0.01 |
| O65 | 7.19 | −2.15 −6.16 −3.01 | 0.36 | −0.02 |

VASP's levels round the last filled one were these, in eV.

```
 spin component 1
 k-point     1 :       0.2300    0.2700   -0.2500
  band No.  band energies     occupation
    372      -0.7248      1.00000
    373      -0.6926      1.00000
    374      -0.4815      1.00000
    375      -0.4071      1.00000
    376      -0.2726      1.00000
    377      -0.0875      1.00000
    378       0.5431      0.00000
    379       5.0462      0.00000
    380       5.2594      0.00000
    381       5.3357      0.00000
    382       5.4885      0.00000
    383       5.5581      0.00000
 spin component 2
 k-point     1 :       0.2300    0.2700   -0.2500
  band No.  band energies     occupation
    372      -0.7253      1.00000
    373      -0.7022      1.00000
    374      -0.4793      1.00000
    375      -0.4356      1.00000
    376      -0.2703      1.00000
    377      -0.0950      1.00000
    378       0.6789      0.00000
    379       5.0520      0.00000
    380       5.2593      0.00000
    381       5.3192      0.00000
    382       5.4905      0.00000
    383       5.5641      0.00000
```

The mean potential at the atoms differs from the perfect cell's so that +0.219 eV is added to each, and the perfect cell's highest filled level, −0.106 eV, is taken away. The shares are from VASP's projections on the atoms.

| Spin | Band | Level (eV) | Filling | Atoms spanned | Largest shares |
|---|---|---|---|---|---|
| up | 377 | 0.24 | 1.00 | 4.4 | Tl114 43%, O58 12%, O20 10% |
| up | 378 | 0.87 | 0.00 | 3.9 | Tl113 48%, O5 9%, O8 9% |
| down | 377 | 0.23 | 1.00 | 5.3 | Tl113 39%, O35 9%, O5 8% |
| down | 378 | 1.00 | 0.00 | 3.6 | Tl114 49%, O58 13%, O20 11% |

VASP's potentials at the atoms were these, in eV.

```
       1 -79.5821       2 -79.2184       3 -79.2369       4 -79.5696       5 -77.8395
       6 -77.0349       7 -77.0906       8 -77.7238       9 -77.4770      10 -77.0854
      11 -77.2558      12 -77.2087      13 -79.4790      14 -79.2417      15 -79.2256
      16 -79.3606      17 -77.2222      18 -77.1544      19 -77.0472      20 -77.9168
      21 -77.2085      22 -77.2168      23 -77.0785      24 -76.8883      25 -79.2907
      26 -79.3488      27 -79.2770      28 -79.4211      29 -77.9054      30 -77.0685
      31 -77.0582      32 -77.4025      33 -77.0327      34 -77.0455      35 -77.6276
      36 -77.7979      37 -79.4802      38 -79.1094      39 -79.3782      40 -79.4135
      41 -77.3335      42 -76.7919      43 -76.9509      44 -77.4567      45 -77.8237
      46 -76.7164      47 -77.0687      48 -77.2733      49 -79.5515      50 -79.3548
      51 -79.2636      52 -79.5577      53 -77.3629      54 -77.0066      55 -77.1024
      56 -77.1526      57 -77.1949      58 -77.7846      59 -77.1104      60 -77.3515
      61 -79.4932      62 -79.1296      63 -79.0195      64 -79.4414      65 -77.3930
      66 -77.2255      67 -77.1992      68 -77.1852      69 -77.2117      70 -77.1258
      71 -77.0877      72 -77.2633      73 -92.6760      74 -92.1694      75 -92.2279
      76 -92.4613      77 -92.5289      78 -92.2103      79 -92.1819      80 -92.1635
      81 -92.2679      82 -92.1353      83 -92.3793      84 -92.5987      85 -92.5734
      86 -91.8922      87 -92.1795      88 -92.4712      89 -92.3763      90 -92.4632
      91 -92.2397      92 -92.6180      93 -92.3816      94 -92.2686      95 -92.0829
      96 -92.3425      97 -14.4065      98 -14.2860      99 -14.4640     100 -14.3625
     101 -14.2001     102 -14.2716     103 -14.2231     104 -14.4702     105 -14.6817
     106 -14.5044     107 -14.4331     108 -14.5675     109 -15.0009     110 -14.5750
     111 -14.4616     112 -14.8214     113 -93.6857     114 -93.7129     115 -92.6363
     116 -93.0835     117 -92.8609     118 -93.0803     119 -92.7858
```

The point-charge model gives +0.218 eV for the images. Beyond 6.27 Å the 54 far atoms' potentials differ from the model's by +0.247 V, with a scatter of 0.115 V. So E_corr = 0.218 − (+1)(0.247) = −0.030 eV.

E_defect − E_perfect = −1428.4947 − (−1484.4159) = 55.921 eV.

With the second sampling of k the same atoms gave this.

```
   1 F= -.14284737E+04 E0= -.14284737E+04  d E =-.914780E-18  mag=    -0.0000
```

There the difference is −1428.4737 − (−1484.3995) = 55.926 eV. The error bar is √(0.005² + 0.115² + 0.006²), which is rounded to 0.12 eV.

Against the pure elements, with E_F = 0, E_f = 55.921 + (−0.030) + (−52.815) + (+1)(−0.576) = 2.50 ± 0.12 eV. It becomes 2.50 + (−1.49) = 1.01 eV when O-rich and 2.50 + (−0.11) = 2.39 eV when O-poor. The first start shown for this charge has a formation energy lower by 0.190 eV, and that one counts.

##### Charge 0

VASP printed this energy after each step of the relaxation, in eV, and then these last iterations.

```
   1 F= -.14274090E+04 E0= -.14274052E+04  d E =-.773982E-02  mag=     1.0171
   1 F= -.14273358E+04 E0= -.14273326E+04  d E =-.142734E+04  mag=     0.9983
   2 F= -.14276985E+04 E0= -.14276950E+04  d E =-.142770E+04  mag=     1.0011
   3 F= -.14274166E+04 E0= -.14274126E+04  d E =-.142742E+04  mag=     1.0030
   4 F= -.14279725E+04 E0= -.14279687E+04  d E =-.142797E+04  mag=     1.0005
   5 F= -.14273216E+04 E0= -.14273174E+04  d E =-.142732E+04  mag=     1.0000
   6 F= -.14280902E+04 E0= -.14280859E+04  d E =-.142809E+04  mag=     1.0002
   7 F= -.14279380E+04 E0= -.14279336E+04  d E =-.142794E+04  mag=     0.9979
   8 F= -.14281475E+04 E0= -.14281432E+04  d E =-.142815E+04  mag=     0.9998
   9 F= -.14280882E+04 E0= -.14280839E+04  d E =-.142809E+04  mag=     1.0011
  10 F= -.14281730E+04 E0= -.14281686E+04  d E =-.142817E+04  mag=     1.0003
  11 F= -.14281506E+04 E0= -.14281461E+04  d E =-.142815E+04  mag=     1.0004
  12 F= -.14281818E+04 E0= -.14281775E+04  d E =-.142818E+04  mag=     0.9997
  13 F= -.14281646E+04 E0= -.14281602E+04  d E =-.142816E+04  mag=     0.9999
  14 F= -.14281800E+04 E0= -.14281759E+04  d E =-.142818E+04  mag=     0.9993
  15 F= -.14281492E+04 E0= -.14281452E+04  d E =-.142815E+04  mag=     0.9998
  16 F= -.14281864E+04 E0= -.14281829E+04  d E =-.142819E+04  mag=     1.0003
  17 F= -.14281983E+04 E0= -.14281965E+04  d E =-.142820E+04  mag=     0.9996
  18 F= -.14282156E+04 E0= -.14282156E+04  d E =-.142822E+04  mag=     0.9999
  19 F= -.14282051E+04 E0= -.14282051E+04  d E =-.142821E+04  mag=     1.0000
  20 F= -.14282448E+04 E0= -.14282448E+04  d E =-.142824E+04  mag=     0.9704
  21 F= -.14281459E+04 E0= -.14281459E+04  d E =-.142815E+04  mag=     1.0057
  22 F= -.14282906E+04 E0= -.14282906E+04  d E =-.142829E+04  mag=     0.9944
  23 F= -.14282498E+04 E0= -.14282498E+04  d E =-.142825E+04  mag=     0.9874
  24 F= -.14283097E+04 E0= -.14283097E+04  d E =-.142831E+04  mag=     0.9980
  25 F= -.14282851E+04 E0= -.14282851E+04  d E =-.142829E+04  mag=     1.0009
  26 F= -.14283176E+04 E0= -.14283176E+04  d E =-.142832E+04  mag=     1.0027
  27 F= -.14283020E+04 E0= -.14283020E+04  d E =-.142830E+04  mag=     1.0067
  28 F= -.14283173E+04 E0= -.14283173E+04  d E =-.142832E+04  mag=     0.9987
  29 F= -.14282931E+04 E0= -.14282931E+04  d E =-.142829E+04  mag=     1.0007
  30 F= -.14283174E+04 E0= -.14283174E+04  d E =-.142832E+04  mag=     0.9997
  31 F= -.14283076E+04 E0= -.14283076E+04  d E =-.142831E+04  mag=     1.0000
  32 F= -.14283137E+04 E0= -.14283137E+04  d E =-.142831E+04  mag=     1.0010
  33 F= -.14282950E+04 E0= -.14282950E+04  d E =-.142829E+04  mag=     0.9990
   1 F= -.14282949E+04 E0= -.14282949E+04  d E =-.243361E-29  mag=     1.0000
   1 F= -.14283176E+04 E0= -.14283176E+04  d E =-.809905E-30  mag=     1.0000

       N       E                     dE             d eps       ncg     rms          rms(c)
...
DAV:   6    -0.142832640914E+04    0.63537E-02   -0.40028E-02  1632   0.455E-01    0.471E-01
DAV:   7    -0.142832020917E+04    0.62000E-02   -0.19886E-02  1688   0.442E-01    0.196E-01
DAV:   8    -0.142831763888E+04    0.25703E-02   -0.13124E-02  2048   0.444E-01    0.154E-01
DAV:   9    -0.142831793028E+04   -0.29141E-03   -0.85302E-03  1632   0.198E-01    0.172E-01
DAV:  10    -0.142831763229E+04    0.29800E-03   -0.66377E-04  1080   0.659E-02    0.130E-01
DAV:  11    -0.142831758595E+04    0.46339E-04   -0.22877E-03  1480   0.107E-01
   1 F= -.14283176E+04 E0= -.14283176E+04  d E =-.809905E-30  mag=     1.0000

  free  energy   TOTEN  =     -1428.31758595 eV
  energy  without entropy=    -1428.31758595  energy(sigma->0) =    -1428.31758595
```

It has 1 hole more than the nominal charges would give. It started from PET-MAD's structure, with the bonds round one or two ions bent to hold the extra charge, slightly shaken. In 36 steps F fell by 0.91 eV, E0 ended at −1428.3176 eV, and the largest force ended at 0.178 eV/Å. The cell's moment is 1.00 μB. The relaxation and the second sampling of k took 107 min of wall time on 16 CPU cores.

Its atoms are O 1 to 72, P 73 to 96, K 97 to 104, Rb 105 to 112 and Tl 113 to 119. These are the relaxed atoms nearest to the defect, and any others that moved far or hold much spin, with the moments that VASP found in their spheres.

| Atom | From the defect (Å) | Offset x, y, z (Å) | Moved (Å) | Moment (μB) |
|---|---|---|---|---|
| O8 | 2.82 | −0.08 −2.44 −1.41 | 0.43 | 0.09 |
| O58 | 2.92 | −0.92 1.90 2.02 | 0.06 | 0.00 |
| O20 | 2.98 | −2.64 0.82 −1.11 | 0.07 | 0.00 |
| O46 | 3.00 | 1.50 −1.57 2.08 | 0.07 | 0.00 |
| O28 | 3.05 | 0.84 2.48 −1.57 | 0.16 | 0.00 |
| O17 | 3.09 | 0.82 0.38 −2.96 | 0.31 | 0.04 |
| O24 | 3.23 | 3.10 0.89 0.20 | 0.36 | 0.00 |
| O12 | 3.25 | −2.20 −2.39 0.10 | 0.29 | 0.02 |
| P76 | 3.28 | −1.56 −2.62 −1.21 | 0.26 | 0.00 |
| P86 | 3.57 | 0.64 −1.31 3.26 | 0.03 | 0.00 |
| P81 | 3.60 | 1.52 1.68 −2.80 | 0.13 | 0.00 |
| O42 | 3.69 | −0.82 −1.53 3.25 | 0.05 | 0.00 |
| O16 | 3.71 | 3.26 −0.88 −1.55 | 0.10 | 0.00 |
| O13 | 3.72 | −2.22 −1.78 −2.39 | 0.17 | 0.00 |
| Tl113 | 4.38 | 0.63 −2.22 −3.73 | 0.11 | 0.36 |
| O45 | 5.78 | −1.15 −4.00 −4.02 | 0.41 | 0.07 |
| O65 | 7.21 | −2.18 −6.16 −3.05 | 0.37 | 0.02 |

VASP's levels round the last filled one were these, in eV.

```
 spin component 1
 k-point     1 :       0.2300    0.2700   -0.2500
  band No.  band energies     occupation
    373      -0.6200      1.00000
    374      -0.4883      1.00000
    375      -0.3965      1.00000
    376      -0.2928      1.00000
    377      -0.2392      1.00000
    378      -0.1872      1.00000
    379       5.1403      0.00000
    380       5.2849      0.00000
    381       5.3094      0.00000
    382       5.5122      0.00000
    383       5.5612      0.00000
    384       5.6243      0.00000
 spin component 2
 k-point     1 :       0.2300    0.2700   -0.2500
  band No.  band energies     occupation
    372      -0.7435      1.00000
    373      -0.6178      1.00000
    374      -0.4516      1.00000
    375      -0.3935      1.00000
    376      -0.2864      1.00000
    377      -0.1871      1.00000
    378       0.3695      0.00000
    379       5.1518      0.00000
    380       5.3003      0.00000
    381       5.3154      0.00000
    382       5.5246      0.00000
    383       5.5753      0.00000
```

The mean potential at the atoms differs from the perfect cell's so that +0.197 eV is added to each, and the perfect cell's highest filled level, −0.106 eV, is taken away. The shares are from VASP's projections on the atoms.

| Spin | Band | Level (eV) | Filling | Atoms spanned | Largest shares |
|---|---|---|---|---|---|
| up | 378 | 0.12 | 1.00 | 5.9 | Tl114 35%, O58 13%, O20 12% |
| up | 379 | 5.44 | 0.00 | 14.2 | Tl118 20%, Tl117 13%, Tl116 9% |
| down | 377 | 0.12 | 1.00 | 5.9 | Tl114 35%, O58 13%, O20 12% |
| down | 378 | 0.67 | 0.00 | 4 | Tl113 47%, O5 9%, O8 9% |

E_defect − E_perfect = −1428.3176 − (−1484.4159) = 56.098 eV.

With the second sampling of k the same atoms gave this.

```
   1 F= -.14282979E+04 E0= -.14282979E+04  d E =-.760515E-35  mag=     1.0000
```

There the difference is −1428.2979 − (−1484.3995) = 56.102 eV. The error bar is √(0.003² + 0.006²), which is rounded to 0.01 eV.

Against the pure elements, with E_F = 0, E_f = 56.098 + (−52.815) = 3.28 ± 0.01 eV. It becomes 3.28 + (−1.49) = 1.79 eV when O-rich and 3.28 + (−0.11) = 3.18 eV when O-poor.

##### Charge −1

VASP printed this energy after each step of the relaxation, in eV, and then these last iterations.

```
   1 F= -.14280371E+04 E0= -.14280371E+04  d E =-.115378E-26
   1 F= -.14256486E+04 E0= -.14256486E+04  d E =-.142565E+04
   2 F= -.14282357E+04 E0= -.14282357E+04  d E =-.142824E+04
   3 F= -.14278066E+04 E0= -.14278066E+04  d E =-.142781E+04
   4 F= -.14283083E+04 E0= -.14283083E+04  d E =-.142831E+04
   5 F= -.14282661E+04 E0= -.14282661E+04  d E =-.142827E+04
   6 F= -.14283588E+04 E0= -.14283588E+04  d E =-.142836E+04
   7 F= -.14282746E+04 E0= -.14282746E+04  d E =-.142827E+04
   8 F= -.14283791E+04 E0= -.14283791E+04  d E =-.142838E+04
   9 F= -.14283604E+04 E0= -.14283604E+04  d E =-.142836E+04
  10 F= -.14283648E+04 E0= -.14283648E+04  d E =-.142836E+04
  11 F= -.14283304E+04 E0= -.14283304E+04  d E =-.142833E+04
  12 F= -.14283803E+04 E0= -.14283803E+04  d E =-.142838E+04
  13 F= -.14283595E+04 E0= -.14283595E+04  d E =-.142836E+04
  14 F= -.14283828E+04 E0= -.14283828E+04  d E =-.142838E+04
  15 F= -.14283665E+04 E0= -.14283665E+04  d E =-.142837E+04
   1 F= -.14283663E+04 E0= -.14283663E+04  d E =-.559599E-17
   1 F= -.14283827E+04 E0= -.14283827E+04  d E =-.505104E-16

       N       E                     dE             d eps       ncg     rms          rms(c)
...
DAV:   5    -0.142838597881E+04    0.71172E-02   -0.79388E-02   840   0.661E-01    0.469E-01
DAV:   6    -0.142838456230E+04    0.14165E-02   -0.21328E-02   816   0.360E-01    0.236E-01
DAV:   7    -0.142838309550E+04    0.14668E-02   -0.46577E-03   816   0.208E-01    0.953E-02
DAV:   8    -0.142838281219E+04    0.28332E-03   -0.31349E-03   848   0.188E-01    0.105E-01
DAV:   9    -0.142838273091E+04    0.81277E-04   -0.25650E-03   768   0.122E-01    0.676E-02
DAV:  10    -0.142838268542E+04    0.45487E-04   -0.29997E-04   448   0.419E-02
   1 F= -.14283827E+04 E0= -.14283827E+04  d E =-.505104E-16

  free  energy   TOTEN  =     -1428.38268542 eV
  energy  without entropy=    -1428.38268542  energy(sigma->0) =    -1428.38268542
```

At this charge every ion could keep its nominal one. It started from the perfect crystal's positions, slightly shaken. In 18 steps F fell by 0.35 eV, E0 ended at −1428.3827 eV, and the largest force ended at 0.284 eV/Å. Its electrons are even in number, and this run had no unpaired spins. The relaxation and the second sampling of k took 37 min of wall time on 16 CPU cores.

Its atoms are O 1 to 72, P 73 to 96, K 97 to 104, Rb 105 to 112 and Tl 113 to 119. These are the relaxed atoms nearest to the defect, and any others that moved far.

| Atom | From the defect (Å) | Offset x, y, z (Å) | Moved (Å) |
|---|---|---|---|
| O8 | 2.86 | −0.20 −2.64 −1.08 | 0.04 |
| O58 | 2.92 | −0.93 1.91 2.01 | 0.07 |
| O20 | 2.95 | −2.60 0.83 −1.11 | 0.05 |
| O46 | 3.03 | 1.52 −1.61 2.08 | 0.09 |
| O17 | 3.08 | 0.74 0.52 −2.94 | 0.23 |
| O24 | 3.11 | 3.00 0.78 0.19 | 0.23 |
| O28 | 3.13 | 0.86 2.59 −1.54 | 0.05 |
| P76 | 3.40 | −1.68 −2.77 −1.06 | 0.01 |
| O12 | 3.53 | −2.48 −2.51 0.16 | 0.03 |
| P86 | 3.56 | 0.66 −1.33 3.24 | 0.02 |
| P81 | 3.63 | 1.50 1.78 −2.79 | 0.08 |
| O42 | 3.68 | −0.81 −1.55 3.24 | 0.05 |
| O13 | 3.72 | −2.22 −1.90 −2.30 | 0.02 |
| O16 | 3.73 | 3.23 −0.92 −1.62 | 0.05 |

VASP's levels round the last filled one were these, in eV.

```
 k-point     1 :       0.2300    0.2700   -0.2500
  band No.  band energies     occupation
    373      -0.5998      2.00000
    374      -0.4487      2.00000
    375      -0.4153      2.00000
    376      -0.3742      2.00000
    377      -0.3499      2.00000
    378      -0.3045      2.00000
    379       5.1468      0.00000
    380       5.3463      0.00000
    381       5.4046      0.00000
    382       5.5057      0.00000
    383       5.5785      0.00000
    384       5.6095      0.00000
```

The mean potential at the atoms differs from the perfect cell's so that +0.173 eV is added to each, and the perfect cell's highest filled level, −0.106 eV, is taken away. The shares are from VASP's projections on the atoms.

| Band | Level (eV) | Filling | Atoms spanned | Largest shares |
|---|---|---|---|---|
| 378 | −0.02 | 1.00 | 22.4 | Tl113 12%, Tl119 10%, O45 7% |
| 379 | 5.43 | 0.00 | 15.7 | Tl116 16%, Tl117 15%, Tl118 6% |

VASP's potentials at the atoms were these, in eV.

```
       1 -79.4116       2 -79.3418       3 -79.3806       4 -79.4280       5 -77.1752
       6 -77.1983       7 -77.1332       8 -77.0527       9 -77.3069      10 -77.2100
      11 -77.1815      12 -77.1190      13 -79.2944      14 -79.3845      15 -79.3873
      16 -79.2960      17 -77.0107      18 -77.1223      19 -77.2067      20 -77.1118
      21 -77.1649      22 -77.2709      23 -77.2444      24 -76.9012      25 -79.2320
      26 -79.3512      27 -79.3377      28 -79.2102      29 -77.3606      30 -77.2676
      31 -77.2495      32 -77.1372      33 -76.9970      34 -77.1693      35 -77.2156
      36 -77.2600      37 -79.3223      38 -79.2127      39 -79.2336      40 -79.2276
      41 -77.2069      42 -77.0314      43 -77.2060      44 -77.4152      45 -77.2758
      46 -76.8976      47 -77.1510      48 -77.3336      49 -79.4061      50 -79.3411
      51 -79.3854      52 -79.3428      53 -77.3381      54 -77.1590      55 -77.1456
      56 -77.1317      57 -77.1822      58 -77.0113      59 -77.1812      60 -77.2757
      61 -79.3914      62 -79.3747      63 -79.1861      64 -79.4284      65 -77.2467
      66 -77.2828      67 -77.2629      68 -77.1611      69 -77.2744      70 -77.1772
      71 -77.2554      72 -77.2201      73 -92.4309      74 -92.3168      75 -92.3092
      76 -92.1997      77 -92.2894      78 -92.3358      79 -92.3642      80 -92.1683
      81 -92.1480      82 -92.3303      83 -92.2934      84 -92.3010      85 -92.3285
      86 -92.0943      87 -92.2298      88 -92.4527      89 -92.2970      90 -92.1972
      91 -92.3338      92 -92.2960      93 -92.3880      94 -92.3379      95 -92.3101
      96 -92.3053      97 -14.4820      98 -14.4190      99 -14.4079     100 -14.2243
     101 -14.4885     102 -14.3443     103 -14.3133     104 -14.3875     105 -14.7096
     106 -14.7871     107 -14.7013     108 -14.8023     109 -14.8452     110 -14.5724
     111 -14.7622     112 -14.9085     113 -92.8032     114 -92.8531     115 -92.8225
     116 -92.9410     117 -92.9262     118 -92.8973     119 -92.8245
```

The point-charge model gives +0.218 eV for the images. Beyond 6.27 Å the 53 far atoms' potentials differ from the model's by +0.159 V, with a scatter of 0.045 V. So E_corr = 0.218 − (−1)(0.159) = +0.376 eV.

E_defect − E_perfect = −1428.3827 − (−1484.4159) = 56.033 eV.

With the second sampling of k the same atoms gave this.

```
   1 F= -.14283664E+04 E0= -.14283664E+04  d E =-.702691E-25
```

There the difference is −1428.3664 − (−1484.3995) = 56.033 eV. The error bar is √(0.000² + 0.045² + 0.006²), which is rounded to 0.05 eV.

Against the pure elements, with E_F = 0, E_f = 56.033 + (0.376) + (−52.815) + (−1)(−0.576) = 4.17 ± 0.05 eV. It becomes 4.17 + (−1.49) = 2.68 eV when O-rich and 4.17 + (−0.11) = 4.06 eV when O-poor.

##### Its transition levels

Its lowest states cross where E_F = (4.17 − (2.31))/2 = 0.93 eV, from +1 to −1.

#### The Tl interstitial, from void 2

##### Charge +1

VASP printed this energy after each step of the relaxation, in eV, and then these last iterations.

```
   1 F= -.15374112E+04 E0= -.15374112E+04  d E =-.875071E-39
   1 F= -.15370827E+04 E0= -.15370827E+04  d E =-.153708E+04
   2 F= -.15377055E+04 E0= -.15377055E+04  d E =-.153771E+04
   3 F= -.15378974E+04 E0= -.15378974E+04  d E =-.153790E+04
   4 F= -.15375235E+04 E0= -.15375235E+04  d E =-.153752E+04
   5 F= -.15380107E+04 E0= -.15380107E+04  d E =-.153801E+04
   6 F= -.15377562E+04 E0= -.15377562E+04  d E =-.153776E+04
   7 F= -.15380666E+04 E0= -.15380666E+04  d E =-.153807E+04
   8 F= -.15379683E+04 E0= -.15379683E+04  d E =-.153797E+04
   9 F= -.15381115E+04 E0= -.15381115E+04  d E =-.153811E+04
  10 F= -.15380517E+04 E0= -.15380517E+04  d E =-.153805E+04
  11 F= -.15381328E+04 E0= -.15381328E+04  d E =-.153813E+04
  12 F= -.15381371E+04 E0= -.15381371E+04  d E =-.153814E+04
  13 F= -.15381196E+04 E0= -.15381196E+04  d E =-.153812E+04
  14 F= -.15381340E+04 E0= -.15381340E+04  d E =-.153813E+04
  15 F= -.15380996E+04 E0= -.15380996E+04  d E =-.153810E+04
  16 F= -.15381463E+04 E0= -.15381463E+04  d E =-.153815E+04
  17 F= -.15381193E+04 E0= -.15381193E+04  d E =-.153812E+04
  18 F= -.15381466E+04 E0= -.15381466E+04  d E =-.153815E+04
  19 F= -.15381398E+04 E0= -.15381398E+04  d E =-.153814E+04
  20 F= -.15381364E+04 E0= -.15381364E+04  d E =-.153814E+04
  21 F= -.15381290E+04 E0= -.15381290E+04  d E =-.153813E+04
  22 F= -.15381266E+04 E0= -.15381266E+04  d E =-.153813E+04
  23 F= -.15381154E+04 E0= -.15381154E+04  d E =-.153812E+04
   1 F= -.15381154E+04 E0= -.15381154E+04  d E =-.104139E-30
   1 F= -.15381466E+04 E0= -.15381466E+04  d E =-.240666E-34

       N       E                     dE             d eps       ncg     rms          rms(c)
...
DAV:   5    -0.153815149461E+04    0.97270E-02   -0.16827E-01   840   0.913E-01    0.781E-01
DAV:   6    -0.153815002327E+04    0.14713E-02   -0.40119E-02   848   0.421E-01    0.378E-01
DAV:   7    -0.153814762702E+04    0.23962E-02   -0.86208E-03   848   0.257E-01    0.169E-01
DAV:   8    -0.153814663787E+04    0.98915E-03   -0.39946E-03   960   0.256E-01    0.103E-01
DAV:   9    -0.153814668920E+04   -0.51328E-04   -0.41636E-03   816   0.140E-01    0.928E-02
DAV:  10    -0.153814662344E+04    0.65755E-04   -0.35517E-04   456   0.443E-02
   1 F= -.15381466E+04 E0= -.15381466E+04  d E =-.240666E-34

  free  energy   TOTEN  =     -1538.14662344 eV
  energy  without entropy=    -1538.14662344  energy(sigma->0) =    -1538.14662344
```

At this charge every ion could keep its nominal one. It started from PET-MAD's structure, slightly shaken. In 26 steps F fell by 0.74 eV, E0 ended at −1538.1466 eV, and the largest force ended at 0.259 eV/Å. Its electrons are even in number, and this run had no unpaired spins. The relaxation and the second sampling of k took 76 min of wall time on 16 CPU cores.

Its atoms are O 1 to 72, P 73 to 96, K 97 to 104, Rb 105 to 112 and Tl 113 to 121. These are the relaxed atoms nearest to the defect, and any others that moved far.

| Atom | From the defect (Å) | Offset x, y, z (Å) | Moved (Å) |
|---|---|---|---|
| Tl121 (the defect's) | 0.00 | 0.00 0.00 0.00 |  |
| O6 | 2.55 | 1.18 −1.19 1.92 | 0.20 |
| O48 | 2.58 | −0.51 −2.20 −1.25 | 0.22 |
| O22 | 2.79 | 1.07 2.50 0.62 | 0.07 |
| O56 | 2.91 | −0.60 1.35 −2.51 | 0.06 |
| K101 | 3.01 | −2.72 0.40 1.23 | 1.52 |
| Tl118 | 3.02 | 2.40 0.42 −1.78 | 0.64 |
| P78 | 3.28 | 0.23 2.71 1.83 | 0.07 |
| O54 | 3.30 | −1.24 2.51 1.74 | 0.11 |
| O24 | 3.37 | −2.83 1.39 −1.20 | 0.12 |
| P74 | 3.39 | 2.64 −0.91 1.91 | 0.12 |
| P80 | 3.41 | −2.08 1.13 −2.46 | 0.06 |
| P88 | 3.48 | 0.28 −2.40 −2.50 | 0.14 |
| O3 | 3.53 | 0.72 1.71 3.00 | 0.05 |
| O43 | 4.40 | −2.43 −0.71 3.60 | 0.32 |
| O46 | 4.91 | −4.66 −1.36 0.73 | 0.59 |
| O38 | 5.53 | −4.98 0.47 2.35 | 0.40 |
| P86 | 5.82 | −5.37 −1.05 2.00 | 0.48 |
| O63 | 5.97 | −4.67 −1.86 3.22 | 0.31 |
| O42 | 7.25 | −6.83 −1.25 2.10 | 0.52 |

These pairs are much closer than any of their kind in the perfect crystal: K–Tl at 3.01 Å, Tl–Tl at 3.02 Å and K–Rb at 3.28 Å.

VASP's levels round the last filled one were these, in eV.

```
 k-point     1 :       0.2300    0.2700   -0.2500
  band No.  band energies     occupation
    385      -0.1320      2.00000
    386      -0.1023      2.00000
    387      -0.0604      2.00000
    388       0.0558      2.00000
    389       0.1207      2.00000
    390       0.2277      2.00000
    391       4.2648      0.00000
    392       5.2709      0.00000
    393       5.3591      0.00000
    394       5.5729      0.00000
    395       5.7785      0.00000
    396       5.8237      0.00000
```

The mean potential at the atoms differs from the perfect cell's so that −0.154 eV is added to each, and the perfect cell's highest filled level, −0.106 eV, is taken away. The shares are from VASP's projections on the atoms.

| Band | Level (eV) | Filling | Atoms spanned | Largest shares |
|---|---|---|---|---|
| 390 | 0.18 | 1.00 | 6.8 | Tl116 34%, O30 9%, O31 8% |
| 391 | 4.22 | 0.00 | 4.1 | Tl121 36%, Tl118 29%, K101 15% |
| 392 | 5.22 | 0.00 | 8.2 | Tl118 31%, Tl121 11%, Tl117 7% |

VASP's potentials at the atoms were these, in eV.

```
       1 -79.0533       2 -79.0247       3 -78.9853       4 -79.1209       5 -76.8523
       6 -77.0919       7 -76.7213       8 -76.9271       9 -76.9217      10 -76.9347
      11 -76.7782      12 -76.8666      13 -79.0319      14 -79.0071      15 -78.9233
      16 -79.0774      17 -76.9591      18 -76.6983      19 -76.7222      20 -77.1463
      21 -76.7365      22 -76.9658      23 -76.7194      24 -77.1032      25 -79.0858
      26 -78.9197      27 -79.0306      28 -79.0327      29 -76.8946      30 -76.7128
      31 -76.6802      32 -76.8280      33 -76.7755      34 -76.7253      35 -76.8404
      36 -76.8748      37 -79.0368      38 -79.0925      39 -78.8973      40 -79.0118
      41 -76.8611      42 -76.7484      43 -76.9304      44 -77.1514      45 -76.9040
      46 -76.8762      47 -76.7495      48 -77.1229      49 -79.0789      50 -78.9198
      51 -78.9117      52 -79.1838      53 -77.3037      54 -76.9471      55 -76.7657
      56 -77.0668      57 -76.7805      58 -76.7474      59 -76.7516      60 -77.2445
      61 -79.1956      62 -78.9217      63 -78.9864      64 -79.1825      65 -76.9458
      66 -76.8884      67 -76.7727      68 -76.7950      69 -77.0056      70 -76.7568
      71 -76.9094      72 -76.8395      73 -91.9881      74 -92.0606      75 -91.8632
      76 -91.9784      77 -91.9209      78 -92.0274      79 -91.8241      80 -92.1298
      81 -91.9534      82 -91.8306      83 -91.8713      84 -91.9502      85 -92.0010
      86 -91.9429      87 -91.8645      88 -92.1678      89 -91.9386      90 -91.8337
      91 -91.8610      92 -92.2251      93 -92.1890      94 -91.9025      95 -91.9912
      96 -91.9445      97 -14.0592      98 -13.9132      99 -13.8579     100 -13.8803
     101 -14.4635     102 -13.6595     103 -13.9882     104 -13.7828     105 -14.3038
     106 -14.1901     107 -14.1549     108 -14.2120     109 -14.4426     110 -14.5910
     111 -14.3123     112 -14.3325     113 -92.3654     114 -92.5348     115 -92.5777
     116 -92.1343     117 -92.4874     118 -93.1405     119 -92.4810     120 -92.4266
     121 -93.0804
```

The point-charge model gives +0.218 eV for the images. Beyond 6.27 Å the 53 far atoms' potentials differ from the model's by −0.142 V, with a scatter of 0.089 V. So E_corr = 0.218 − (+1)(−0.142) = +0.359 eV.

E_defect − E_perfect = −1538.1466 − (−1484.4159) = −53.731 eV.

With the second sampling of k the same atoms gave this.

```
   1 F= -.15381291E+04 E0= -.15381291E+04  d E =-.549792E-30
```

There the difference is −1538.1291 − (−1484.3995) = −53.730 eV. The error bar is √(0.001² + 0.089² + 0.006²), which is rounded to 0.09 eV.

Against the pure elements, with E_F = 0, E_f = −53.731 + (0.359) − (−52.815) + (+1)(−0.576) = −1.13 ± 0.09 eV. It becomes −1.13 − (−1.49) = 0.36 eV when O-rich and −1.13 − (−0.11) = −1.03 eV when O-poor.

##### Charge 0

VASP printed this energy after each step of the relaxation, in eV, and then these last iterations.

```
   1 F= -.15324465E+04 E0= -.15324465E+04  d E =-.437133E-39  mag=     1.0000
   1 F= -.15332846E+04 E0= -.15332846E+04  d E =-.153328E+04  mag=     1.0000
   2 F= -.15333709E+04 E0= -.15333709E+04  d E =-.153337E+04  mag=     1.0000
   3 F= -.15333552E+04 E0= -.15333552E+04  d E =-.153336E+04  mag=     1.0000
   4 F= -.15328652E+04 E0= -.15328652E+04  d E =-.153287E+04  mag=     1.0000
   5 F= -.15338457E+04 E0= -.15338457E+04  d E =-.153385E+04  mag=     1.0000
   6 F= -.15330891E+04 E0= -.15330891E+04  d E =-.153309E+04  mag=     1.0000
   7 F= -.15340155E+04 E0= -.15340155E+04  d E =-.153402E+04  mag=     1.0000
   8 F= -.15337134E+04 E0= -.15337134E+04  d E =-.153371E+04  mag=     1.0000
   9 F= -.15340895E+04 E0= -.15340895E+04  d E =-.153409E+04  mag=     1.0000
  10 F= -.15339350E+04 E0= -.15339350E+04  d E =-.153394E+04  mag=     1.0000
  11 F= -.15341301E+04 E0= -.15341301E+04  d E =-.153413E+04  mag=     1.0000
  12 F= -.15340877E+04 E0= -.15340877E+04  d E =-.153409E+04  mag=     1.0000
  13 F= -.15341514E+04 E0= -.15341514E+04  d E =-.153415E+04  mag=     1.0000
  14 F= -.15341360E+04 E0= -.15341360E+04  d E =-.153414E+04  mag=     1.0000
  15 F= -.15341541E+04 E0= -.15341541E+04  d E =-.153415E+04  mag=     1.0000
  16 F= -.15341215E+04 E0= -.15341215E+04  d E =-.153412E+04  mag=     1.0000
  17 F= -.15341563E+04 E0= -.15341563E+04  d E =-.153416E+04  mag=     1.0000
  18 F= -.15341361E+04 E0= -.15341361E+04  d E =-.153414E+04  mag=     1.0000
  19 F= -.15341733E+04 E0= -.15341733E+04  d E =-.153417E+04  mag=     1.0000
  20 F= -.15341634E+04 E0= -.15341634E+04  d E =-.153416E+04  mag=     1.0000
  21 F= -.15341732E+04 E0= -.15341732E+04  d E =-.153417E+04  mag=     1.0000
  22 F= -.15341434E+04 E0= -.15341434E+04  d E =-.153414E+04  mag=     1.0000
  23 F= -.15341736E+04 E0= -.15341736E+04  d E =-.153417E+04  mag=     1.0000
  24 F= -.15341639E+04 E0= -.15341639E+04  d E =-.153416E+04  mag=     1.0000
  25 F= -.15341688E+04 E0= -.15341688E+04  d E =-.153417E+04  mag=     1.0000
  26 F= -.15341426E+04 E0= -.15341426E+04  d E =-.153414E+04  mag=     1.0000
   1 F= -.15341689E+04 E0= -.15341689E+04  d E =-.737681E-23  mag=     1.0000

       N       E                     dE             d eps       ncg     rms          rms(c)
...
DAV:   4    -0.153418043507E+04    0.44692E-01   -0.71744E-01  1808   0.176E+00    0.119E+00
DAV:   5    -0.153417314583E+04    0.72892E-02   -0.11335E-01  1688   0.746E-01    0.593E-01
DAV:   6    -0.153417097538E+04    0.21704E-02   -0.23266E-02  1776   0.371E-01    0.294E-01
DAV:   7    -0.153416935447E+04    0.16209E-02   -0.45033E-03  1680   0.187E-01    0.117E-01
DAV:   8    -0.153416885810E+04    0.49637E-03   -0.24687E-03  1696   0.177E-01    0.751E-02
DAV:   9    -0.153416887023E+04   -0.12132E-04   -0.21196E-03  1584   0.113E-01
   1 F= -.15341689E+04 E0= -.15341689E+04  d E =-.737681E-23  mag=     1.0000

  free  energy   TOTEN  =     -1534.16887023 eV
  energy  without entropy=    -1534.16887023  energy(sigma->0) =    -1534.16887023
```

It has 1 electron more than the nominal charges would give. It started from PET-MAD's structure, with the bonds round one or two ions bent to hold the extra charge, slightly shaken. In 28 steps F fell by 1.72 eV, E0 ended at −1534.1689 eV, and the largest force ended at 0.371 eV/Å. The cell's moment is 1.00 μB. The relaxation and the second sampling of k took 107 min of wall time on 16 CPU cores.

Its atoms are O 1 to 72, P 73 to 96, K 97 to 104, Rb 105 to 112 and Tl 113 to 121. These are the relaxed atoms nearest to the defect, and any others that moved far or hold much spin, with the moments that VASP found in their spheres.

| Atom | From the defect (Å) | Offset x, y, z (Å) | Moved (Å) | Moment (μB) |
|---|---|---|---|---|
| Tl121 (the defect's) | 0.00 | 0.00 0.00 0.00 |  | 0.16 |
| O6 | 2.68 | 1.05 −1.34 2.07 | 0.22 | 0.00 |
| O22 | 2.77 | 0.84 2.51 0.80 | 0.22 | 0.00 |
| O48 | 2.77 | −0.74 −2.46 −1.05 | 0.36 | 0.00 |
| O56 | 2.82 | −0.82 1.33 −2.34 | 0.15 | 0.00 |
| Tl118 | 2.99 | 2.46 −0.08 −1.69 | 0.95 | 0.15 |
| K101 | 3.08 | −2.75 0.23 1.38 | 1.41 | 0.08 |
| P78 | 3.34 | 0.04 2.64 2.04 | 0.14 | 0.00 |
| P74 | 3.40 | 2.51 −1.05 2.04 | 0.12 | 0.00 |
| P80 | 3.40 | −2.29 1.05 −2.28 | 0.10 | 0.00 |
| O54 | 3.48 | −1.43 2.45 2.01 | 0.20 | 0.01 |
| P88 | 3.49 | 0.06 −2.64 −2.28 | 0.24 | 0.00 |
| O24 | 3.51 | −3.07 1.33 −1.06 | 0.18 | 0.01 |
| O3 | 3.59 | 0.59 1.61 3.16 | 0.06 | 0.00 |
| O43 | 4.69 | −2.58 −0.86 3.83 | 0.37 | 0.00 |
| O46 | 5.09 | −4.79 −1.48 0.91 | 0.58 | 0.00 |
| O53 | 5.16 | 2.60 1.03 −4.34 | 0.46 | 0.01 |
| O60 | 5.20 | 4.91 1.31 −1.12 | 0.40 | 0.00 |
| O38 | 5.69 | −5.09 0.36 2.51 | 0.38 | 0.00 |
| P86 | 6.02 | −5.50 −1.16 2.17 | 0.47 | 0.00 |
| P92 | 6.17 | 5.57 1.07 −2.43 | 0.30 | 0.00 |
| O63 | 6.23 | −4.84 −1.98 3.40 | 0.34 | 0.00 |
| O69 | 7.08 | 3.52 3.25 −5.20 | 0.35 | 0.00 |
| O42 | 7.44 | −6.96 −1.33 2.27 | 0.51 | 0.00 |

These pairs are much closer than any of their kind in the perfect crystal: Tl–Tl at 2.99 Å and K–Tl at 3.08 Å.

VASP's levels round the last filled one were these, in eV.

```
 spin component 1
 k-point     1 :       0.2300    0.2700   -0.2500
  band No.  band energies     occupation
    386      -0.1797      1.00000
    387      -0.0489      1.00000
    388       0.0148      1.00000
    389       0.1851      1.00000
    390       0.3116      1.00000
    391       3.8410      1.00000
    392       5.2293      0.00000
    393       5.3759      0.00000
    394       5.5241      0.00000
    395       5.7108      0.00000
    396       5.7776      0.00000
    397       5.8865      0.00000
 spin component 2
 k-point     1 :       0.2300    0.2700   -0.2500
  band No.  band energies     occupation
    385      -0.1814      1.00000
    386      -0.1735      1.00000
    387      -0.0453      1.00000
    388       0.0184      1.00000
    389       0.1919      1.00000
    390       0.5264      1.00000
    391       4.7952      0.00000
    392       5.3702      0.00000
    393       5.4745      0.00000
    394       5.5940      0.00000
    395       5.7338      0.00000
    396       5.8059      0.00000
```

The mean potential at the atoms differs from the perfect cell's so that −0.144 eV is added to each, and the perfect cell's highest filled level, −0.106 eV, is taken away. The shares are from VASP's projections on the atoms.

| Spin | Band | Level (eV) | Filling | Atoms spanned | Largest shares |
|---|---|---|---|---|---|
| up | 389 | 0.15 | 1.00 | 6.1 | Tl116 36%, O30 9%, O31 9% |
| up | 390 | 0.27 | 1.00 | 9 | Tl121 25%, Tl118 15%, O6 8% |
| up | 391 | 3.80 | 1.00 | 4.1 | Tl121 34%, Tl118 33%, K101 14% |
| up | 392 | 5.19 | 0.00 | 10.1 | Tl118 24%, Tl121 14%, Tl117 12% |
| down | 389 | 0.15 | 1.00 | 5.3 | Tl116 39%, O30 10%, O31 9% |
| down | 390 | 0.49 | 1.00 | 6.3 | Tl121 32%, Tl118 18%, O6 8% |
| down | 391 | 4.76 | 0.00 | 5 | Tl121 30%, Tl118 30%, K101 12% |

E_defect − E_perfect = −1534.1689 − (−1484.4159) = −49.753 eV.

With the second sampling of k the same atoms gave this.

```
   1 F= -.15341494E+04 E0= -.15341494E+04  d E =-.194443E-11  mag=     1.0000
```

There the difference is −1534.1494 − (−1484.3995) = −49.750 eV. The error bar is √(0.003² + 0.011²), which is rounded to 0.01 eV.

Against the pure elements, with E_F = 0, E_f = −49.753 − (−52.815) = 3.06 ± 0.01 eV. It becomes 3.06 − (−1.49) = 4.55 eV when O-rich and 3.06 − (−0.11) = 3.17 eV when O-poor.

##### Charge −1

VASP printed this energy after each step of the relaxation, in eV, and then these last iterations.

```
   1 F= -.15272638E+04 E0= -.15272638E+04  d E =-.122852E-03
   1 F= -.15280958E+04 E0= -.15280958E+04  d E =-.152810E+04
   2 F= -.15283284E+04 E0= -.15283284E+04  d E =-.152833E+04
   3 F= -.15282719E+04 E0= -.15282719E+04  d E =-.152827E+04
   4 F= -.15289283E+04 E0= -.15289283E+04  d E =-.152893E+04
   5 F= -.15291701E+04 E0= -.15291701E+04  d E =-.152917E+04
   6 F= -.15288662E+04 E0= -.15288662E+04  d E =-.152887E+04
   7 F= -.15293800E+04 E0= -.15293800E+04  d E =-.152938E+04
   8 F= -.15292935E+04 E0= -.15292935E+04  d E =-.152929E+04
   9 F= -.15294954E+04 E0= -.15294954E+04  d E =-.152950E+04
  10 F= -.15292802E+04 E0= -.15292802E+04  d E =-.152928E+04
  11 F= -.15295388E+04 E0= -.15295388E+04  d E =-.152954E+04
  12 F= -.15294818E+04 E0= -.15294818E+04  d E =-.152948E+04
  13 F= -.15295887E+04 E0= -.15295887E+04  d E =-.152959E+04
  14 F= -.15294670E+04 E0= -.15294670E+04  d E =-.152947E+04
  15 F= -.15296155E+04 E0= -.15296155E+04  d E =-.152962E+04
  16 F= -.15295411E+04 E0= -.15295411E+04  d E =-.152954E+04
  17 F= -.15296308E+04 E0= -.15296308E+04  d E =-.152963E+04
  18 F= -.15296157E+04 E0= -.15296157E+04  d E =-.152962E+04
  19 F= -.15296260E+04 E0= -.15296260E+04  d E =-.152963E+04
  20 F= -.15295829E+04 E0= -.15295829E+04  d E =-.152958E+04
  21 F= -.15296398E+04 E0= -.15296398E+04  d E =-.152964E+04
  22 F= -.15296072E+04 E0= -.15296072E+04  d E =-.152961E+04
  23 F= -.15296489E+04 E0= -.15296489E+04  d E =-.152965E+04
  24 F= -.15296323E+04 E0= -.15296323E+04  d E =-.152963E+04
  25 F= -.15296476E+04 E0= -.15296476E+04  d E =-.152965E+04
  26 F= -.15296108E+04 E0= -.15296108E+04  d E =-.152961E+04
  27 F= -.15296511E+04 E0= -.15296511E+04  d E =-.152965E+04
  28 F= -.15296438E+04 E0= -.15296438E+04  d E =-.152964E+04
  29 F= -.15296473E+04 E0= -.15296473E+04  d E =-.152965E+04
  30 F= -.15296281E+04 E0= -.15296281E+04  d E =-.152963E+04
   1 F= -.15296279E+04 E0= -.15296279E+04  d E =-.229880E-29
   1 F= -.15296512E+04 E0= -.15296512E+04  d E =-.682856E-31

       N       E                     dE             d eps       ncg     rms          rms(c)
...
DAV:   5    -0.152965685856E+04    0.18951E-01   -0.14090E-01   848   0.875E-01    0.740E-01
DAV:   6    -0.152965472655E+04    0.21320E-02   -0.36543E-02   848   0.403E-01    0.353E-01
DAV:   7    -0.152965224789E+04    0.24787E-02   -0.10182E-02   848   0.288E-01    0.168E-01
DAV:   8    -0.152965104151E+04    0.12064E-02   -0.61936E-03  1000   0.288E-01    0.988E-02
DAV:   9    -0.152965121685E+04   -0.17534E-03   -0.35090E-03   848   0.113E-01    0.108E-01
DAV:  10    -0.152965116803E+04    0.48818E-04   -0.13317E-04   440   0.299E-02
   1 F= -.15296512E+04 E0= -.15296512E+04  d E =-.682856E-31

  free  energy   TOTEN  =     -1529.65116803 eV
  energy  without entropy=    -1529.65116803  energy(sigma->0) =    -1529.65116803
```

It has 2 electrons more than the nominal charges would give. It started from PET-MAD's structure, slightly shaken. In 33 steps F fell by 2.39 eV, E0 ended at −1529.6512 eV, and the largest force ended at 0.163 eV/Å. Its electrons are even in number, and this run had no unpaired spins. The relaxation and the second sampling of k took 50 min of wall time on 16 CPU cores.

Its atoms are O 1 to 72, P 73 to 96, K 97 to 104, Rb 105 to 112 and Tl 113 to 121. These are the relaxed atoms nearest to the defect, and any others that moved far.

| Atom | From the defect (Å) | Offset x, y, z (Å) | Moved (Å) |
|---|---|---|---|
| Tl121 (the defect's) | 0.00 | 0.00 0.00 0.00 |  |
| O6 | 2.71 | 0.98 −1.45 2.07 | 0.28 |
| O22 | 2.73 | 0.70 2.51 0.80 | 0.29 |
| O56 | 2.83 | −0.96 1.28 −2.34 | 0.17 |
| Tl118 | 2.93 | 2.12 −0.21 −2.02 | 1.08 |
| O48 | 2.95 | −1.03 −2.58 −0.99 | 0.46 |
| K101 | 3.12 | −2.81 0.10 1.36 | 1.30 |
| P78 | 3.31 | −0.10 2.60 2.05 | 0.16 |
| P74 | 3.38 | 2.43 −1.14 2.06 | 0.17 |
| P80 | 3.46 | −2.42 1.00 −2.27 | 0.12 |
| P88 | 3.54 | −0.16 −2.79 −2.16 | 0.35 |
| O54 | 3.54 | −1.57 2.42 2.06 | 0.25 |
| O3 | 3.54 | 0.47 1.56 3.15 | 0.08 |
| O2 | 3.59 | 2.63 0.43 2.41 | 0.11 |
| O44 | 3.66 | 1.31 −2.75 −2.02 | 0.52 |
| O4 | 5.09 | −0.57 −4.21 −2.80 | 0.31 |
| O46 | 5.23 | −4.93 −1.49 0.90 | 0.55 |
| O53 | 5.39 | 2.38 1.20 −4.68 | 0.86 |
| O38 | 5.78 | −5.18 0.33 2.54 | 0.31 |
| P93 | 5.81 | 3.24 2.32 −4.23 | 0.43 |
| P86 | 6.14 | −5.61 −1.18 2.18 | 0.42 |
| O69 | 7.16 | 3.54 3.37 −5.23 | 0.60 |
| O20 | 7.34 | 6.78 1.23 −2.54 | 0.31 |
| O42 | 7.56 | −7.08 −1.35 2.28 | 0.46 |

These pairs are much closer than any of their kind in the perfect crystal: Tl–Tl at 2.93 Å, K–Tl at 3.12 Å and Tl–Tl at 3.16 Å.

VASP's levels round the last filled one were these, in eV.

```
 k-point     1 :       0.2300    0.2700   -0.2500
  band No.  band energies     occupation
    386      -0.1672      2.00000
    387      -0.0623      2.00000
    388      -0.0366      2.00000
    389       0.1854      2.00000
    390       0.5918      2.00000
    391       4.4048      2.00000
    392       5.2460      0.00000
    393       5.3913      0.00000
    394       5.5243      0.00000
    395       5.6479      0.00000
    396       5.8030      0.00000
    397       5.8494      0.00000
```

The mean potential at the atoms differs from the perfect cell's so that −0.127 eV is added to each, and the perfect cell's highest filled level, −0.106 eV, is taken away. The shares are from VASP's projections on the atoms.

| Band | Level (eV) | Filling | Atoms spanned | Largest shares |
|---|---|---|---|---|
| 389 | 0.16 | 1.00 | 5.1 | Tl116 40%, O31 9%, O71 9% |
| 390 | 0.57 | 1.00 | 6.2 | Tl121 31%, Tl118 21%, O6 8% |
| 391 | 4.38 | 1.00 | 5.1 | Tl118 29%, Tl121 27%, Tl117 16% |
| 392 | 5.22 | 0.00 | 10.2 | Tl118 25%, Tl117 14%, Tl121 10% |

VASP's potentials at the atoms were these, in eV.

```
       1 -79.1165       2 -79.0139       3 -79.0529       4 -79.0677       5 -76.9227
       6 -76.8042       7 -76.8345       8 -77.1167       9 -76.8182      10 -76.7546
      11 -76.8525      12 -77.0717      13 -79.1051      14 -79.0273      15 -79.0064
      16 -79.1707      17 -77.0858      18 -76.8863      19 -76.7965      20 -76.9538
      21 -76.8791      22 -76.9442      23 -76.7636      24 -77.1234      25 -79.1506
      26 -79.0274      27 -78.9482      28 -79.1500      29 -76.8263      30 -76.8866
      31 -76.7830      32 -76.9696      33 -76.9710      34 -76.7495      35 -76.9258
      36 -76.9790      37 -79.0735      38 -79.1723      39 -79.0259      40 -79.1742
      41 -76.9325      42 -76.9213      43 -76.8815      44 -76.8676      45 -77.0864
      46 -76.9931      47 -76.7767      48 -76.7319      49 -79.0651      50 -79.0728
      51 -79.0125      52 -79.0271      53 -76.7623      54 -76.9217      55 -76.8927
      56 -77.0928      57 -76.8781      58 -77.0033      59 -76.9088      60 -76.8963
      61 -79.0751      62 -78.9068      63 -79.0557      64 -79.0667      65 -77.0688
      66 -77.0118      67 -76.8904      68 -76.8883      69 -76.7189      70 -76.9402
      71 -76.8375      72 -76.9508      73 -91.9590      74 -91.8986      75 -91.9549
      76 -92.1598      77 -92.0376      78 -92.0389      79 -91.8993      80 -92.1824
      81 -92.1065      82 -91.9254      83 -91.9593      84 -92.0747      85 -92.1509
      86 -92.0882      87 -91.9674      88 -91.9174      89 -92.0030      90 -92.0353
      91 -92.0172      92 -92.0676      93 -91.9626      94 -92.0537      95 -91.9846
      96 -92.0294      97 -14.2768      98 -13.9803      99 -13.8238     100 -14.1170
     101 -14.0383     102 -13.7620     103 -13.9327     104 -13.6408     105 -14.2781
     106 -14.2173     107 -14.4981     108 -14.6393     109 -14.5841     110 -14.6843
     111 -14.4831     112 -14.2817     113 -92.5454     114 -92.7691     115 -92.5438
     116 -92.2451     117 -92.0731     118 -91.6921     119 -92.5459     120 -92.5952
     121 -91.5220
```

The point-charge model gives +0.218 eV for the images. Beyond 6.27 Å the 55 far atoms' potentials differ from the model's by −0.187 V, with a scatter of 0.114 V. So E_corr = 0.218 − (−1)(−0.187) = +0.031 eV.

E_defect − E_perfect = −1529.6512 − (−1484.4159) = −45.235 eV.

With the second sampling of k the same atoms gave this.

```
   1 F= -.15296250E+04 E0= -.15296250E+04  d E =-.886196E-33
```

There the difference is −1529.6250 − (−1484.3995) = −45.225 eV. The error bar is √(0.010² + 0.114² + 0.006²), which is rounded to 0.12 eV.

Against the pure elements, with E_F = 0, E_f = −45.235 + (0.031) − (−52.815) + (−1)(−0.576) = 8.19 ± 0.12 eV. It becomes 8.19 − (−1.49) = 9.68 eV when O-rich and 8.19 − (−0.11) = 8.29 eV when O-poor.

##### Its transition levels

Its lowest states cross where E_F = (3.06 − (−1.13))/1 = 4.19 eV, from +1 to 0 and E_F = (8.19 − (3.06))/1 = 5.12 eV, from 0 to −1.

#### The Tl-on-K antisite, on site K1

##### Charge +2, started with one Tl oxidised by two

VASP printed this energy after each step of the relaxation, in eV, and then these last iterations.

```
   1 F= -.15261341E+04 E0= -.15261246E+04  d E =-.191363E-01
   1 F= -.15286377E+04 E0= -.15286267E+04  d E =-.152864E+04
   2 F= -.15272315E+04 E0= -.15272207E+04  d E =-.152723E+04
   3 F= -.15290346E+04 E0= -.15290239E+04  d E =-.152903E+04
   4 F= -.15284438E+04 E0= -.15284354E+04  d E =-.152844E+04
   5 F= -.15291344E+04 E0= -.15291246E+04  d E =-.152913E+04
   6 F= -.15290132E+04 E0= -.15290047E+04  d E =-.152901E+04
   7 F= -.15292773E+04 E0= -.15292679E+04  d E =-.152928E+04
   8 F= -.15291393E+04 E0= -.15291313E+04  d E =-.152914E+04
   9 F= -.15293413E+04 E0= -.15293322E+04  d E =-.152934E+04
  10 F= -.15292685E+04 E0= -.15292624E+04  d E =-.152927E+04
  11 F= -.15293733E+04 E0= -.15293651E+04  d E =-.152937E+04
  12 F= -.15294035E+04 E0= -.15293970E+04  d E =-.152940E+04
  13 F= -.15293823E+04 E0= -.15293786E+04  d E =-.152938E+04
  14 F= -.15294308E+04 E0= -.15294253E+04  d E =-.152943E+04
  15 F= -.15294696E+04 E0= -.15294665E+04  d E =-.152947E+04
  16 F= -.15294172E+04 E0= -.15294168E+04  d E =-.152942E+04
  17 F= -.15295044E+04 E0= -.15295024E+04  d E =-.152950E+04
  18 F= -.15295741E+04 E0= -.15295741E+04  d E =-.152957E+04
  19 F= -.15295103E+04 E0= -.15295103E+04  d E =-.152951E+04
  20 F= -.15296158E+04 E0= -.15296158E+04  d E =-.152962E+04
  21 F= -.15296270E+04 E0= -.15296270E+04  d E =-.152963E+04
  22 F= -.15295655E+04 E0= -.15295655E+04  d E =-.152957E+04
  23 F= -.15296815E+04 E0= -.15296815E+04  d E =-.152968E+04
  24 F= -.15297331E+04 E0= -.15297331E+04  d E =-.152973E+04
  25 F= -.15296761E+04 E0= -.15296761E+04  d E =-.152968E+04
  26 F= -.15297598E+04 E0= -.15297598E+04  d E =-.152976E+04
  27 F= -.15297801E+04 E0= -.15297801E+04  d E =-.152978E+04
  28 F= -.15297405E+04 E0= -.15297405E+04  d E =-.152974E+04
  29 F= -.15297930E+04 E0= -.15297930E+04  d E =-.152979E+04
  30 F= -.15297626E+04 E0= -.15297626E+04  d E =-.152976E+04
  31 F= -.15298010E+04 E0= -.15298010E+04  d E =-.152980E+04
  32 F= -.15297906E+04 E0= -.15297906E+04  d E =-.152979E+04
  33 F= -.15298007E+04 E0= -.15298007E+04  d E =-.152980E+04
  34 F= -.15297753E+04 E0= -.15297753E+04  d E =-.152978E+04
  35 F= -.15298056E+04 E0= -.15298056E+04  d E =-.152981E+04
  36 F= -.15297883E+04 E0= -.15297883E+04  d E =-.152979E+04
  37 F= -.15298025E+04 E0= -.15298025E+04  d E =-.152980E+04
  38 F= -.15297654E+04 E0= -.15297654E+04  d E =-.152977E+04
   1 F= -.15298025E+04 E0= -.15298025E+04  d E =-.133467E-14

       N       E                     dE             d eps       ncg     rms          rms(c)
...
DAV:   5    -0.152980890342E+04    0.80546E-02   -0.15895E-01   832   0.883E-01    0.777E-01
DAV:   6    -0.152980611667E+04    0.27868E-02   -0.43279E-02   832   0.433E-01    0.367E-01
DAV:   7    -0.152980356868E+04    0.25480E-02   -0.87040E-03   832   0.236E-01    0.175E-01
DAV:   8    -0.152980250700E+04    0.10617E-02   -0.45600E-03   936   0.238E-01    0.733E-02
DAV:   9    -0.152980256573E+04   -0.58727E-04   -0.24200E-03   808   0.101E-01    0.829E-02
DAV:  10    -0.152980251879E+04    0.46940E-04   -0.16378E-04   448   0.313E-02
   1 F= -.15298025E+04 E0= -.15298025E+04  d E =-.133467E-14

  free  energy   TOTEN  =     -1529.80251879 eV
  energy  without entropy=    -1529.80251879  energy(sigma->0) =    -1529.80251879
```

It has 2 holes more than the nominal charges would give. It started from the atoms of charge 0, with that cation's neighbours drawn in. In 40 steps F fell by 3.67 eV, E0 ended at −1529.8025 eV, and the largest force ended at 0.231 eV/Å. Its electrons are even in number, and this run had no unpaired spins. The relaxation and the second sampling of k took 66 min of wall time on 16 CPU cores.

Its atoms are O 1 to 72, P 73 to 96, K 97 to 103, Rb 104 to 111 and Tl 112 to 120. These are the relaxed atoms nearest to the defect, and any others that moved far.

| Atom | From the defect (Å) | Offset x, y, z (Å) | Moved (Å) |
|---|---|---|---|
| Tl112 (the defect's) | 0.00 | 0.00 0.00 0.00 | 0.37 |
| O7 | 2.31 | −0.45 −0.53 2.21 | 0.88 |
| O60 | 2.37 | −1.18 1.26 −1.62 | 0.49 |
| O18 | 2.39 | 0.12 2.19 0.96 | 0.40 |
| O10 | 2.46 | −2.36 −0.71 −0.02 | 0.67 |
| O12 | 2.62 | 0.48 −1.94 −1.70 | 0.21 |
| O42 | 2.80 | 2.29 −0.89 1.36 | 0.13 |
| P90 | 3.29 | 1.55 2.65 1.20 | 0.15 |
| P92 | 3.33 | −0.70 1.13 −3.06 | 0.19 |
| O26 | 3.34 | −0.89 −2.83 1.52 | 0.32 |
| P83 | 3.39 | −1.27 −1.74 2.62 | 0.58 |
| Tl114 | 3.45 | 2.93 0.51 −1.76 | 0.26 |
| O58 | 3.56 | 2.49 2.55 0.06 | 0.22 |
| P74 | 3.58 | −3.35 −0.59 1.10 | 0.49 |
| O20 | 3.64 | 0.75 1.37 −3.28 | 0.31 |
| O27 | 3.94 | −2.82 −1.46 2.35 | 0.49 |
| O8 | 4.35 | 2.85 −1.92 −2.67 | 0.34 |
| O35 | 4.72 | −1.12 −2.22 4.00 | 0.85 |
| O6 | 4.94 | −4.77 −0.95 0.87 | 0.63 |
| O17 | 5.55 | 3.61 0.88 −4.12 | 0.57 |
| O24 | 5.95 | 5.59 1.12 −1.71 | 0.38 |
| P81 | 6.59 | 4.38 2.14 −4.43 | 0.34 |
| O33 | 7.33 | −2.12 3.56 6.04 | 0.57 |
| O56 | 7.84 | −7.21 1.35 −2.77 | 0.34 |

These pairs are much closer than any of their kind in the perfect crystal: Tl–Tl at 3.45 Å.

VASP's levels round the last filled one were these, in eV.

```
 k-point     1 :       0.2300    0.2700   -0.2500
  band No.  band energies     occupation
    381      -0.2603      2.00000
    382      -0.2417      2.00000
    383      -0.0522      2.00000
    384      -0.0013      2.00000
    385       0.0682      2.00000
    386       0.1659      2.00000
    387       0.9523      0.00000
    388       5.3140      0.00000
    389       5.4269      0.00000
    390       5.5750      0.00000
    391       5.6171      0.00000
    392       5.7064      0.00000
```

The mean potential at the atoms differs from the perfect cell's so that −0.090 eV is added to each, and the perfect cell's highest filled level, −0.106 eV, is taken away. The shares are from VASP's projections on the atoms.

| Band | Level (eV) | Filling | Atoms spanned | Largest shares |
|---|---|---|---|---|
| 386 | 0.18 | 1.00 | 11.8 | Tl116 24%, Tl114 7%, O31 7% |
| 387 | 0.97 | 0.00 | 5.7 | Tl112 37%, Tl114 14%, O60 7% |

VASP's potentials at the atoms were these, in eV.

```
       1 -78.9513       2 -79.1724       3 -78.9802       4 -78.9479       5 -76.6770
       6 -77.0836       7 -77.8884       8 -77.3447       9 -76.8297      10 -77.5903
      11 -76.8934      12 -77.5712      13 -79.1272      14 -78.8686      15 -79.0296
      16 -78.9466      17 -77.2585      18 -77.8409      19 -76.7353      20 -77.1196
      21 -76.7377      22 -76.7593      23 -76.7056      24 -77.0440      25 -79.0650
      26 -79.2343      27 -79.2808      28 -79.0492      29 -76.8434      30 -76.7833
      31 -76.7158      32 -76.7136      33 -76.8573      34 -76.7313      35 -77.1545
      36 -76.6957      37 -79.0010      38 -79.0022      39 -79.1275      40 -79.1634
      41 -76.8324      42 -77.0292      43 -76.7633      44 -76.9571      45 -76.9644
      46 -76.9961      47 -76.8412      48 -76.7851      49 -78.9218      50 -79.2362
      51 -78.9873      52 -79.1753      53 -76.9399      54 -76.6908      55 -76.8870
      56 -77.0351      57 -76.8103      58 -77.0939      59 -76.9271      60 -77.9286
      61 -79.2528      62 -78.9898      63 -79.0053      64 -79.0319      65 -76.9187
      66 -76.9034      67 -76.9658      68 -76.7632      69 -76.7915      70 -76.7992
      71 -76.8034      72 -76.7230      73 -91.9057      74 -92.3201      75 -91.9346
      76 -92.3883      77 -91.8095      78 -91.8272      79 -91.8236      80 -92.0456
      81 -92.0651      82 -91.8665      83 -92.4169      84 -91.8273      85 -92.0403
      86 -92.0507      87 -91.9556      88 -91.9217      89 -91.9552      90 -92.3801
      91 -92.0564      92 -92.4235      93 -91.9887      94 -91.9624      95 -91.8906
      96 -91.8573      97 -14.2437      98 -13.8094      99 -14.0101     100 -14.1801
     101 -13.8501     102 -14.1580     103 -13.8037     104 -14.2643     105 -14.4370
     106 -14.5080     107 -14.3437     108 -14.3669     109 -14.1608     110 -14.2075
     111 -14.2993     112 -94.0975     113 -92.6527     114 -92.9869     115 -92.5971
     116 -92.1933     117 -92.3909     118 -92.6581     119 -92.3967     120 -92.5699
```

The point-charge model gives +0.871 eV for the images. Beyond 6.27 Å the 51 far atoms' potentials differ from the model's by −0.072 V, with a scatter of 0.114 V. So E_corr = 0.871 − (+2)(−0.072) = +1.015 eV.

E_defect − E_perfect = −1529.8025 − (−1484.4159) = −45.387 eV.

With the second sampling of k the same atoms gave this.

```
   1 F= -.15297815E+04 E0= -.15297815E+04  d E =-.588250E-19
```

There the difference is −1529.7815 − (−1484.3995) = −45.382 eV. The error bar is √(0.005² + 0.227² + 0.009²), which is rounded to 0.23 eV.

Against the pure elements, with E_F = 0, E_f = −45.387 + (1.015) + (−5.710) − (−52.815) + (+2)(−0.576) = 1.58 ± 0.23 eV. It becomes 1.58 + (−3.78) − (−1.49) = −0.71 eV when O-rich and 1.58 + (−2.40) − (−0.11) = −0.71 eV when O-poor.

##### Charge 0

VASP printed this energy after each step of the relaxation, in eV, and then these last iterations.

```
   1 F= -.15291122E+04 E0= -.15291122E+04  d E =-.143894E-31
   1 F= -.15284086E+04 E0= -.15284086E+04  d E =-.152841E+04
   2 F= -.15290464E+04 E0= -.15290464E+04  d E =-.152905E+04
   3 F= -.15291781E+04 E0= -.15291781E+04  d E =-.152918E+04
   4 F= -.15291124E+04 E0= -.15291124E+04  d E =-.152911E+04
   5 F= -.15291925E+04 E0= -.15291925E+04  d E =-.152919E+04
   6 F= -.15291447E+04 E0= -.15291447E+04  d E =-.152914E+04
   7 F= -.15291920E+04 E0= -.15291920E+04  d E =-.152919E+04
   8 F= -.15291886E+04 E0= -.15291886E+04  d E =-.152919E+04
   9 F= -.15291859E+04 E0= -.15291859E+04  d E =-.152919E+04
  10 F= -.15291741E+04 E0= -.15291741E+04  d E =-.152917E+04
  11 F= -.15291760E+04 E0= -.15291760E+04  d E =-.152918E+04
  12 F= -.15291568E+04 E0= -.15291568E+04  d E =-.152916E+04
   1 F= -.15291568E+04 E0= -.15291568E+04  d E =-.335109E-34
   1 F= -.15291927E+04 E0= -.15291927E+04  d E =-.787255E-32

       N       E                     dE             d eps       ncg     rms          rms(c)
...
DAV:   5    -0.152920703968E+04    0.15239E-01   -0.20077E-01   832   0.990E-01    0.963E-01
DAV:   6    -0.152919991517E+04    0.71245E-02   -0.67078E-02   832   0.566E-01    0.444E-01
DAV:   7    -0.152919493479E+04    0.49804E-02   -0.21254E-02   848   0.399E-01    0.203E-01
DAV:   8    -0.152919243447E+04    0.25003E-02   -0.10989E-02  1064   0.449E-01    0.128E-01
DAV:   9    -0.152919284354E+04   -0.40907E-03   -0.77047E-03   832   0.174E-01    0.173E-01
DAV:  10    -0.152919267279E+04    0.17075E-03   -0.32923E-04   456   0.455E-02
   1 F= -.15291927E+04 E0= -.15291927E+04  d E =-.787255E-32

  free  energy   TOTEN  =     -1529.19267279 eV
  energy  without entropy=    -1529.19267279  energy(sigma->0) =    -1529.19267279
```

At this charge every ion could keep its nominal one. It started from PET-MAD's structure, slightly shaken. In 15 steps F fell by 0.08 eV, E0 ended at −1529.1927 eV, and the largest force ended at 0.416 eV/Å. Its electrons are even in number, and this run had no unpaired spins. The relaxation and the second sampling of k took 23 min of wall time on 16 CPU cores.

Its atoms are O 1 to 72, P 73 to 96, K 97 to 103, Rb 104 to 111 and Tl 112 to 120. These are the relaxed atoms nearest to the defect, and any others that moved far.

| Atom | From the defect (Å) | Offset x, y, z (Å) | Moved (Å) |
|---|---|---|---|
| Tl112 (the defect's) | 0.00 | 0.00 0.00 0.00 | 0.06 |
| O18 | 2.82 | 0.16 2.64 0.97 | 0.06 |
| O7 | 2.85 | −0.73 −0.54 2.70 | 0.03 |
| O12 | 2.88 | 0.89 −1.85 −2.02 | 0.05 |
| O42 | 2.88 | 2.54 −0.87 1.05 | 0.04 |
| O10 | 2.94 | −2.80 −0.88 −0.17 | 0.05 |
| O60 | 2.97 | −1.50 1.51 −2.06 | 0.07 |
| O26 | 3.18 | −0.96 −2.66 1.46 | 0.02 |
| P90 | 3.44 | 1.63 2.85 1.02 | 0.02 |
| P83 | 3.58 | −1.52 −1.80 2.70 | 0.02 |
| P92 | 3.60 | −0.70 1.29 −3.29 | 0.03 |
| O58 | 3.61 | 2.46 2.64 −0.19 | 0.02 |
| O39 | 3.66 | 2.16 1.93 2.24 | 0.01 |
| O2 | 3.69 | −3.24 0.89 1.52 | 0.01 |

VASP's levels round the last filled one were these, in eV.

```
 k-point     1 :       0.2300    0.2700   -0.2500
  band No.  band energies     occupation
    382      -0.1973      2.00000
    383      -0.1251      2.00000
    384      -0.1022      2.00000
    385      -0.0563      2.00000
    386       0.0142      2.00000
    387       0.0573      2.00000
    388       5.2635      0.00000
    389       5.4874      0.00000
    390       5.5811      0.00000
    391       5.6719      0.00000
    392       5.7754      0.00000
    393       5.8631      0.00000
```

The mean potential at the atoms differs from the perfect cell's so that −0.123 eV is added to each, and the perfect cell's highest filled level, −0.106 eV, is taken away. The shares are from VASP's projections on the atoms.

| Band | Level (eV) | Filling | Atoms spanned | Largest shares |
|---|---|---|---|---|
| 387 | 0.04 | 1.00 | 8.7 | Tl120 29%, O35 10%, O45 7% |
| 388 | 5.25 | 0.00 | 11.2 | Tl112 20%, Tl114 20%, Tl113 5% |

E_defect − E_perfect = −1529.1927 − (−1484.4159) = −44.777 eV.

With the second sampling of k the same atoms gave this.

```
   1 F= -.15291767E+04 E0= -.15291767E+04  d E =-.217746E-30
```

There the difference is −1529.1767 − (−1484.3995) = −44.777 eV. The error bar is √(0.000² + 0.006²), which is rounded to 0.01 eV.

Against the pure elements, with E_F = 0, E_f = −44.777 + (−5.710) − (−52.815) = 2.33 ± 0.01 eV. It becomes 2.33 + (−3.78) − (−1.49) = 0.04 eV when O-rich and 2.33 + (−2.40) − (−0.11) = 0.04 eV when O-poor.

##### Charge −1

VASP printed this energy after each step of the relaxation, in eV, and then these last iterations.

```
   1 F= -.15226042E+04 E0= -.15226042E+04  d E =-.730210E-11  mag=     0.9999
   1 F= -.15225321E+04 E0= -.15225321E+04  d E =-.152253E+04  mag=     1.0002
   2 F= -.15233786E+04 E0= -.15233786E+04  d E =-.152338E+04  mag=     1.0000
   3 F= -.15241372E+04 E0= -.15241372E+04  d E =-.152414E+04  mag=     0.9996
   4 F= -.15238746E+04 E0= -.15238746E+04  d E =-.152387E+04  mag=     0.9998
   5 F= -.15243383E+04 E0= -.15243383E+04  d E =-.152434E+04  mag=     1.0002
   6 F= -.15236614E+04 E0= -.15236614E+04  d E =-.152366E+04  mag=     1.0002
   7 F= -.15243923E+04 E0= -.15243923E+04  d E =-.152439E+04  mag=     1.0001
   8 F= -.15243048E+04 E0= -.15243048E+04  d E =-.152430E+04  mag=     0.9998
   9 F= -.15244460E+04 E0= -.15244460E+04  d E =-.152445E+04  mag=     1.0000
  10 F= -.15243401E+04 E0= -.15243401E+04  d E =-.152434E+04  mag=     1.0000
  11 F= -.15244712E+04 E0= -.15244712E+04  d E =-.152447E+04  mag=     1.0000
  12 F= -.15244271E+04 E0= -.15244271E+04  d E =-.152443E+04  mag=     1.0001
  13 F= -.15244810E+04 E0= -.15244810E+04  d E =-.152448E+04  mag=     1.0000
  14 F= -.15244647E+04 E0= -.15244647E+04  d E =-.152446E+04  mag=     1.0000
  15 F= -.15244786E+04 E0= -.15244786E+04  d E =-.152448E+04  mag=     1.0000
  16 F= -.15244403E+04 E0= -.15244403E+04  d E =-.152444E+04  mag=     1.0000
  17 F= -.15244791E+04 E0= -.15244791E+04  d E =-.152448E+04  mag=     1.0000
  18 F= -.15244703E+04 E0= -.15244703E+04  d E =-.152447E+04  mag=     1.0000
  19 F= -.15244774E+04 E0= -.15244774E+04  d E =-.152448E+04  mag=     1.0000
  20 F= -.15244473E+04 E0= -.15244473E+04  d E =-.152445E+04  mag=     1.0000
   1 F= -.15244774E+04 E0= -.15244774E+04  d E =-.190528E-13  mag=     1.0000

       N       E                     dE             d eps       ncg     rms          rms(c)
...
DAV:   5    -0.152448173219E+04    0.49196E-02   -0.10209E-01  1664   0.714E-01    0.598E-01
DAV:   6    -0.152447976222E+04    0.19700E-02   -0.30580E-02  1664   0.384E-01    0.279E-01
DAV:   7    -0.152447816363E+04    0.15986E-02   -0.74723E-03  1664   0.242E-01    0.128E-01
DAV:   8    -0.152447750465E+04    0.65897E-03   -0.32663E-03  1800   0.218E-01    0.953E-02
DAV:   9    -0.152447748741E+04    0.17244E-04   -0.33634E-03  1616   0.135E-01    0.879E-02
DAV:  10    -0.152447737374E+04    0.11367E-03   -0.41741E-04   976   0.530E-02
   1 F= -.15244774E+04 E0= -.15244774E+04  d E =-.190528E-13  mag=     1.0000

  free  energy   TOTEN  =     -1524.47737374 eV
  energy  without entropy=    -1524.47737374  energy(sigma->0) =    -1524.47737374
```

It has 1 electron more than the nominal charges would give. It started from the perfect crystal's positions, with the bonds round one or two ions bent to hold the extra charge, slightly shaken. In 22 steps F fell by 1.87 eV, E0 ended at −1524.4774 eV, and the largest force ended at 0.222 eV/Å. The cell's moment is 1.00 μB. The relaxation and the second sampling of k took 71 min of wall time on 16 CPU cores.

Its atoms are O 1 to 72, P 73 to 96, K 97 to 103, Rb 104 to 111 and Tl 112 to 120. These are the relaxed atoms nearest to the defect, and any others that moved far or hold much spin, with the moments that VASP found in their spheres.

| Atom | From the defect (Å) | Offset x, y, z (Å) | Moved (Å) | Moment (μB) |
|---|---|---|---|---|
| Tl112 (the defect's) | 0.00 | 0.00 0.00 0.00 | 0.31 | 0.14 |
| O12 | 2.82 | 0.48 −2.07 −1.85 | 0.29 | 0.01 |
| O42 | 2.83 | 2.24 −1.02 1.41 | 0.26 | 0.01 |
| O18 | 2.97 | −0.04 2.76 1.09 | 0.19 | 0.00 |
| O60 | 3.06 | −1.72 1.61 −1.95 | 0.19 | 0.00 |
| Tl114 | 3.34 | 2.75 0.67 −1.77 | 0.40 | 0.14 |
| O7 | 3.38 | −1.12 −0.61 3.13 | 0.33 | 0.01 |
| O26 | 3.41 | −1.26 −2.67 1.71 | 0.11 | 0.00 |
| O10 | 3.48 | −3.33 −1.01 −0.03 | 0.35 | 0.01 |
| P90 | 3.49 | 1.43 2.96 1.19 | 0.15 | 0.00 |
| P92 | 3.59 | −0.96 1.34 −3.19 | 0.12 | 0.00 |
| O39 | 3.60 | 1.90 1.95 2.36 | 0.08 | 0.00 |
| O58 | 3.67 | 2.31 2.85 0.00 | 0.27 | 0.01 |
| O20 | 3.68 | 0.51 1.58 −3.28 | 0.20 | 0.01 |

These pairs are much closer than any of their kind in the perfect crystal: Tl–Tl at 3.34 Å.

VASP's levels round the last filled one were these, in eV.

```
 spin component 1
 k-point     1 :       0.2300    0.2700   -0.2500
  band No.  band energies     occupation
    383      -0.2063      1.00000
    384      -0.1522      1.00000
    385      -0.1161      1.00000
    386      -0.0746      1.00000
    387       0.1373      1.00000
    388       4.2923      1.00000
    389       5.3663      0.00000
    390       5.4462      0.00000
    391       5.5449      0.00000
    392       5.7178      0.00000
    393       5.7708      0.00000
    394       5.8286      0.00000
 spin component 2
 k-point     1 :       0.2300    0.2700   -0.2500
  band No.  band energies     occupation
    382      -0.2102      1.00000
    383      -0.1844      1.00000
    384      -0.1448      1.00000
    385      -0.0943      1.00000
    386       0.0335      1.00000
    387       0.1493      1.00000
    388       5.2495      0.00000
    389       5.4184      0.00000
    390       5.4989      0.00000
    391       5.6362      0.00000
    392       5.7384      0.00000
    393       5.8177      0.00000
```

The mean potential at the atoms differs from the perfect cell's so that −0.104 eV is added to each, and the perfect cell's highest filled level, −0.106 eV, is taken away. The shares are from VASP's projections on the atoms.

| Spin | Band | Level (eV) | Filling | Atoms spanned | Largest shares |
|---|---|---|---|---|---|
| up | 387 | 0.14 | 1.00 | 5.9 | Tl120 36%, O35 13%, O66 8% |
| up | 388 | 4.29 | 1.00 | 3.2 | Tl114 40%, Tl112 39% |
| up | 389 | 5.37 | 0.00 | 21.4 | Tl118 14%, Tl112 8%, Tl114 8% |
| down | 387 | 0.15 | 1.00 | 7.4 | Tl120 32%, O35 12%, O66 6% |
| down | 388 | 5.25 | 0.00 | 7.3 | Tl112 26%, Tl114 25%, Tl115 4% |

VASP's potentials at the atoms were these, in eV.

```
       1 -79.0995       2 -79.0182       3 -79.0821       4 -79.1920       5 -77.0200
       6 -76.7766       7 -76.6836       8 -76.9560       9 -77.1030      10 -76.7431
      11 -76.8892      12 -76.8548      13 -79.1299      14 -79.0822      15 -79.0877
      16 -79.0406      17 -76.7796      18 -76.8091      19 -76.8933      20 -77.0181
      21 -76.9017      22 -76.9676      23 -76.9638      24 -76.7721      25 -79.0053
      26 -78.9062      27 -78.9820      28 -78.9746      29 -77.0258      30 -76.9799
      31 -76.8914      32 -76.9335      33 -76.7576      34 -76.9229      35 -76.8389
      36 -76.9224      37 -79.1533      38 -79.0682      39 -79.0781      40 -79.0989
      41 -77.0126      42 -76.8317      43 -76.9269      44 -77.1476      45 -77.0104
      46 -76.8560      47 -76.8972      48 -77.0464      49 -79.1293      50 -79.0193
      51 -79.0477      52 -79.1134      53 -77.0642      54 -76.8881      55 -76.8575
      56 -76.8841      57 -76.9170      58 -76.9128      59 -76.9163      60 -76.9614
      61 -79.1060      62 -79.1089      63 -79.0314      64 -79.1934      65 -77.0121
      66 -76.9072      67 -76.9036      68 -76.9709      69 -76.9805      70 -76.8095
      71 -77.0132      72 -76.9889      73 -92.1550      74 -91.9159      75 -92.0067
      76 -92.0180      77 -92.0573      78 -92.0395      79 -92.0403      80 -91.9744
      81 -91.9246      82 -92.0570      83 -91.9144      84 -92.0269      85 -92.0947
      86 -91.9679      87 -91.9901      88 -92.1751      89 -92.0669      90 -91.9739
      91 -92.0144      92 -92.0758      93 -92.1099      94 -91.9598      95 -92.0540
      96 -92.0979      97 -13.8901      98 -14.0572      99 -13.9511     100 -14.2404
     101 -13.9668     102 -13.9843     103 -14.1564     104 -14.5325     105 -14.4312
     106 -14.4053     107 -14.4123     108 -14.3724     109 -14.3023     110 -14.4566
     111 -14.6009     112 -91.8907     113 -92.5906     114 -91.9646     115 -92.5914
     116 -92.5979     117 -92.6607     118 -92.6449     119 -92.7441     120 -92.3363
```

The point-charge model gives +0.218 eV for the images. Beyond 6.27 Å the 55 far atoms' potentials differ from the model's by −0.158 V, with a scatter of 0.096 V. So E_corr = 0.218 − (−1)(−0.158) = +0.060 eV.

E_defect − E_perfect = −1524.4774 − (−1484.4159) = −40.062 eV.

With the second sampling of k the same atoms gave this.

```
   1 F= -.15244636E+04 E0= -.15244636E+04  d E =-.255875E-18  mag=     1.0000
```

There the difference is −1524.4636 − (−1484.3995) = −40.064 eV. The error bar is √(0.003² + 0.096² + 0.010²), which is rounded to 0.10 eV.

Against the pure elements, with E_F = 0, E_f = −40.062 + (0.060) + (−5.710) − (−52.815) + (−1)(−0.576) = 7.68 ± 0.10 eV. It becomes 7.68 + (−3.78) − (−1.49) = 5.39 eV when O-rich and 7.68 + (−2.40) − (−0.11) = 5.39 eV when O-poor.

##### Charge −2

VASP printed this energy after each step of the relaxation, in eV, and then these last iterations.

```
   1 F= -.15183182E+04 E0= -.15183182E+04  d E =-.106499E-08
   1 F= -.15174981E+04 E0= -.15174981E+04  d E =-.151750E+04
   2 F= -.15185563E+04 E0= -.15185563E+04  d E =-.151856E+04
   3 F= -.15188750E+04 E0= -.15188750E+04  d E =-.151887E+04
   4 F= -.15189797E+04 E0= -.15189797E+04  d E =-.151898E+04
   5 F= -.15190441E+04 E0= -.15190441E+04  d E =-.151904E+04
   6 F= -.15188876E+04 E0= -.15188876E+04  d E =-.151889E+04
   7 F= -.15192099E+04 E0= -.15192099E+04  d E =-.151921E+04
   8 F= -.15190451E+04 E0= -.15190451E+04  d E =-.151905E+04
   9 F= -.15192829E+04 E0= -.15192829E+04  d E =-.151928E+04
  10 F= -.15193164E+04 E0= -.15193164E+04  d E =-.151932E+04
  11 F= -.15192829E+04 E0= -.15192829E+04  d E =-.151928E+04
  12 F= -.15193513E+04 E0= -.15193513E+04  d E =-.151935E+04
  13 F= -.15192520E+04 E0= -.15192520E+04  d E =-.151925E+04
  14 F= -.15193700E+04 E0= -.15193700E+04  d E =-.151937E+04
  15 F= -.15193745E+04 E0= -.15193745E+04  d E =-.151937E+04
  16 F= -.15193649E+04 E0= -.15193649E+04  d E =-.151936E+04
  17 F= -.15193752E+04 E0= -.15193752E+04  d E =-.151938E+04
  18 F= -.15193511E+04 E0= -.15193511E+04  d E =-.151935E+04
  19 F= -.15193888E+04 E0= -.15193888E+04  d E =-.151939E+04
  20 F= -.15193482E+04 E0= -.15193482E+04  d E =-.151935E+04
  21 F= -.15193970E+04 E0= -.15193970E+04  d E =-.151940E+04
  22 F= -.15193872E+04 E0= -.15193872E+04  d E =-.151939E+04
  23 F= -.15193974E+04 E0= -.15193974E+04  d E =-.151940E+04
  24 F= -.15193715E+04 E0= -.15193715E+04  d E =-.151937E+04
  25 F= -.15194022E+04 E0= -.15194022E+04  d E =-.151940E+04
  26 F= -.15193937E+04 E0= -.15193937E+04  d E =-.151939E+04
  27 F= -.15194010E+04 E0= -.15194010E+04  d E =-.151940E+04
  28 F= -.15193752E+04 E0= -.15193752E+04  d E =-.151938E+04
   1 F= -.15194010E+04 E0= -.15194010E+04  d E =-.108923E-38

       N       E                     dE             d eps       ncg     rms          rms(c)
...
DAV:   5    -0.151940718464E+04    0.12155E-01   -0.10718E-01   832   0.727E-01    0.651E-01
DAV:   6    -0.151940399485E+04    0.31898E-02   -0.27994E-02   832   0.361E-01    0.330E-01
DAV:   7    -0.151940176199E+04    0.22329E-02   -0.83623E-03   832   0.247E-01    0.141E-01
DAV:   8    -0.151940113782E+04    0.62417E-03   -0.47635E-03   904   0.238E-01    0.119E-01
DAV:   9    -0.151940114013E+04   -0.23169E-05   -0.39848E-03   824   0.142E-01    0.934E-02
DAV:  10    -0.151940104413E+04    0.96007E-04   -0.42537E-04   448   0.516E-02
   1 F= -.15194010E+04 E0= -.15194010E+04  d E =-.108923E-38

  free  energy   TOTEN  =     -1519.40104413 eV
  energy  without entropy=    -1519.40104413  energy(sigma->0) =    -1519.40104413
```

It has 2 electrons more than the nominal charges would give. It started from the perfect crystal's positions, slightly shaken. In 30 steps F fell by 1.08 eV, E0 ended at −1519.4010 eV, and the largest force ended at 0.222 eV/Å. Its electrons are even in number, and this run had no unpaired spins. The relaxation and the second sampling of k took 70 min of wall time on 16 CPU cores.

Its atoms are O 1 to 72, P 73 to 96, K 97 to 103, Rb 104 to 111 and Tl 112 to 120. These are the relaxed atoms nearest to the defect, and any others that moved far.

| Atom | From the defect (Å) | Offset x, y, z (Å) | Moved (Å) |
|---|---|---|---|
| Tl112 (the defect's) | 0.00 | 0.00 0.00 0.00 | 0.38 |
| O12 | 2.84 | 0.37 −2.23 −1.72 | 0.42 |
| O42 | 2.87 | 2.16 −1.14 1.51 | 0.33 |
| O18 | 2.99 | −0.02 2.77 1.12 | 0.29 |
| O60 | 3.09 | −1.71 1.66 −1.96 | 0.33 |
| Tl114 | 3.21 | 2.64 0.59 −1.73 | 0.46 |
| P90 | 3.52 | 1.45 2.96 1.24 | 0.24 |
| P92 | 3.59 | −0.98 1.33 −3.19 | 0.21 |
| O39 | 3.61 | 1.91 1.92 2.39 | 0.13 |
| O26 | 3.63 | −1.38 −2.77 1.90 | 0.27 |
| O20 | 3.73 | 0.47 1.58 −3.35 | 0.34 |
| O7 | 3.73 | −1.31 −0.76 3.41 | 0.61 |
| O52 | 3.75 | −1.33 −0.22 −3.50 | 0.10 |
| O58 | 3.76 | 2.36 2.93 0.08 | 0.43 |
| O10 | 3.78 | −3.57 −1.25 0.08 | 0.62 |
| P83 | 4.27 | −2.05 −2.01 3.15 | 0.38 |
| P74 | 4.45 | −4.15 −0.85 1.37 | 0.35 |
| O8 | 4.49 | 2.72 −2.24 −2.77 | 0.35 |
| O46 | 4.57 | 4.39 −1.26 0.17 | 0.33 |
| O35 | 5.66 | −2.22 −2.99 4.27 | 0.49 |
| O6 | 5.90 | −5.63 −0.93 1.51 | 0.40 |
| O17 | 6.57 | 3.92 1.22 −5.13 | 0.52 |
| O24 | 6.61 | 6.22 1.44 −1.71 | 0.40 |
| O33 | 7.43 | −1.53 4.26 5.89 | 0.38 |

These pairs are much closer than any of their kind in the perfect crystal: Tl–Tl at 3.21 Å.

VASP's levels round the last filled one were these, in eV.

```
 k-point     1 :       0.2300    0.2700   -0.2500
  band No.  band energies     occupation
    383      -0.2627      2.00000
    384      -0.1680      2.00000
    385      -0.1458      2.00000
    386       0.1596      2.00000
    387       0.2390      2.00000
    388       4.8863      2.00000
    389       5.3363      0.00000
    390       5.4185      0.00000
    391       5.5702      0.00000
    392       5.6460      0.00000
    393       5.7354      0.00000
    394       5.7902      0.00000
```

The mean potential at the atoms differs from the perfect cell's so that −0.076 eV is added to each, and the perfect cell's highest filled level, −0.106 eV, is taken away. The shares are from VASP's projections on the atoms.

| Band | Level (eV) | Filling | Atoms spanned | Largest shares |
|---|---|---|---|---|
| 386 | 0.19 | 1.00 | 10.6 | Tl120 19%, Tl112 16%, Tl114 13% |
| 387 | 0.27 | 1.00 | 10.3 | Tl120 21%, Tl112 16%, Tl114 9% |
| 388 | 4.92 | 1.00 | 4 | Tl114 35%, Tl112 35%, Tl113 3% |
| 389 | 5.37 | 0.00 | 13.7 | Tl118 23%, Tl117 8%, Tl115 5% |

VASP's potentials at the atoms were these, in eV.

```
       1 -79.1280       2 -78.9811       3 -79.1121       4 -79.2287       5 -77.0857
       6 -76.7144       7 -76.6583       8 -76.8761       9 -77.1588      10 -76.7437
      11 -76.9515      12 -76.7902      13 -79.1698      14 -79.1626      15 -79.1415
      16 -79.0902      17 -76.7838      18 -76.7954      19 -76.9846      20 -77.0256
      21 -76.9520      22 -77.0320      23 -77.0190      24 -76.7628      25 -79.0050
      26 -78.8842      27 -78.9283      28 -78.9491      29 -77.0775      30 -77.0665
      31 -76.9969      32 -76.9310      33 -76.7266      34 -76.9787      35 -76.8410
      36 -76.9180      37 -79.1743      38 -79.0805      39 -79.1034      40 -79.1394
      41 -77.0661      42 -76.7653      43 -77.0001      44 -77.2344      45 -77.0141
      46 -76.8541      47 -76.9460      48 -77.1173      49 -79.2114      50 -79.0656
      51 -79.0922      52 -79.2383      53 -77.1384      54 -76.9770      55 -76.8843
      56 -76.8694      57 -76.9950      58 -76.8378      59 -76.8885      60 -76.9714
      61 -79.1917      62 -79.1443      63 -79.0549      64 -79.2529      65 -77.0525
      66 -76.9368      67 -76.9049      68 -77.0093      69 -77.0463      70 -76.8312
      71 -77.1066      72 -77.0530      73 -92.2128      74 -91.9096      75 -92.0649
      76 -91.9882      77 -92.1303      78 -92.1185      79 -92.1277      80 -91.9957
      81 -91.9364      82 -92.1293      83 -91.8935      84 -92.0429      85 -92.1254
      86 -91.9566      87 -92.0306      88 -92.2585      89 -92.1532      90 -91.9689
      91 -92.0285      92 -92.1195      93 -92.1908      94 -92.0039      95 -92.1253
      96 -92.1576      97 -13.8738      98 -14.0803      99 -13.9178     100 -14.3674
     101 -14.0221     102 -13.9900     103 -14.2888     104 -14.5816     105 -14.4729
     106 -14.4707     107 -14.4320     108 -14.3430     109 -14.2837     110 -14.5954
     111 -14.6962     112 -91.1948     113 -92.5787     114 -91.3265     115 -92.5618
     116 -92.7112     117 -92.7525     118 -92.7675     119 -92.8118     120 -92.3094
```

The point-charge model gives +0.871 eV for the images. Beyond 6.27 Å the 53 far atoms' potentials differ from the model's by −0.184 V, with a scatter of 0.137 V. So E_corr = 0.871 − (−2)(−0.184) = +0.503 eV.

E_defect − E_perfect = −1519.4010 − (−1484.4159) = −34.985 eV.

With the second sampling of k the same atoms gave this.

```
   1 F= -.15193897E+04 E0= -.15193897E+04  d E =-.336248E-32
```

There the difference is −1519.3897 − (−1484.3995) = −34.990 eV. The error bar is √(0.005² + 0.275² + 0.007²), which is rounded to 0.28 eV.

Against the pure elements, with E_F = 0, E_f = −34.985 + (0.503) + (−5.710) − (−52.815) + (−2)(−0.576) = 13.77 ± 0.28 eV. It becomes 13.77 + (−3.78) − (−1.49) = 11.48 eV when O-rich and 13.77 + (−2.40) − (−0.11) = 11.48 eV when O-poor.

##### Its transition levels

Its lowest states cross where E_F = (2.33 − (1.58))/2 = 0.37 eV, from +2 to 0, E_F = (7.68 − (2.33))/1 = 5.35 eV, from 0 to −1 and E_F = (13.77 − (7.68))/1 = 6.10 eV, from −1 to −2.

#### The Tl-on-Rb antisite, on site Rb2

##### Charge +2, started with one Tl oxidised by two

VASP printed this energy after each step of the relaxation, in eV, and then these last iterations.

```
   1 F= -.15168592E+04 E0= -.15168508E+04  d E =-.168008E-01
   1 F= -.15204753E+04 E0= -.15204694E+04  d E =-.152048E+04
   2 F= -.15177986E+04 E0= -.15177962E+04  d E =-.151780E+04
   3 F= -.15210447E+04 E0= -.15210401E+04  d E =-.152104E+04
   4 F= -.15212960E+04 E0= -.15212938E+04  d E =-.152130E+04
   5 F= -.15209231E+04 E0= -.15209231E+04  d E =-.152092E+04
   6 F= -.15215542E+04 E0= -.15215535E+04  d E =-.152155E+04
   7 F= -.15216358E+04 E0= -.15216358E+04  d E =-.152164E+04
   8 F= -.15216129E+04 E0= -.15216129E+04  d E =-.152161E+04
   9 F= -.15218358E+04 E0= -.15218358E+04  d E =-.152184E+04
  10 F= -.15219426E+04 E0= -.15219426E+04  d E =-.152194E+04
  11 F= -.15214738E+04 E0= -.15214738E+04  d E =-.152147E+04
  12 F= -.15220122E+04 E0= -.15220122E+04  d E =-.152201E+04
  13 F= -.15219567E+04 E0= -.15219567E+04  d E =-.152196E+04
  14 F= -.15220603E+04 E0= -.15220603E+04  d E =-.152206E+04
  15 F= -.15220742E+04 E0= -.15220742E+04  d E =-.152207E+04
  16 F= -.15219728E+04 E0= -.15219728E+04  d E =-.152197E+04
  17 F= -.15221199E+04 E0= -.15221199E+04  d E =-.152212E+04
  18 F= -.15219815E+04 E0= -.15219815E+04  d E =-.152198E+04
  19 F= -.15221540E+04 E0= -.15221540E+04  d E =-.152215E+04
  20 F= -.15221433E+04 E0= -.15221433E+04  d E =-.152214E+04
  21 F= -.15221362E+04 E0= -.15221362E+04  d E =-.152214E+04
  22 F= -.15221058E+04 E0= -.15221058E+04  d E =-.152211E+04
  23 F= -.15221821E+04 E0= -.15221821E+04  d E =-.152218E+04
  24 F= -.15221129E+04 E0= -.15221129E+04  d E =-.152211E+04
  25 F= -.15222005E+04 E0= -.15222005E+04  d E =-.152220E+04
  26 F= -.15221769E+04 E0= -.15221769E+04  d E =-.152218E+04
  27 F= -.15222107E+04 E0= -.15222107E+04  d E =-.152221E+04
  28 F= -.15221889E+04 E0= -.15221889E+04  d E =-.152219E+04
  29 F= -.15222145E+04 E0= -.15222145E+04  d E =-.152221E+04
  30 F= -.15222085E+04 E0= -.15222085E+04  d E =-.152221E+04
  31 F= -.15222114E+04 E0= -.15222114E+04  d E =-.152221E+04
  32 F= -.15221951E+04 E0= -.15221951E+04  d E =-.152220E+04
  33 F= -.15222120E+04 E0= -.15222120E+04  d E =-.152221E+04
  34 F= -.15221763E+04 E0= -.15221763E+04  d E =-.152218E+04
   1 F= -.15222121E+04 E0= -.15222121E+04  d E =-.125382E-18

       N       E                     dE             d eps       ncg     rms          rms(c)
...
DAV:   5    -0.152222191185E+04    0.18613E-01   -0.17755E-01   848   0.941E-01    0.103E+00
DAV:   6    -0.152221750051E+04    0.44113E-02   -0.49590E-02   832   0.460E-01    0.517E-01
DAV:   7    -0.152221356681E+04    0.39337E-02   -0.17859E-02   840   0.372E-01    0.203E-01
DAV:   8    -0.152221188505E+04    0.16818E-02   -0.10085E-02  1072   0.399E-01    0.124E-01
DAV:   9    -0.152221221296E+04   -0.32791E-03   -0.49070E-03   832   0.129E-01    0.149E-01
DAV:  10    -0.152221213623E+04    0.76726E-04   -0.17034E-04   448   0.345E-02
   1 F= -.15222121E+04 E0= -.15222121E+04  d E =-.125382E-18

  free  energy   TOTEN  =     -1522.21213623 eV
  energy  without entropy=    -1522.21213623  energy(sigma->0) =    -1522.21213623
```

It has 2 holes more than the nominal charges would give. It started from the atoms of charge 0, with that cation's neighbours drawn in. In 36 steps F fell by 5.35 eV, E0 ended at −1522.2121 eV, and the largest force ended at 0.239 eV/Å. Its electrons are even in number, and this run had no unpaired spins. The relaxation and the second sampling of k took 60 min of wall time on 16 CPU cores.

Its atoms are O 1 to 72, P 73 to 96, K 97 to 104, Rb 105 to 111 and Tl 112 to 120. These are the relaxed atoms nearest to the defect, and any others that moved far.

| Atom | From the defect (Å) | Offset x, y, z (Å) | Moved (Å) |
|---|---|---|---|
| Tl113 (the defect's) | 0.00 | 0.00 0.00 0.00 | 0.15 |
| O19 | 2.24 | −0.40 −0.49 2.15 | 0.92 |
| O72 | 2.28 | −0.90 1.37 −1.58 | 0.72 |
| O30 | 2.31 | 0.12 2.09 0.98 | 0.56 |
| O22 | 2.35 | −2.27 −0.61 −0.11 | 0.63 |
| O60 | 2.50 | 0.64 −1.73 −1.68 | 0.38 |
| O18 | 2.54 | 2.28 −0.68 0.90 | 0.36 |
| P82 | 3.22 | 1.55 2.58 1.15 | 0.18 |
| O2 | 3.26 | −0.80 −2.79 1.49 | 0.32 |
| P75 | 3.32 | −1.24 −1.70 2.57 | 0.52 |
| P96 | 3.36 | −0.53 1.28 −3.06 | 0.23 |
| O34 | 3.42 | 2.42 2.41 −0.03 | 0.17 |
| P78 | 3.49 | −3.30 −0.54 1.01 | 0.44 |
| O14 | 3.68 | −3.18 0.94 1.59 | 0.23 |
| O3 | 3.84 | −2.78 −1.43 2.23 | 0.43 |
| O20 | 4.49 | 2.96 −1.88 −2.81 | 0.35 |
| O11 | 4.66 | −1.15 −2.14 3.97 | 0.74 |
| O62 | 4.66 | 1.57 4.11 1.54 | 0.37 |
| O37 | 4.74 | −1.38 2.33 −3.89 | 0.47 |
| O10 | 4.77 | −0.67 −4.72 −0.02 | 0.40 |
| O54 | 4.83 | −4.69 −0.93 0.72 | 0.60 |
| O39 | 4.99 | 4.21 −1.52 2.19 | 0.31 |
| O52 | 5.02 | 1.13 −3.56 −3.36 | 0.31 |
| O57 | 7.05 | 1.84 −3.48 −5.85 | 0.31 |

VASP's levels round the last filled one were these, in eV.

```
 k-point     1 :       0.2300    0.2700   -0.2500
  band No.  band energies     occupation
    381      -0.1808      2.00000
    382      -0.1080      2.00000
    383      -0.0373      2.00000
    384       0.0206      2.00000
    385       0.0663      2.00000
    386       0.1741      2.00000
    387       1.3350      0.00000
    388       5.3816      0.00000
    389       5.5145      0.00000
    390       5.6253      0.00000
    391       5.7394      0.00000
    392       5.8233      0.00000
```

The mean potential at the atoms differs from the perfect cell's so that −0.088 eV is added to each, and the perfect cell's highest filled level, −0.106 eV, is taken away. The shares are from VASP's projections on the atoms.

| Band | Level (eV) | Filling | Atoms spanned | Largest shares |
|---|---|---|---|---|
| 386 | 0.19 | 1.00 | 10.3 | Tl115 25%, Tl114 10%, O58 9% |
| 387 | 1.35 | 0.00 | 3.7 | Tl113 49%, O72 9%, O19 8% |

VASP's potentials at the atoms were these, in eV.

```
       1 -78.9809       2 -79.2774       3 -79.3978       4 -79.0082       5 -76.7514
       6 -76.7902       7 -76.6595       8 -76.9279       9 -76.9419      10 -76.7720
      11 -77.1965      12 -76.7850      13 -79.0267      14 -79.2574      15 -79.1774
      16 -78.9345      17 -76.8075      18 -77.5237      19 -78.1217      20 -77.0644
      21 -76.5970      22 -77.8228      23 -76.8569      24 -76.8215      25 -78.9231
      26 -78.8781      27 -78.9591      28 -78.9489      29 -76.8938      30 -77.9610
      31 -76.8384      32 -76.8782      33 -76.7761      34 -77.0167      35 -76.7773
      36 -76.7715      37 -79.3357      38 -78.9104      39 -78.9707      40 -79.0450
      41 -76.8511      42 -76.6777      43 -76.8551      44 -76.9118      45 -76.9520
      46 -76.7207      47 -76.6547      48 -76.8000      49 -78.8914      50 -79.0713
      51 -78.9566      52 -79.0948      53 -77.0028      54 -77.1909      55 -76.6621
      56 -76.9022      57 -76.8447      58 -76.9269      59 -76.8324      60 -77.9145
      61 -79.1532      62 -79.2547      63 -78.9409      64 -79.2354      65 -77.0083
      66 -76.7223      67 -76.8749      68 -76.9877      69 -76.8950      70 -76.7043
      71 -76.9773      72 -78.1494      73 -91.9786      74 -91.9084      75 -92.5256
      76 -91.9551      77 -91.7651      78 -92.4544      79 -91.9710      80 -91.9138
      81 -91.8652      82 -92.3989      83 -91.8218      84 -91.8993      85 -92.1051
      86 -91.8070      87 -91.7983      88 -91.9089      89 -91.9944      90 -92.2189
      91 -91.9711      92 -92.4165      93 -92.0448      94 -91.8141      95 -92.0248
      96 -92.4744      97 -14.1831      98 -14.3783      99 -13.9889     100 -14.0307
     101 -14.1135     102 -13.6844     103 -13.9467     104 -13.7833     105 -14.5156
     106 -14.1690     107 -14.6089     108 -14.0607     109 -14.4189     110 -14.7325
     111 -14.1904     112 -92.4094     113 -94.4841     114 -92.3219     115 -92.2905
     116 -92.5829     117 -92.3873     118 -92.5436     119 -92.5519     120 -92.2925
```

The point-charge model gives +0.871 eV for the images. Beyond 6.27 Å the 54 far atoms' potentials differ from the model's by −0.089 V, with a scatter of 0.137 V. So E_corr = 0.871 − (+2)(−0.089) = +1.049 eV.

E_defect − E_perfect = −1522.2121 − (−1484.4159) = −37.796 eV.

With the second sampling of k the same atoms gave this.

```
   1 F= -.15221965E+04 E0= -.15221965E+04  d E =-.102442E-28
```

There the difference is −1522.1965 − (−1484.3995) = −37.797 eV. The error bar is √(0.001² + 0.274² + 0.008²), which is rounded to 0.28 eV.

Against the pure elements, with E_F = 0, E_f = −37.796 + (1.049) + (−13.638) − (−52.815) + (+2)(−0.576) = 1.28 ± 0.28 eV. It becomes 1.28 + (−3.80) − (−1.49) = −1.04 eV when O-rich and 1.28 + (−2.42) − (−0.11) = −1.04 eV when O-poor.

##### Charge 0

VASP printed this energy after each step of the relaxation, in eV, and then these last iterations.

```
   1 F= -.15211916E+04 E0= -.15211916E+04  d E =-.504201E-28
   1 F= -.15206510E+04 E0= -.15206510E+04  d E =-.152065E+04
   2 F= -.15212126E+04 E0= -.15212126E+04  d E =-.152121E+04
   3 F= -.15211749E+04 E0= -.15211749E+04  d E =-.152117E+04
   4 F= -.15212574E+04 E0= -.15212574E+04  d E =-.152126E+04
   5 F= -.15211958E+04 E0= -.15211958E+04  d E =-.152120E+04
   6 F= -.15212718E+04 E0= -.15212718E+04  d E =-.152127E+04
   7 F= -.15212497E+04 E0= -.15212497E+04  d E =-.152125E+04
   8 F= -.15212821E+04 E0= -.15212821E+04  d E =-.152128E+04
   9 F= -.15212668E+04 E0= -.15212668E+04  d E =-.152127E+04
  10 F= -.15212790E+04 E0= -.15212790E+04  d E =-.152128E+04
  11 F= -.15212439E+04 E0= -.15212439E+04  d E =-.152124E+04
  12 F= -.15212790E+04 E0= -.15212790E+04  d E =-.152128E+04
  13 F= -.15212746E+04 E0= -.15212746E+04  d E =-.152127E+04
  14 F= -.15212739E+04 E0= -.15212739E+04  d E =-.152127E+04
  15 F= -.15212605E+04 E0= -.15212605E+04  d E =-.152126E+04
   1 F= -.15212603E+04 E0= -.15212603E+04  d E =-.789698E-23
   1 F= -.15212822E+04 E0= -.15212822E+04  d E =-.533307E-33

       N       E                     dE             d eps       ncg     rms          rms(c)
...
DAV:   5    -0.152129062571E+04    0.92066E-02   -0.99852E-02   840   0.688E-01    0.828E-01
DAV:   6    -0.152128671819E+04    0.39075E-02   -0.42230E-02   832   0.422E-01    0.396E-01
DAV:   7    -0.152128380987E+04    0.29083E-02   -0.19014E-02   832   0.360E-01    0.196E-01
DAV:   8    -0.152128213009E+04    0.16798E-02   -0.11658E-02  1088   0.413E-01    0.109E-01
DAV:   9    -0.152128234815E+04   -0.21806E-03   -0.40024E-03   800   0.115E-01    0.124E-01
DAV:  10    -0.152128224325E+04    0.10490E-03   -0.53407E-04   496   0.497E-02
   1 F= -.15212822E+04 E0= -.15212822E+04  d E =-.533307E-33

  free  energy   TOTEN  =     -1521.28224325 eV
  energy  without entropy=    -1521.28224325  energy(sigma->0) =    -1521.28224325
```

At this charge every ion could keep its nominal one. It started from PET-MAD's structure, slightly shaken. In 18 steps F fell by 0.09 eV, E0 ended at −1521.2822 eV, and the largest force ended at 0.149 eV/Å. Its electrons are even in number, and this run had no unpaired spins. The relaxation and the second sampling of k took 43 min of wall time on 16 CPU cores.

Its atoms are O 1 to 72, P 73 to 96, K 97 to 104, Rb 105 to 111 and Tl 112 to 120. These are the relaxed atoms nearest to the defect, and any others that moved far.

| Atom | From the defect (Å) | Offset x, y, z (Å) | Moved (Å) |
|---|---|---|---|
| Tl113 (the defect's) | 0.00 | 0.00 0.00 0.00 | 0.05 |
| O22 | 2.81 | −2.70 −0.75 −0.12 | 0.06 |
| O18 | 2.85 | 2.51 −0.85 1.04 | 0.02 |
| O30 | 2.86 | 0.12 2.60 1.17 | 0.03 |
| O19 | 2.89 | −0.80 −0.39 2.75 | 0.07 |
| O60 | 2.91 | 0.88 −1.99 −1.94 | 0.02 |
| O72 | 2.96 | −1.42 1.71 −1.96 | 0.01 |
| O2 | 3.13 | −0.88 −2.55 1.59 | 0.02 |
| P82 | 3.41 | 1.60 2.78 1.15 | 0.02 |
| O34 | 3.44 | 2.37 2.50 −0.09 | 0.02 |
| P96 | 3.56 | −0.66 1.42 −3.19 | 0.01 |
| P75 | 3.59 | −1.53 −1.68 2.78 | 0.03 |
| O68 | 3.72 | 0.81 1.60 −3.26 | 0.01 |
| O15 | 3.74 | 2.15 1.91 2.39 | 0.01 |

VASP's levels round the last filled one were these, in eV.

```
 k-point     1 :       0.2300    0.2700   -0.2500
  band No.  band energies     occupation
    382      -0.1371      2.00000
    383      -0.1268      2.00000
    384      -0.1103      2.00000
    385      -0.0684      2.00000
    386       0.0026      2.00000
    387       0.0466      2.00000
    388       5.2711      0.00000
    389       5.4742      0.00000
    390       5.5964      0.00000
    391       5.6455      0.00000
    392       5.7342      0.00000
    393       5.8475      0.00000
```

The mean potential at the atoms differs from the perfect cell's so that −0.118 eV is added to each, and the perfect cell's highest filled level, −0.106 eV, is taken away. The shares are from VASP's projections on the atoms.

| Band | Level (eV) | Filling | Atoms spanned | Largest shares |
|---|---|---|---|---|
| 387 | 0.04 | 1.00 | 18.4 | Tl113 12%, Tl116 12%, O30 6% |
| 388 | 5.26 | 0.00 | 14.8 | Tl115 18%, Tl113 15%, Tl118 6% |

E_defect − E_perfect = −1521.2822 − (−1484.4159) = −36.866 eV.

With the second sampling of k the same atoms gave this.

```
   1 F= -.15212658E+04 E0= -.15212658E+04  d E =-.497880E-33
```

There the difference is −1521.2658 − (−1484.3995) = −36.866 eV. The error bar is √(0.000² + 0.006²), which is rounded to 0.01 eV.

Against the pure elements, with E_F = 0, E_f = −36.866 + (−13.638) − (−52.815) = 2.31 ± 0.01 eV. It becomes 2.31 + (−3.80) − (−1.49) = 0.00 eV when O-rich and 2.31 + (−2.42) − (−0.11) = 0.00 eV when O-poor.

##### Charge −1

VASP printed this energy after each step of the relaxation, in eV, and then these last iterations.

```
   1 F= -.15148439E+04 E0= -.15148439E+04  d E =-.144435E-11  mag=     1.0000
   1 F= -.15136819E+04 E0= -.15136819E+04  d E =-.151368E+04  mag=     1.0000
   2 F= -.15156480E+04 E0= -.15156480E+04  d E =-.151565E+04  mag=     1.0000
   3 F= -.15162199E+04 E0= -.15162199E+04  d E =-.151622E+04  mag=     1.0000
   4 F= -.15150734E+04 E0= -.15150734E+04  d E =-.151507E+04  mag=     1.0000
   5 F= -.15163753E+04 E0= -.15163753E+04  d E =-.151638E+04  mag=     1.0000
   6 F= -.15159276E+04 E0= -.15159276E+04  d E =-.151593E+04  mag=     1.0000
   7 F= -.15164526E+04 E0= -.15164526E+04  d E =-.151645E+04  mag=     1.0000
   8 F= -.15163658E+04 E0= -.15163658E+04  d E =-.151637E+04  mag=     1.0000
   9 F= -.15164855E+04 E0= -.15164855E+04  d E =-.151649E+04  mag=     1.0000
  10 F= -.15164458E+04 E0= -.15164458E+04  d E =-.151645E+04  mag=     1.0000
  11 F= -.15165057E+04 E0= -.15165057E+04  d E =-.151651E+04  mag=     1.0000
  12 F= -.15164667E+04 E0= -.15164667E+04  d E =-.151647E+04  mag=     1.0000
  13 F= -.15165135E+04 E0= -.15165135E+04  d E =-.151651E+04  mag=     1.0000
  14 F= -.15165022E+04 E0= -.15165022E+04  d E =-.151650E+04  mag=     1.0000
  15 F= -.15165138E+04 E0= -.15165138E+04  d E =-.151651E+04  mag=     1.0000
  16 F= -.15164836E+04 E0= -.15164836E+04  d E =-.151648E+04  mag=     1.0000
  17 F= -.15165148E+04 E0= -.15165148E+04  d E =-.151651E+04  mag=     1.0000
  18 F= -.15165058E+04 E0= -.15165058E+04  d E =-.151651E+04  mag=     1.0000
  19 F= -.15165130E+04 E0= -.15165130E+04  d E =-.151651E+04  mag=     1.0000
  20 F= -.15164876E+04 E0= -.15164876E+04  d E =-.151649E+04  mag=     1.0000
   1 F= -.15165129E+04 E0= -.15165129E+04  d E =-.204617E-14  mag=     1.0000

       N       E                     dE             d eps       ncg     rms          rms(c)
...
DAV:   5    -0.151651975203E+04    0.99634E-02   -0.96997E-02  1664   0.716E-01    0.591E-01
DAV:   6    -0.151651650824E+04    0.32438E-02   -0.28665E-02  1664   0.397E-01    0.295E-01
DAV:   7    -0.151651394196E+04    0.25663E-02   -0.92807E-03  1664   0.287E-01    0.127E-01
DAV:   8    -0.151651307752E+04    0.86444E-03   -0.51942E-03  1872   0.261E-01    0.121E-01
DAV:   9    -0.151651303473E+04    0.42797E-04   -0.42458E-03  1616   0.149E-01    0.100E-01
DAV:  10    -0.151651290905E+04    0.12567E-03   -0.48438E-04   912   0.570E-02
   1 F= -.15165129E+04 E0= -.15165129E+04  d E =-.204617E-14  mag=     1.0000

  free  energy   TOTEN  =     -1516.51290905 eV
  energy  without entropy=    -1516.51290905  energy(sigma->0) =    -1516.51290905
```

It has 1 electron more than the nominal charges would give. It started from the perfect crystal's positions, with the bonds round one or two ions bent to hold the extra charge, slightly shaken. In 22 steps F fell by 1.67 eV, E0 ended at −1516.5129 eV, and the largest force ended at 0.352 eV/Å. The cell's moment is 1.00 μB. The relaxation and the second sampling of k took 91 min of wall time on 16 CPU cores.

Its atoms are O 1 to 72, P 73 to 96, K 97 to 104, Rb 105 to 111 and Tl 112 to 120. These are the relaxed atoms nearest to the defect, and any others that moved far or hold much spin, with the moments that VASP found in their spheres.

| Atom | From the defect (Å) | Offset x, y, z (Å) | Moved (Å) | Moment (μB) |
|---|---|---|---|---|
| Tl113 (the defect's) | 0.00 | 0.00 0.00 0.00 | 0.34 | 0.13 |
| O18 | 2.80 | 2.21 −0.90 1.46 | 0.21 | 0.01 |
| O60 | 2.81 | 0.53 −2.21 −1.64 | 0.33 | 0.01 |
| O30 | 3.04 | −0.07 2.72 1.35 | 0.13 | 0.00 |
| O72 | 3.06 | −1.58 1.94 −1.76 | 0.21 | 0.00 |
| Tl115 | 3.32 | 2.77 0.71 −1.69 | 0.39 | 0.14 |
| O22 | 3.34 | −3.24 −0.81 0.12 | 0.26 | 0.01 |
| O2 | 3.37 | −1.17 −2.50 1.93 | 0.08 | 0.01 |
| O19 | 3.45 | −1.15 −0.38 3.22 | 0.17 | 0.01 |
| O64 | 3.50 | −1.23 0.03 −3.28 | 0.10 | 0.00 |
| P96 | 3.51 | −0.86 1.58 −3.01 | 0.14 | 0.00 |
| P82 | 3.52 | 1.41 2.91 1.40 | 0.08 | 0.00 |
| O34 | 3.52 | 2.24 2.71 0.20 | 0.21 | 0.01 |
| O68 | 3.69 | 0.59 1.82 −3.16 | 0.24 | 0.01 |
| O36 | 6.70 | 6.22 1.88 −1.64 | 0.34 | 0.01 |

These pairs are much closer than any of their kind in the perfect crystal: Tl–Tl at 3.32 Å.

VASP's levels round the last filled one were these, in eV.

```
 spin component 1
 k-point     1 :       0.2300    0.2700   -0.2500
  band No.  band energies     occupation
    383      -0.1562      1.00000
    384      -0.1075      1.00000
    385      -0.0731      1.00000
    386      -0.0562      1.00000
    387       0.0586      1.00000
    388       4.3033      1.00000
    389       5.2784      0.00000
    390       5.4682      0.00000
    391       5.5928      0.00000
    392       5.6647      0.00000
    393       5.8279      0.00000
    394       5.8688      0.00000
 spin component 2
 k-point     1 :       0.2300    0.2700   -0.2500
  band No.  band energies     occupation
    382      -0.2031      1.00000
    383      -0.1490      1.00000
    384      -0.0996      1.00000
    385      -0.0665      1.00000
    386       0.0058      1.00000
    387       0.1299      1.00000
    388       5.1915      0.00000
    389       5.3458      0.00000
    390       5.5553      0.00000
    391       5.6346      0.00000
    392       5.6917      0.00000
    393       5.8544      0.00000
```

The mean potential at the atoms differs from the perfect cell's so that −0.099 eV is added to each, and the perfect cell's highest filled level, −0.106 eV, is taken away. The shares are from VASP's projections on the atoms.

| Spin | Band | Level (eV) | Filling | Atoms spanned | Largest shares |
|---|---|---|---|---|---|
| up | 388 | 4.31 | 1.00 | 3.4 | Tl115 39%, Tl113 37% |
| up | 389 | 5.29 | 0.00 | 17.4 | Tl119 13%, Tl118 13%, Tl113 11% |
| down | 387 | 0.14 | 1.00 | 12.6 | Tl113 20%, Tl115 14%, Tl118 7% |
| down | 388 | 5.20 | 0.00 | 9.4 | Tl113 22%, Tl115 22%, Tl118 7% |

VASP's potentials at the atoms were these, in eV.

```
       1 -79.0097       2 -78.8890       3 -78.9639       4 -78.9242       5 -76.9059
       6 -76.8435       7 -76.9199       8 -77.1062       9 -76.8760      10 -76.8927
      11 -76.7460      12 -77.0352      13 -79.1469      14 -79.0256      15 -79.0977
      16 -79.1324      17 -77.0640      18 -76.9032      19 -76.6939      20 -76.9471
      21 -76.8878      22 -76.7795      23 -76.9285      24 -77.0082      25 -79.0914
      26 -79.1156      27 -79.0366      28 -79.0523      29 -76.7311      30 -76.8836
      31 -77.0114      32 -76.8087      33 -76.9363      34 -76.8912      35 -77.0539
      36 -76.6948      37 -79.0897      38 -79.1215      39 -79.0908      40 -79.1743
      41 -76.9290      42 -76.9231      43 -76.8918      44 -77.0088      45 -77.0512
      46 -76.9401      47 -76.9661      48 -76.9318      49 -79.0574      50 -79.1387
      51 -79.0835      52 -79.0949      53 -77.0036      54 -76.7753      55 -76.9354
      56 -77.0077      57 -76.8531      58 -76.9210      59 -76.9581      60 -77.0661
      61 -79.1592      62 -79.0484      63 -79.1059      64 -79.1215      65 -77.0797
      66 -77.0168      67 -77.0049      68 -76.8553      69 -76.9183      70 -76.9479
      71 -76.9783      72 -76.8169      73 -91.9514      74 -91.9681      75 -91.8681
      76 -92.1606      77 -92.0202      78 -91.9198      79 -92.0618      80 -92.0990
      81 -92.0838      82 -91.9999      83 -92.0739      84 -91.9224      85 -92.1460
      86 -92.0558      87 -92.0545      88 -92.0458      89 -92.0122      90 -92.0377
      91 -92.0894      92 -92.0984      93 -92.0611      94 -92.0746      95 -92.0305
      96 -91.9853      97 -14.2503      98 -14.0378      99 -14.1590     100 -13.9040
     101 -14.3461     102 -14.1910     103 -14.1482     104 -13.9047     105 -14.4834
     106 -14.3636     107 -14.5086     108 -14.5984     109 -14.4836     110 -14.3316
     111 -14.3769     112 -92.7100     113 -91.9028     114 -92.5931     115 -91.9050
     116 -92.4977     117 -92.5195     118 -92.4518     119 -92.6623     120 -92.5426
```

The point-charge model gives +0.218 eV for the images. Beyond 6.27 Å the 51 far atoms' potentials differ from the model's by −0.157 V, with a scatter of 0.083 V. So E_corr = 0.218 − (−1)(−0.157) = +0.061 eV.

E_defect − E_perfect = −1516.5129 − (−1484.4159) = −32.097 eV.

With the second sampling of k the same atoms gave this.

```
   1 F= -.15164903E+04 E0= -.15164903E+04  d E =-.479173E-15  mag=     1.0000
```

There the difference is −1516.4903 − (−1484.3995) = −32.091 eV. The error bar is √(0.006² + 0.083² + 0.008²), which is rounded to 0.09 eV.

Against the pure elements, with E_F = 0, E_f = −32.097 + (0.061) + (−13.638) − (−52.815) + (−1)(−0.576) = 7.72 ± 0.09 eV. It becomes 7.72 + (−3.80) − (−1.49) = 5.40 eV when O-rich and 7.72 + (−2.42) − (−0.11) = 5.40 eV when O-poor.

##### Charge −2

VASP printed this energy after each step of the relaxation, in eV, and then these last iterations.

```
   1 F= -.15105012E+04 E0= -.15105012E+04  d E =-.136552E-08
   1 F= -.15101456E+04 E0= -.15101456E+04  d E =-.151015E+04
   2 F= -.15107031E+04 E0= -.15107031E+04  d E =-.151070E+04
   3 F= -.15109973E+04 E0= -.15109973E+04  d E =-.151100E+04
   4 F= -.15110692E+04 E0= -.15110692E+04  d E =-.151107E+04
   5 F= -.15111931E+04 E0= -.15111931E+04  d E =-.151119E+04
   6 F= -.15111027E+04 E0= -.15111027E+04  d E =-.151110E+04
   7 F= -.15113008E+04 E0= -.15113008E+04  d E =-.151130E+04
   8 F= -.15114173E+04 E0= -.15114173E+04  d E =-.151142E+04
   9 F= -.15115033E+04 E0= -.15115033E+04  d E =-.151150E+04
  10 F= -.15113885E+04 E0= -.15113885E+04  d E =-.151139E+04
  11 F= -.15115677E+04 E0= -.15115677E+04  d E =-.151157E+04
  12 F= -.15115547E+04 E0= -.15115547E+04  d E =-.151155E+04
  13 F= -.15115641E+04 E0= -.15115641E+04  d E =-.151156E+04
  14 F= -.15115152E+04 E0= -.15115152E+04  d E =-.151152E+04
  15 F= -.15116250E+04 E0= -.15116250E+04  d E =-.151163E+04
  16 F= -.15115171E+04 E0= -.15115171E+04  d E =-.151152E+04
  17 F= -.15116642E+04 E0= -.15116642E+04  d E =-.151166E+04
  18 F= -.15116695E+04 E0= -.15116695E+04  d E =-.151167E+04
  19 F= -.15116602E+04 E0= -.15116602E+04  d E =-.151166E+04
  20 F= -.15116720E+04 E0= -.15116720E+04  d E =-.151167E+04
  21 F= -.15116400E+04 E0= -.15116400E+04  d E =-.151164E+04
  22 F= -.15116967E+04 E0= -.15116967E+04  d E =-.151170E+04
  23 F= -.15117127E+04 E0= -.15117127E+04  d E =-.151171E+04
  24 F= -.15116986E+04 E0= -.15116986E+04  d E =-.151170E+04
  25 F= -.15117175E+04 E0= -.15117175E+04  d E =-.151172E+04
  26 F= -.15116797E+04 E0= -.15116797E+04  d E =-.151168E+04
  27 F= -.15117354E+04 E0= -.15117354E+04  d E =-.151174E+04
  28 F= -.15117537E+04 E0= -.15117537E+04  d E =-.151175E+04
  29 F= -.15117700E+04 E0= -.15117700E+04  d E =-.151177E+04
  30 F= -.15117377E+04 E0= -.15117377E+04  d E =-.151174E+04
  31 F= -.15117800E+04 E0= -.15117800E+04  d E =-.151178E+04
  32 F= -.15117682E+04 E0= -.15117682E+04  d E =-.151177E+04
  33 F= -.15117856E+04 E0= -.15117856E+04  d E =-.151179E+04
  34 F= -.15117585E+04 E0= -.15117585E+04  d E =-.151176E+04
  35 F= -.15117934E+04 E0= -.15117934E+04  d E =-.151179E+04
  36 F= -.15117909E+04 E0= -.15117909E+04  d E =-.151179E+04
  37 F= -.15117907E+04 E0= -.15117907E+04  d E =-.151179E+04
  38 F= -.15117923E+04 E0= -.15117923E+04  d E =-.151179E+04
  39 F= -.15117823E+04 E0= -.15117823E+04  d E =-.151178E+04
  40 F= -.15117863E+04 E0= -.15117863E+04  d E =-.151179E+04
  41 F= -.15117733E+04 E0= -.15117733E+04  d E =-.151177E+04
  42 F= -.15117846E+04 E0= -.15117846E+04  d E =-.151178E+04
   1 F= -.15117845E+04 E0= -.15117845E+04  d E =-.219881E-18

       N       E                     dE             d eps       ncg     rms          rms(c)
DAV:   1    -0.151178458549E+04   -0.15118E+04   -0.13695E-03   640   0.115E-01    0.541E-02
DAV:   2    -0.151178451023E+04    0.75259E-04   -0.38917E-04   432   0.532E-02    0.346E-02
DAV:   3    -0.151178452234E+04   -0.12119E-04   -0.66451E-04   584   0.506E-02    0.278E-02
DAV:   4    -0.151178450724E+04    0.15105E-04   -0.11311E-04   424   0.292E-02
   1 F= -.15117845E+04 E0= -.15117845E+04  d E =-.219881E-18

  free  energy   TOTEN  =     -1511.78450724 eV
  energy  without entropy=    -1511.78450724  energy(sigma->0) =    -1511.78450724
```

It has 2 electrons more than the nominal charges would give. It started from the perfect crystal's positions, slightly shaken. In 44 steps F fell by 1.28 eV, E0 ended at −1511.7845 eV, and the largest force ended at 0.350 eV/Å. Its electrons are even in number, and this run had no unpaired spins. The relaxation and the second sampling of k took 110 min of wall time on 16 CPU cores.

Its atoms are O 1 to 72, P 73 to 96, K 97 to 104, Rb 105 to 111 and Tl 112 to 120. These are the relaxed atoms nearest to the defect, and any others that moved far.

| Atom | From the defect (Å) | Offset x, y, z (Å) | Moved (Å) |
|---|---|---|---|
| Tl113 (the defect's) | 0.00 | 0.00 0.00 0.00 | 0.65 |
| O60 | 2.76 | 0.91 −2.24 −1.32 | 0.31 |
| O72 | 2.84 | −0.95 2.23 −1.47 | 0.65 |
| O64 | 3.01 | −0.70 0.23 −2.92 | 0.39 |
| O30 | 3.22 | 0.19 2.67 1.79 | 0.07 |
| Tl115 | 3.25 | 2.94 0.72 −1.19 | 0.58 |
| O18 | 3.27 | 2.52 −0.97 1.84 | 0.23 |
| P96 | 3.28 | −0.32 1.79 −2.74 | 0.47 |
| Tl118 | 3.35 | −1.83 −2.51 −1.25 | 0.26 |
| O2 | 3.55 | −0.98 −2.54 2.28 | 0.18 |
| O19 | 3.66 | −0.98 −0.38 3.50 | 0.25 |
| Tl119 | 3.69 | −3.44 0.44 −1.27 | 0.78 |
| O68 | 3.73 | 1.13 1.98 −2.95 | 0.56 |
| O34 | 3.73 | 2.50 2.71 0.58 | 0.21 |
| O22 | 3.81 | −3.49 −1.35 0.68 | 1.03 |
| O14 | 4.14 | −3.44 0.67 2.19 | 0.38 |
| P78 | 4.51 | −3.96 −0.85 1.98 | 0.59 |
| O53 | 4.70 | −1.17 −1.90 −4.13 | 0.30 |
| O3 | 4.77 | −3.18 −1.63 3.16 | 0.32 |
| O37 | 4.82 | −1.05 2.49 −3.99 | 0.31 |
| O54 | 5.93 | −5.41 −0.92 2.25 | 0.73 |
| K104 | 6.13 | 1.81 2.14 −5.45 | 0.32 |
| Rb110 | 7.36 | 0.43 −2.22 −7.01 | 0.44 |

These pairs are much closer than any of their kind in the perfect crystal: Tl–Tl at 3.25 Å, Tl–Tl at 3.35 Å and Tl–Tl at 3.36 Å.

VASP's levels round the last filled one were these, in eV.

```
 k-point     1 :       0.2300    0.2700   -0.2500
  band No.  band energies     occupation
    383      -0.1998      2.00000
    384      -0.1183      2.00000
    385      -0.0639      2.00000
    386      -0.0476      2.00000
    387       0.1074      2.00000
    388       4.2590      2.00000
    389       5.0132      0.00000
    390       5.4730      0.00000
    391       5.5856      0.00000
    392       5.6687      0.00000
    393       5.7671      0.00000
    394       5.8483      0.00000
```

The mean potential at the atoms differs from the perfect cell's so that −0.076 eV is added to each, and the perfect cell's highest filled level, −0.106 eV, is taken away. The shares are from VASP's projections on the atoms.

| Band | Level (eV) | Filling | Atoms spanned | Largest shares |
|---|---|---|---|---|
| 387 | 0.14 | 1.00 | 10.8 | Tl118 20%, Tl113 17%, Tl115 9% |
| 388 | 4.29 | 1.00 | 5.5 | Tl113 30%, Tl115 21%, Tl118 16% |
| 389 | 5.04 | 0.00 | 8.9 | Tl119 20%, Tl113 17%, Tl118 16% |

VASP's potentials at the atoms were these, in eV.

```
       1 -78.9153       2 -78.9995       3 -78.9982       4 -78.8778       5 -76.9238
       6 -76.9253       7 -77.0746       8 -77.1532       9 -76.9724      10 -76.8992
      11 -76.8152      12 -77.0786      13 -79.1664      14 -79.0767      15 -79.1703
      16 -79.1135      17 -77.0844      18 -76.7708      19 -76.7512      20 -76.9543
      21 -76.9486      22 -76.8515      23 -76.8565      24 -76.9835      25 -79.1176
      26 -79.1704      27 -79.1473      28 -79.0091      29 -76.7223      30 -76.9433
      31 -77.0619      32 -76.4833      33 -76.9452      34 -76.9954      35 -77.0955
      36 -76.6407      37 -79.1989      38 -79.1730      39 -79.1186      40 -79.1433
      41 -76.9940      42 -77.0596      43 -76.9598      44 -76.9110      45 -77.0729
      46 -77.0465      47 -77.0068      48 -76.9268      49 -79.0642      50 -79.1810
      51 -79.0797      52 -79.1599      53 -76.9683      54 -76.7180      55 -76.9516
      56 -77.0041      57 -76.9306      58 -76.9214      59 -77.0145      60 -77.0449
      61 -79.1823      62 -79.1077      63 -79.1902      64 -79.2503      65 -76.9627
      66 -77.0450      67 -77.0737      68 -76.8704      69 -76.8833      70 -76.8835
      71 -77.0417      72 -76.9770      73 -91.9571      74 -92.0417      75 -91.9343
      76 -92.2015      77 -92.0544      78 -91.9349      79 -92.0853      80 -92.0993
      81 -92.0969      82 -92.0835      83 -92.1778      84 -91.7568      85 -92.1495
      86 -92.1716      87 -92.0931      88 -92.0123      89 -92.0791      90 -92.0073
      91 -92.1632      92 -92.1185      93 -92.0822      94 -92.0750      95 -92.1138
      96 -92.0908      97 -14.3219      98 -14.1264      99 -14.1729     100 -13.9616
     101 -14.3430     102 -14.4845     103 -14.1328     104 -13.8704     105 -14.5286
     106 -14.5222     107 -14.6242     108 -14.5530     109 -14.5561     110 -14.2462
     111 -14.4258     112 -92.6766     113 -91.6804     114 -92.6485     115 -91.9138
     116 -92.5058     117 -92.7000     118 -91.9788     119 -92.2318     120 -92.6362
```

The point-charge model gives +0.871 eV for the images. Beyond 6.27 Å the 58 far atoms' potentials differ from the model's by −0.199 V, with a scatter of 0.141 V. So E_corr = 0.871 − (−2)(−0.199) = +0.472 eV.

E_defect − E_perfect = −1511.7845 − (−1484.4159) = −27.369 eV.

With the second sampling of k the same atoms gave this.

```
   1 F= -.15117421E+04 E0= -.15117421E+04  d E =-.494295E-15
```

There the difference is −1511.7421 − (−1484.3995) = −27.343 eV. The error bar is √(0.026² + 0.282² + 0.015²), which is rounded to 0.29 eV.

Against the pure elements, with E_F = 0, E_f = −27.369 + (0.472) + (−13.638) − (−52.815) + (−2)(−0.576) = 13.43 ± 0.29 eV. It becomes 13.43 + (−3.80) − (−1.49) = 11.12 eV when O-rich and 13.43 + (−2.42) − (−0.11) = 11.12 eV when O-poor.

##### Its transition levels

Its lowest states cross where E_F = (2.31 − (1.28))/2 = 0.52 eV, from +2 to 0, E_F = (7.72 − (2.31))/1 = 5.41 eV, from 0 to −1 and E_F = (13.43 − (7.72))/1 = 5.72 eV, from −1 to −2.

#### The Tl-on-P antisite, on site P1

##### Charge 0

VASP printed this energy after each step of the relaxation, in eV, and then these last iterations.

```
   1 F= -.15182628E+04 E0= -.15182628E+04  d E =-.238818E-29  mag=     1.9983
   1 F= -.15184414E+04 E0= -.15184414E+04  d E =-.151844E+04  mag=     2.0000
   2 F= -.15184705E+04 E0= -.15184705E+04  d E =-.151847E+04  mag=     2.0000
   3 F= -.15187977E+04 E0= -.15187977E+04  d E =-.151880E+04  mag=     1.9999
   4 F= -.15185331E+04 E0= -.15185331E+04  d E =-.151853E+04  mag=     2.0000
   5 F= -.15192132E+04 E0= -.15192132E+04  d E =-.151921E+04  mag=     2.0000
   6 F= -.15190781E+04 E0= -.15190781E+04  d E =-.151908E+04  mag=     2.0000
   7 F= -.15193576E+04 E0= -.15193576E+04  d E =-.151936E+04  mag=     2.0000
   8 F= -.15191198E+04 E0= -.15191198E+04  d E =-.151912E+04  mag=     2.0000
   9 F= -.15194245E+04 E0= -.15194245E+04  d E =-.151942E+04  mag=     2.0001
  10 F= -.15193233E+04 E0= -.15193233E+04  d E =-.151932E+04  mag=     2.0000
  11 F= -.15194703E+04 E0= -.15194703E+04  d E =-.151947E+04  mag=     2.0000
  12 F= -.15194167E+04 E0= -.15194167E+04  d E =-.151942E+04  mag=     2.0000
  13 F= -.15194824E+04 E0= -.15194824E+04  d E =-.151948E+04  mag=     2.0000
  14 F= -.15194578E+04 E0= -.15194578E+04  d E =-.151946E+04  mag=     2.0000
  15 F= -.15195025E+04 E0= -.15195025E+04  d E =-.151950E+04  mag=     2.0000
  16 F= -.15194625E+04 E0= -.15194625E+04  d E =-.151946E+04  mag=     2.0000
  17 F= -.15195127E+04 E0= -.15195127E+04  d E =-.151951E+04  mag=     2.0000
  18 F= -.15194953E+04 E0= -.15194953E+04  d E =-.151950E+04  mag=     2.0000
  19 F= -.15195089E+04 E0= -.15195089E+04  d E =-.151951E+04  mag=     2.0000
  20 F= -.15194723E+04 E0= -.15194723E+04  d E =-.151947E+04  mag=     2.0000
  21 F= -.15195105E+04 E0= -.15195105E+04  d E =-.151951E+04  mag=     2.0000
  22 F= -.15194999E+04 E0= -.15194999E+04  d E =-.151950E+04  mag=     2.0000
  23 F= -.15195065E+04 E0= -.15195065E+04  d E =-.151951E+04  mag=     2.0000
  24 F= -.15194824E+04 E0= -.15194824E+04  d E =-.151948E+04  mag=     2.0000
   1 F= -.15195066E+04 E0= -.15195066E+04  d E =-.249661E-29  mag=     2.0000

       N       E                     dE             d eps       ncg     rms          rms(c)
...
DAV:   5    -0.151951748431E+04    0.10453E-01   -0.10032E-01  1800   0.711E-01    0.663E-01
DAV:   6    -0.151951164300E+04    0.58413E-02   -0.27812E-02  1680   0.367E-01    0.304E-01
DAV:   7    -0.151950875756E+04    0.28854E-02   -0.43809E-03  1720   0.226E-01    0.160E-01
DAV:   8    -0.151950667425E+04    0.20833E-02   -0.57345E-03  2032   0.325E-01    0.785E-02
DAV:   9    -0.151950671850E+04   -0.44247E-04   -0.36208E-03  1696   0.126E-01    0.922E-02
DAV:  10    -0.151950661447E+04    0.10402E-03   -0.26192E-04   880   0.363E-02
   1 F= -.15195066E+04 E0= -.15195066E+04  d E =-.249661E-29  mag=     2.0000

  free  energy   TOTEN  =     -1519.50661447 eV
  energy  without entropy=    -1519.50661447  energy(sigma->0) =    -1519.50661447
```

It has 4 holes more than the nominal charges would give. It started from PET-MAD's structure, with the bonds round one or two ions bent to hold the extra charge, slightly shaken. In 26 steps F fell by 1.24 eV, E0 ended at −1519.5066 eV, and the largest force ended at 0.273 eV/Å. The cell's moment is 2.00 μB. The relaxation and the second sampling of k took 110 min of wall time on 16 CPU cores.

Its atoms are O 1 to 72, P 73 to 95, K 96 to 103, Rb 104 to 111 and Tl 112 to 120. These are the relaxed atoms nearest to the defect, and any others that moved far or hold much spin, with the moments that VASP found in their spheres.

| Atom | From the defect (Å) | Offset x, y, z (Å) | Moved (Å) | Moment (μB) |
|---|---|---|---|---|
| Tl113 (the defect's) | 0.00 | 0.00 0.00 0.00 | 0.32 | 0.00 |
| O29 | 2.03 | −1.04 −1.66 0.55 | 0.68 | 0.32 |
| O9 | 2.04 | 0.69 1.30 −1.41 | 0.79 | 0.34 |
| O4 | 2.26 | −0.51 1.06 1.93 | 0.49 | 0.00 |
| O1 | 2.29 | 2.14 −0.28 0.76 | 0.42 | 0.00 |
| P87 | 3.22 | 0.04 2.48 2.06 | 0.18 | 0.00 |
| P83 | 3.29 | 2.34 −1.20 1.97 | 0.11 | 0.00 |
| O5 | 3.30 | −2.59 2.04 −0.02 | 0.22 | 0.00 |
| O49 | 3.36 | −0.47 3.25 0.70 | 0.07 | 0.00 |
| Tl116 | 3.40 | 1.27 −1.03 −2.98 | 0.16 | 0.02 |
| K103 | 3.47 | −3.34 −0.56 −0.76 | 0.29 | 0.00 |
| Tl115 | 3.47 | −0.94 −1.87 2.77 | 0.33 | 0.29 |
| Tl117 | 3.53 | 2.21 2.71 −0.54 | 0.32 | 0.27 |
| O44 | 3.54 | 1.55 2.57 1.88 | 0.14 | 0.04 |
| O48 | 4.57 | −0.51 3.16 3.27 | 0.60 | 0.01 |
| O32 | 4.63 | 3.79 −1.22 2.36 | 0.60 | 0.01 |

These pairs are much closer than any of their kind in the perfect crystal: Tl–Tl at 3.40 Å and Tl–Tl at 3.47 Å.

VASP's levels round the last filled one were these, in eV.

```
 spin component 1
 k-point     1 :       0.2300    0.2700   -0.2500
  band No.  band energies     occupation
    384      -0.1874      1.00000
    385      -0.1229      1.00000
    386      -0.1030      1.00000
    387       0.0127      1.00000
    388       0.2419      1.00000
    389       0.3846      1.00000
    390       3.3956      0.00000
    391       5.4150      0.00000
    392       5.5468      0.00000
    393       5.6715      0.00000
    394       5.7269      0.00000
    395       5.7647      0.00000
 spin component 2
 k-point     1 :       0.2300    0.2700   -0.2500
  band No.  band energies     occupation
    382      -0.2611      1.00000
    383      -0.2019      1.00000
    384      -0.1272      1.00000
    385      -0.0980      1.00000
    386      -0.0844      1.00000
    387       0.0329      1.00000
    388       1.1340      0.00000
    389       1.3649      0.00000
    390       3.6510      0.00000
    391       5.4333      0.00000
    392       5.5783      0.00000
    393       5.7079      0.00000
```

The mean potential at the atoms differs from the perfect cell's so that −0.076 eV is added to each, and the perfect cell's highest filled level, −0.106 eV, is taken away. The shares are from VASP's projections on the atoms.

| Spin | Band | Level (eV) | Filling | Atoms spanned | Largest shares |
|---|---|---|---|---|---|
| up | 388 | 0.27 | 1.00 | 9 | Tl117 26%, O9 13%, Tl115 8% |
| up | 389 | 0.42 | 1.00 | 7.7 | Tl115 29%, O29 13%, Tl117 9% |
| up | 390 | 3.43 | 0.00 | 4.4 | Tl113 36%, O9 22%, O29 21% |
| down | 387 | 0.06 | 1.00 | 10.8 | Tl119 23%, Tl118 13%, O22 7% |
| down | 388 | 1.16 | 0.00 | 7 | Tl117 25%, O9 21%, Tl115 12% |
| down | 389 | 1.40 | 0.00 | 6.2 | Tl115 27%, O29 22%, Tl117 13% |
| down | 390 | 3.68 | 0.00 | 4.6 | Tl113 34%, O9 23%, O29 22% |

E_defect − E_perfect = −1519.5066 − (−1484.4159) = −35.091 eV.

With the second sampling of k the same atoms gave this.

```
   1 F= -.15194911E+04 E0= -.15194911E+04  d E =-.718958E-18  mag=     2.0000
```

There the difference is −1519.4911 − (−1484.3995) = −35.092 eV. The error bar is √(0.001² + 0.012²), which is rounded to 0.01 eV.

Against the pure elements, with E_F = 0, E_f = −35.091 − (−52.815) + (−8.894) = 8.83 ± 0.01 eV. It becomes 8.83 − (−1.49) + (−5.33) = 5.00 eV when O-rich and 8.83 − (−0.11) + (−0.04) = 8.90 eV when O-poor.

##### Charge −1

VASP printed this energy after each step of the relaxation, in eV, and then these last iterations.

```
   1 F= -.14875519E+04 E0= -.14875519E+04  d E =-.314288E-30  mag=     1.0000
   1 F= -.15074389E+04 E0= -.15074389E+04  d E =-.150744E+04  mag=     0.9963
   2 F= -.15119924E+04 E0= -.15119924E+04  d E =-.151199E+04  mag=     1.0023
   3 F= -.15150567E+04 E0= -.15150567E+04  d E =-.151506E+04  mag=     0.9976
   4 F= -.15166199E+04 E0= -.15166199E+04  d E =-.151662E+04  mag=     1.0003
   5 F= -.15164788E+04 E0= -.15164788E+04  d E =-.151648E+04  mag=     1.0000
   6 F= -.15170529E+04 E0= -.15170529E+04  d E =-.151705E+04  mag=     0.9994
   7 F= -.15173187E+04 E0= -.15173187E+04  d E =-.151732E+04  mag=     1.0000
   8 F= -.15172737E+04 E0= -.15172737E+04  d E =-.151727E+04  mag=     1.0000
   9 F= -.15175546E+04 E0= -.15175546E+04  d E =-.151755E+04  mag=     1.0001
  10 F= -.15176167E+04 E0= -.15176167E+04  d E =-.151762E+04  mag=     0.9998
  11 F= -.15175305E+04 E0= -.15175305E+04  d E =-.151753E+04  mag=     0.9994
  12 F= -.15178301E+04 E0= -.15178301E+04  d E =-.151783E+04  mag=     1.0001
  13 F= -.15178058E+04 E0= -.15178058E+04  d E =-.151781E+04  mag=     0.9999
  14 F= -.15179483E+04 E0= -.15179483E+04  d E =-.151795E+04  mag=     1.0000
  15 F= -.15180577E+04 E0= -.15180577E+04  d E =-.151806E+04  mag=     1.0000
  16 F= -.15179075E+04 E0= -.15179075E+04  d E =-.151791E+04  mag=     1.0002
  17 F= -.15181291E+04 E0= -.15181291E+04  d E =-.151813E+04  mag=     1.0000
  18 F= -.15180954E+04 E0= -.15180954E+04  d E =-.151810E+04  mag=     0.9999
  19 F= -.15181988E+04 E0= -.15181988E+04  d E =-.151820E+04  mag=     1.0000
  20 F= -.15182246E+04 E0= -.15182246E+04  d E =-.151822E+04  mag=     1.0000
  21 F= -.15181706E+04 E0= -.15181706E+04  d E =-.151817E+04  mag=     1.0001
  22 F= -.15182779E+04 E0= -.15182779E+04  d E =-.151828E+04  mag=     1.0000
  23 F= -.15182967E+04 E0= -.15182967E+04  d E =-.151830E+04  mag=     0.9999
  24 F= -.15182863E+04 E0= -.15182863E+04  d E =-.151829E+04  mag=     0.9999
  25 F= -.15183269E+04 E0= -.15183269E+04  d E =-.151833E+04  mag=     1.0000
  26 F= -.15182677E+04 E0= -.15182677E+04  d E =-.151827E+04  mag=     1.0000
  27 F= -.15183806E+04 E0= -.15183806E+04  d E =-.151838E+04  mag=     1.0000
  28 F= -.15183629E+04 E0= -.15183629E+04  d E =-.151836E+04  mag=     1.0000
  29 F= -.15183801E+04 E0= -.15183801E+04  d E =-.151838E+04  mag=     1.0000
  30 F= -.15183457E+04 E0= -.15183457E+04  d E =-.151835E+04  mag=     1.0000
  31 F= -.15184456E+04 E0= -.15184456E+04  d E =-.151845E+04  mag=     1.0000
  32 F= -.15184503E+04 E0= -.15184503E+04  d E =-.151845E+04  mag=     1.0000
  33 F= -.15184577E+04 E0= -.15184577E+04  d E =-.151846E+04  mag=     1.0000
  34 F= -.15184337E+04 E0= -.15184337E+04  d E =-.151843E+04  mag=     1.0000
  35 F= -.15185126E+04 E0= -.15185126E+04  d E =-.151851E+04  mag=     1.0000
  36 F= -.15184912E+04 E0= -.15184912E+04  d E =-.151849E+04  mag=     1.0000
  37 F= -.15185353E+04 E0= -.15185353E+04  d E =-.151854E+04  mag=     1.0000
  38 F= -.15185552E+04 E0= -.15185552E+04  d E =-.151856E+04  mag=     1.0000
  39 F= -.15185468E+04 E0= -.15185468E+04  d E =-.151855E+04  mag=     1.0000
  40 F= -.15185527E+04 E0= -.15185527E+04  d E =-.151855E+04  mag=     1.0000
  41 F= -.15185269E+04 E0= -.15185269E+04  d E =-.151853E+04  mag=     1.0000
  42 F= -.15185743E+04 E0= -.15185743E+04  d E =-.151857E+04  mag=     1.0000
  43 F= -.15185336E+04 E0= -.15185336E+04  d E =-.151853E+04  mag=     1.0000
  44 F= -.15185833E+04 E0= -.15185833E+04  d E =-.151858E+04  mag=     1.0000
  45 F= -.15185695E+04 E0= -.15185695E+04  d E =-.151857E+04  mag=     1.0000
  46 F= -.15185841E+04 E0= -.15185841E+04  d E =-.151858E+04  mag=     1.0000
  47 F= -.15185410E+04 E0= -.15185410E+04  d E =-.151854E+04  mag=     1.0000
  48 F= -.15185828E+04 E0= -.15185828E+04  d E =-.151858E+04  mag=     1.0000
  49 F= -.15185779E+04 E0= -.15185779E+04  d E =-.151858E+04  mag=     1.0000
  50 F= -.15185806E+04 E0= -.15185806E+04  d E =-.151858E+04  mag=     1.0000
  51 F= -.15185751E+04 E0= -.15185751E+04  d E =-.151858E+04  mag=     1.0000
   1 F= -.15185749E+04 E0= -.15185749E+04  d E =-.640430E-12  mag=     1.0000

       N       E                     dE             d eps       ncg     rms          rms(c)
DAV:   1    -0.151857501352E+04   -0.15186E+04   -0.19569E-03  1472   0.119E-01    0.789E-02
DAV:   2    -0.151857487577E+04    0.13775E-03   -0.77807E-04  1112   0.725E-02    0.381E-02
DAV:   3    -0.151857487505E+04    0.72189E-06   -0.45773E-04   928   0.408E-02    0.204E-02
DAV:   4    -0.151857487679E+04   -0.17427E-05   -0.54212E-05   832   0.153E-02
   1 F= -.15185749E+04 E0= -.15185749E+04  d E =-.640430E-12  mag=     1.0000

  free  energy   TOTEN  =     -1518.57487679 eV
  energy  without entropy=    -1518.57487679  energy(sigma->0) =    -1518.57487679
```

It has 3 holes more than the nominal charges would give. It started from the perfect crystal's positions, with the bonds round one or two ions bent to hold the extra charge, slightly shaken. In 53 steps F fell by 31.02 eV, E0 ended at −1518.5749 eV, and the largest force ended at 0.303 eV/Å. The cell's moment is 1.00 μB. The relaxation and the second sampling of k took 188 min of wall time on 16 CPU cores.

Its atoms are O 1 to 72, P 73 to 95, K 96 to 103, Rb 104 to 111 and Tl 112 to 120. These are the relaxed atoms nearest to the defect, and any others that moved far or hold much spin, with the moments that VASP found in their spheres.

| Atom | From the defect (Å) | Offset x, y, z (Å) | Moved (Å) | Moment (μB) |
|---|---|---|---|---|
| Tl113 (the defect's) | 0.00 | 0.00 0.00 0.00 | 0.39 | 0.00 |
| O9 | 1.99 | 0.65 1.21 −1.44 | 0.74 | 0.03 |
| O29 | 2.03 | −1.02 −1.63 0.65 | 0.72 | 0.32 |
| O4 | 2.31 | −0.58 1.04 1.98 | 0.47 | 0.01 |
| O1 | 2.31 | 2.12 −0.23 0.89 | 0.41 | 0.00 |
| P87 | 3.27 | −0.04 2.46 2.16 | 0.15 | 0.00 |
| P83 | 3.33 | 2.34 −1.15 2.07 | 0.16 | 0.00 |
| Tl116 | 3.36 | 1.34 −0.85 −2.96 | 0.29 | 0.00 |
| O49 | 3.38 | −0.48 3.25 0.77 | 0.04 | 0.00 |
| K103 | 3.41 | −3.31 −0.46 −0.66 | 0.28 | 0.00 |
| O5 | 3.41 | −2.64 2.16 0.03 | 0.20 | 0.00 |
| Tl115 | 3.48 | −0.99 −1.69 2.87 | 0.27 | 0.27 |
| O36 | 3.63 | 1.38 −0.95 3.22 | 0.28 | 0.04 |
| O28 | 3.65 | 1.93 −2.67 1.57 | 0.10 | 0.00 |
| O48 | 4.63 | −0.71 3.15 3.32 | 0.44 | 0.00 |
| O32 | 4.68 | 3.79 −1.17 2.49 | 0.66 | 0.01 |

These pairs are much closer than any of their kind in the perfect crystal: Tl–Tl at 3.36 Å and Tl–Tl at 3.48 Å.

VASP's levels round the last filled one were these, in eV.

```
 spin component 1
 k-point     1 :       0.2300    0.2700   -0.2500
  band No.  band energies     occupation
    384      -0.1061      1.00000
    385      -0.0553      1.00000
    386       0.0972      1.00000
    387       0.3294      1.00000
    388       0.4198      1.00000
    389       0.7988      1.00000
    390       3.9589      0.00000
    391       5.3763      0.00000
    392       5.5627      0.00000
    393       5.6591      0.00000
    394       5.7287      0.00000
    395       5.7952      0.00000
 spin component 2
 k-point     1 :       0.2300    0.2700   -0.2500
  band No.  band energies     occupation
    383      -0.1481      1.00000
    384      -0.0801      1.00000
    385      -0.0421      1.00000
    386       0.1058      1.00000
    387       0.3634      1.00000
    388       0.8373      1.00000
    389       1.3858      0.00000
    390       4.0927      0.00000
    391       5.3818      0.00000
    392       5.5703      0.00000
    393       5.6666      0.00000
    394       5.7466      0.00000
```

The mean potential at the atoms differs from the perfect cell's so that −0.088 eV is added to each, and the perfect cell's highest filled level, −0.106 eV, is taken away. The shares are from VASP's projections on the atoms.

| Spin | Band | Level (eV) | Filling | Atoms spanned | Largest shares |
|---|---|---|---|---|---|
| up | 386 | 0.12 | 1.00 | 6.9 | O44 26%, Tl118 25%, O4 8% |
| up | 387 | 0.35 | 1.00 | 2.7 | O9 59%, Tl116 10%, Tl117 4% |
| up | 388 | 0.44 | 1.00 | 6 | Tl115 34%, O29 15%, O36 11% |
| up | 389 | 0.82 | 1.00 | 3.9 | O9 44%, Tl117 23%, Tl116 10% |
| up | 390 | 3.98 | 0.00 | 4.5 | Tl113 34%, O9 25%, O29 20% |
| down | 386 | 0.12 | 1.00 | 6.8 | Tl118 25%, O44 25%, O4 8% |
| down | 387 | 0.38 | 1.00 | 2.5 | O9 62%, Tl116 11%, Tl117 4% |
| down | 388 | 0.86 | 1.00 | 3.9 | O9 44%, Tl117 22%, Tl116 10% |
| down | 389 | 1.40 | 0.00 | 4 | Tl115 38%, O29 31%, O36 5% |
| down | 390 | 4.11 | 0.00 | 4.6 | Tl113 33%, O9 25%, O29 22% |

VASP's potentials at the atoms were these, in eV.

```
       1 -76.8633       2 -79.1235       3 -79.1327       4 -76.9550       5 -76.9134
       6 -76.8831       7 -77.0419       8 -77.1977       9 -76.1319      10 -76.9785
      11 -76.9796      12 -77.1135      13 -79.1530      14 -79.1809      15 -79.2501
      16 -78.9985      17 -77.0322      18 -77.0565      19 -76.8412      20 -77.0721
      21 -76.8267      22 -76.9409      23 -77.0941      24 -76.9884      25 -79.0475
      26 -79.1785      27 -79.1534      28 -78.8507      29 -77.0462      30 -77.0853
      31 -77.0335      32 -76.4962      33 -76.8978      34 -77.0369      35 -77.0980
      36 -76.8249      37 -79.1969      38 -79.2055      39 -79.2328      40 -79.2144
      41 -76.9845      42 -77.0597      43 -76.9739      44 -76.5014      45 -77.1429
      46 -76.9873      47 -76.9692      48 -76.3771      49 -78.5985      50 -79.2435
      51 -79.1370      52 -79.1071      53 -76.9846      54 -76.9472      55 -77.0482
      56 -76.9496      57 -76.9998      58 -77.2555      59 -77.1353      60 -76.9732
      61 -79.1200      62 -79.2115      63 -79.1746      64 -79.1654      65 -77.1576
      66 -77.1054      67 -77.1289      68 -76.9418      69 -77.0497      70 -76.9821
      71 -77.0594      72 -77.0057      73 -92.0577      74 -92.0416      75 -92.2295
      76 -91.9023      77 -92.0744      78 -92.1638      79 -92.0538      80 -92.0045
      81 -92.1854      82 -92.1638      83 -91.3303      84 -92.2330      85 -92.1537
      86 -92.1325      87 -91.2171      88 -92.0994      89 -92.2439      90 -92.2410
      91 -92.1185      92 -92.1179      93 -92.1394      94 -92.1417      95 -92.0919
      96 -14.4861      97 -14.1807      98 -14.1020      99 -14.2544     100 -13.9939
     101 -13.8260     102 -14.2116     103 -14.2272     104 -14.5116     105 -14.5145
     106 -14.5432     107 -14.5719     108 -14.6138     109 -14.4671     110 -14.6092
     111 -14.5512     112 -92.7233     113 -93.2460     114 -92.7047     115 -93.0331
     116 -92.5163     117 -92.2158     118 -92.3959     119 -92.5455     120 -92.7085
```

The point-charge model gives +0.218 eV for the images. Beyond 6.27 Å the 58 far atoms' potentials differ from the model's by −0.053 V, with a scatter of 0.085 V. So E_corr = 0.218 − (−1)(−0.053) = +0.165 eV.

E_defect − E_perfect = −1518.5749 − (−1484.4159) = −34.159 eV.

With the second sampling of k the same atoms gave this.

```
   1 F= -.15185579E+04 E0= -.15185579E+04  d E =-.694226E-19  mag=     1.0000
```

There the difference is −1518.5579 − (−1484.3995) = −34.158 eV. The error bar is √(0.001² + 0.085² + 0.015²), which is rounded to 0.09 eV.

Against the pure elements, with E_F = 0, E_f = −34.159 + (0.165) − (−52.815) + (−8.894) + (−1)(−0.576) = 10.50 ± 0.09 eV. It becomes 10.50 − (−1.49) + (−5.33) = 6.67 eV when O-rich and 10.50 − (−0.11) + (−0.04) = 10.57 eV when O-poor.

##### Charge −2

VASP printed this energy after each step of the relaxation, in eV, and then these last iterations.

```
   1 F= -.14839642E+04 E0= -.14839642E+04  d E =-.593636E-24  mag=    -0.0000
   1 F= -.15056453E+04 E0= -.15056453E+04  d E =-.150565E+04  mag=     0.0000
   2 F= -.15108564E+04 E0= -.15108564E+04  d E =-.151086E+04  mag=    -0.0000
   3 F= -.15134680E+04 E0= -.15134680E+04  d E =-.151347E+04  mag=     0.0000
   4 F= -.15149607E+04 E0= -.15149607E+04  d E =-.151496E+04  mag=     0.0000
   5 F= -.15160506E+04 E0= -.15160506E+04  d E =-.151605E+04  mag=    -0.0000
   6 F= -.15151275E+04 E0= -.15151275E+04  d E =-.151513E+04  mag=     0.0000
   7 F= -.15163984E+04 E0= -.15163984E+04  d E =-.151640E+04  mag=    -0.0000
   8 F= -.15163464E+04 E0= -.15163464E+04  d E =-.151635E+04  mag=    -0.0000
   9 F= -.15166335E+04 E0= -.15166335E+04  d E =-.151663E+04  mag=     0.0000
  10 F= -.15163693E+04 E0= -.15163693E+04  d E =-.151637E+04  mag=     0.0000
  11 F= -.15167550E+04 E0= -.15167550E+04  d E =-.151676E+04  mag=     0.0000
  12 F= -.15165464E+04 E0= -.15165464E+04  d E =-.151655E+04  mag=    -0.0000
  13 F= -.15168915E+04 E0= -.15168915E+04  d E =-.151689E+04  mag=    -0.0000
  14 F= -.15166048E+04 E0= -.15166048E+04  d E =-.151660E+04  mag=    -0.0000
  15 F= -.15169683E+04 E0= -.15169683E+04  d E =-.151697E+04  mag=     0.0000
  16 F= -.15169036E+04 E0= -.15169036E+04  d E =-.151690E+04  mag=    -0.0000
  17 F= -.15170260E+04 E0= -.15170260E+04  d E =-.151703E+04  mag=    -0.0000
  18 F= -.15170348E+04 E0= -.15170348E+04  d E =-.151703E+04  mag=    -0.0000
  19 F= -.15170312E+04 E0= -.15170312E+04  d E =-.151703E+04  mag=    -0.0000
  20 F= -.15170512E+04 E0= -.15170512E+04  d E =-.151705E+04  mag=    -0.0000
  21 F= -.15170114E+04 E0= -.15170114E+04  d E =-.151701E+04  mag=     0.0000
  22 F= -.15171189E+04 E0= -.15171189E+04  d E =-.151712E+04  mag=    -0.0000
  23 F= -.15171479E+04 E0= -.15171479E+04  d E =-.151715E+04  mag=     0.0000
  24 F= -.15171069E+04 E0= -.15171069E+04  d E =-.151711E+04  mag=    -0.0000
  25 F= -.15171956E+04 E0= -.15171956E+04  d E =-.151720E+04  mag=    -0.0000
  26 F= -.15171314E+04 E0= -.15171314E+04  d E =-.151713E+04  mag=    -0.0000
  27 F= -.15172256E+04 E0= -.15172256E+04  d E =-.151723E+04  mag=    -0.0000
  28 F= -.15172339E+04 E0= -.15172339E+04  d E =-.151723E+04  mag=    -0.0000
  29 F= -.15172358E+04 E0= -.15172358E+04  d E =-.151724E+04  mag=    -0.0000
  30 F= -.15172498E+04 E0= -.15172498E+04  d E =-.151725E+04  mag=     0.0000
  31 F= -.15172195E+04 E0= -.15172195E+04  d E =-.151722E+04  mag=     0.0000
  32 F= -.15172925E+04 E0= -.15172925E+04  d E =-.151729E+04  mag=     0.0000
  33 F= -.15173137E+04 E0= -.15173137E+04  d E =-.151731E+04  mag=    -0.0000
  34 F= -.15173065E+04 E0= -.15173065E+04  d E =-.151731E+04  mag=     0.0000
  35 F= -.15173204E+04 E0= -.15173204E+04  d E =-.151732E+04  mag=     0.0000
  36 F= -.15172725E+04 E0= -.15172725E+04  d E =-.151727E+04  mag=    -0.0000
  37 F= -.15173499E+04 E0= -.15173499E+04  d E =-.151735E+04  mag=    -0.0000
  38 F= -.15173122E+04 E0= -.15173122E+04  d E =-.151731E+04  mag=    -0.0000
  39 F= -.15173628E+04 E0= -.15173628E+04  d E =-.151736E+04  mag=     0.0000
  40 F= -.15173557E+04 E0= -.15173557E+04  d E =-.151736E+04  mag=     0.0000
  41 F= -.15173635E+04 E0= -.15173635E+04  d E =-.151736E+04  mag=     0.0000
  42 F= -.15173523E+04 E0= -.15173523E+04  d E =-.151735E+04  mag=     0.0000
  43 F= -.15173592E+04 E0= -.15173592E+04  d E =-.151736E+04  mag=     0.0000
  44 F= -.15173168E+04 E0= -.15173168E+04  d E =-.151732E+04  mag=    -0.0000
  45 F= -.15173727E+04 E0= -.15173727E+04  d E =-.151737E+04  mag=    -0.0000
  46 F= -.15173512E+04 E0= -.15173512E+04  d E =-.151735E+04  mag=     0.0000
  47 F= -.15173713E+04 E0= -.15173713E+04  d E =-.151737E+04  mag=     0.0000
  48 F= -.15173675E+04 E0= -.15173675E+04  d E =-.151737E+04  mag=    -0.0000
  49 F= -.15173681E+04 E0= -.15173681E+04  d E =-.151737E+04  mag=     0.0000
  50 F= -.15173659E+04 E0= -.15173659E+04  d E =-.151737E+04  mag=    -0.0000
  51 F= -.15173587E+04 E0= -.15173587E+04  d E =-.151736E+04  mag=    -0.0000
  52 F= -.15173491E+04 E0= -.15173491E+04  d E =-.151735E+04  mag=     0.0000
   1 F= -.15173490E+04 E0= -.15173490E+04  d E =-.115376E-12  mag=     0.0000
   1 F= -.15173727E+04 E0= -.15173727E+04  d E =-.814871E-13  mag=    -0.0000

       N       E                     dE             d eps       ncg     rms          rms(c)
...
DAV:   8    -0.151737295861E+04    0.18707E-02   -0.13875E-02  2112   0.416E-01    0.149E-01
DAV:   9    -0.151737319432E+04   -0.23571E-03   -0.61620E-03  1696   0.154E-01    0.139E-01
DAV:  10    -0.151737294612E+04    0.24820E-03   -0.51831E-04   976   0.576E-02    0.975E-02
DAV:  11    -0.151737296555E+04   -0.19432E-04   -0.24101E-03  1568   0.114E-01    0.103E-01
DAV:  12    -0.151737271611E+04    0.24944E-03   -0.44956E-04   976   0.861E-02    0.640E-02
DAV:  13    -0.151737273094E+04   -0.14834E-04   -0.16820E-03  1408   0.891E-02
   1 F= -.15173727E+04 E0= -.15173727E+04  d E =-.814871E-13  mag=    -0.0000

  free  energy   TOTEN  =     -1517.37273094 eV
  energy  without entropy=    -1517.37273094  energy(sigma->0) =    -1517.37273094
```

It has 2 holes more than the nominal charges would give. It started from the perfect crystal's positions, with the bonds round one or two ions bent to hold the extra charge, slightly shaken. In 55 steps F fell by 33.41 eV, E0 ended at −1517.3727 eV, and the largest force ended at 0.209 eV/Å. The cell's moment is 0.00 μB. The relaxation and the second sampling of k took 137 min of wall time on 16 CPU cores.

Its atoms are O 1 to 72, P 73 to 95, K 96 to 103, Rb 104 to 111 and Tl 112 to 120. These are the relaxed atoms nearest to the defect, and any others that moved far or hold much spin, with the moments that VASP found in their spheres.

| Atom | From the defect (Å) | Offset x, y, z (Å) | Moved (Å) | Moment (μB) |
|---|---|---|---|---|
| Tl113 (the defect's) | 0.00 | 0.00 0.00 0.00 | 0.45 | 0.00 |
| O29 | 1.99 | −1.02 −1.60 0.58 | 0.68 | 0.00 |
| O9 | 2.00 | 0.66 1.29 −1.38 | 0.75 | 0.00 |
| O1 | 2.35 | 2.18 −0.16 0.87 | 0.43 | 0.00 |
| O4 | 2.37 | −0.56 1.10 2.02 | 0.47 | 0.00 |
| Tl116 | 3.24 | 1.33 −0.76 −2.86 | 0.31 | 0.00 |
| K103 | 3.34 | −3.25 −0.46 −0.63 | 0.24 | 0.00 |
| P87 | 3.34 | −0.05 2.52 2.20 | 0.17 | 0.00 |
| P83 | 3.39 | 2.47 −1.05 2.06 | 0.14 | 0.00 |
| O49 | 3.45 | −0.47 3.32 0.81 | 0.04 | 0.00 |
| O5 | 3.45 | −2.64 2.22 0.05 | 0.22 | 0.00 |
| Tl115 | 3.57 | −1.15 −1.69 2.92 | 0.15 | 0.00 |
| O28 | 3.62 | 1.96 −2.58 1.62 | 0.05 | 0.00 |
| O33 | 3.69 | 2.46 −2.60 −0.89 | 0.21 | 0.00 |
| O48 | 4.70 | −0.73 3.22 3.35 | 0.48 | 0.00 |
| O32 | 4.72 | 3.97 −1.16 2.28 | 0.48 | 0.00 |

These pairs are much closer than any of their kind in the perfect crystal: Tl–Tl at 3.24 Å and Tl–K at 3.34 Å.

VASP's levels round the last filled one were these, in eV. The second spin's were the same.

```
 spin component 1
 k-point     1 :       0.2300    0.2700   -0.2500
  band No.  band energies     occupation
    384       0.1590      1.00000
    385       0.1754      1.00000
    386       0.4409      1.00000
    387       0.7213      1.00000
    388       1.0076      1.00000
    389       1.2242      1.00000
    390       4.5699      0.00000
    391       5.2998      0.00000
    392       5.5594      0.00000
    393       5.6321      0.00000
    394       5.7130      0.00000
    395       5.7803      0.00000
```

The mean potential at the atoms differs from the perfect cell's so that −0.092 eV is added to each, and the perfect cell's highest filled level, −0.106 eV, is taken away. The shares are from VASP's projections on the atoms.

| Band | Level (eV) | Filling | Atoms spanned | Largest shares |
|---|---|---|---|---|
| 384 | 0.17 | 1.00 | 7.7 | O44 27%, Tl118 15%, O4 12% |
| 385 | 0.19 | 1.00 | 8.1 | O36 22%, O32 18%, O1 15% |
| 386 | 0.45 | 1.00 | 5.4 | O29 35%, O9 21%, O1 10% |
| 387 | 0.73 | 1.00 | 3.1 | O9 42%, O29 38%, Tl116 5% |
| 388 | 1.02 | 1.00 | 5.8 | O9 33%, Tl117 18%, O29 13% |
| 389 | 1.24 | 1.00 | 4.7 | O29 37%, Tl115 21%, O9 16% |
| 390 | 4.58 | 0.00 | 5 | Tl113 30%, O9 23%, O29 23% |

VASP's potentials at the atoms were these, in eV.

```
       1 -76.5387       2 -79.1889       3 -79.2175       4 -76.6359       5 -76.9396
       6 -77.0196       7 -77.1426       8 -77.2576       9 -75.7336      10 -77.0544
      11 -77.0411      12 -77.1949      13 -79.2111      14 -79.2867      15 -79.2557
      16 -79.0499      17 -77.0341      18 -77.0687      19 -76.9157      20 -76.9583
      21 -76.8465      22 -77.0186      23 -77.1014      24 -77.0223      25 -78.9979
      26 -79.3129      27 -79.2437      28 -78.6030      29 -75.5274      30 -77.1475
      31 -77.1555      32 -76.3196      33 -76.8449      34 -76.9312      35 -77.2087
      36 -76.1877      37 -79.3380      38 -79.2690      39 -79.2059      40 -79.2819
      41 -76.9563      42 -77.1537      43 -77.0669      44 -76.4566      45 -77.1922
      46 -77.0576      47 -77.0019      48 -76.3585      49 -78.6230      50 -79.2305
      51 -79.2960      52 -79.1627      53 -77.0414      54 -77.0795      55 -77.0975
      56 -77.0278      57 -77.0194      58 -76.9607      59 -77.1680      60 -77.0218
      61 -79.1959      62 -79.2208      63 -79.2216      64 -79.2295      65 -77.2534
      66 -77.1956      67 -77.1556      68 -76.9741      69 -77.0833      70 -77.0915
      71 -77.1027      72 -77.0894      73 -92.1622      74 -92.1180      75 -92.3027
      76 -91.9440      77 -92.1810      78 -92.2526      79 -92.1008      80 -91.9475
      81 -92.1656      82 -92.2753      83 -91.0028      84 -92.3270      85 -92.2357
      86 -92.1800      87 -91.1242      88 -92.1270      89 -92.1563      90 -92.2770
      91 -92.1251      92 -92.1848      93 -92.2552      94 -92.2014      95 -92.1705
      96 -14.5661      97 -14.2979      98 -13.8958      99 -14.1094     100 -14.1602
     101 -13.8997     102 -14.2620     103 -14.1002     104 -14.5730     105 -14.7140
     106 -14.6174     107 -14.7246     108 -14.6436     109 -14.5108     110 -14.6902
     111 -14.4888     112 -92.8694     113 -92.7332     114 -92.7026     115 -91.8859
     116 -92.5233     117 -92.0091     118 -92.4263     119 -92.6022     120 -92.7941
```

The point-charge model gives +0.871 eV for the images. Beyond 6.27 Å the 58 far atoms' potentials differ from the model's by −0.057 V, with a scatter of 0.078 V. So E_corr = 0.871 − (−2)(−0.057) = +0.758 eV.

E_defect − E_perfect = −1517.3727 − (−1484.4159) = −32.957 eV.

With the second sampling of k the same atoms gave this.

```
   1 F= -.15173565E+04 E0= -.15173565E+04  d E =-.106850E-18  mag=     0.0000
```

There the difference is −1517.3564 − (−1484.3995) = −32.957 eV. The error bar is √(0.000² + 0.156² + 0.006²), which is rounded to 0.16 eV.

Against the pure elements, with E_F = 0, E_f = −32.957 + (0.758) − (−52.815) + (−8.894) + (−2)(−0.576) = 12.87 ± 0.16 eV. It becomes 12.87 − (−1.49) + (−5.33) = 9.04 eV when O-rich and 12.87 − (−0.11) + (−0.04) = 12.94 eV when O-poor.

##### Charge −3

VASP printed this energy after each step of the relaxation, in eV, and then these last iterations.

```
   1 F= -.14782471E+04 E0= -.14782471E+04  d E =-.732046E-12  mag=     0.9996
   1 F= -.14987352E+04 E0= -.14987352E+04  d E =-.149874E+04  mag=     1.0100
   2 F= -.15040983E+04 E0= -.15040983E+04  d E =-.150410E+04  mag=     1.0048
   3 F= -.15073656E+04 E0= -.15073622E+04  d E =-.150737E+04  mag=    -0.9984
   4 F= -.15091521E+04 E0= -.15091521E+04  d E =-.150915E+04  mag=    -1.0057
   5 F= -.15104225E+04 E0= -.15104225E+04  d E =-.151042E+04  mag=    -0.8978
   6 F= -.15113957E+04 E0= -.15113957E+04  d E =-.151140E+04  mag=    -0.9985
   7 F= -.15118244E+04 E0= -.15118244E+04  d E =-.151182E+04  mag=    -1.0004
   8 F= -.15114602E+04 E0= -.15114602E+04  d E =-.151146E+04  mag=    -1.0013
   9 F= -.15123468E+04 E0= -.15123468E+04  d E =-.151235E+04  mag=    -1.0002
  10 F= -.15112351E+04 E0= -.15112351E+04  d E =-.151124E+04  mag=    -1.0021
  11 F= -.15125807E+04 E0= -.15125807E+04  d E =-.151258E+04  mag=    -1.0008
  12 F= -.15123691E+04 E0= -.15123691E+04  d E =-.151237E+04  mag=    -1.0003
  13 F= -.15126997E+04 E0= -.15126997E+04  d E =-.151270E+04  mag=    -0.9992
  14 F= -.15127625E+04 E0= -.15127625E+04  d E =-.151276E+04  mag=    -0.9997
  15 F= -.15126745E+04 E0= -.15126745E+04  d E =-.151267E+04  mag=    -0.9996
  16 F= -.15128292E+04 E0= -.15128292E+04  d E =-.151283E+04  mag=    -1.0002
  17 F= -.15128305E+04 E0= -.15128305E+04  d E =-.151283E+04  mag=    -1.0003
  18 F= -.15128242E+04 E0= -.15128242E+04  d E =-.151282E+04  mag=    -0.9997
  19 F= -.15128188E+04 E0= -.15128188E+04  d E =-.151282E+04  mag=    -1.0005
  20 F= -.15127857E+04 E0= -.15127857E+04  d E =-.151279E+04  mag=    -1.0002
  21 F= -.15129112E+04 E0= -.15129112E+04  d E =-.151291E+04  mag=    -1.0003
  22 F= -.15128667E+04 E0= -.15128667E+04  d E =-.151287E+04  mag=    -1.0001
  23 F= -.15129439E+04 E0= -.15129439E+04  d E =-.151294E+04  mag=    -1.0000
  24 F= -.15129177E+04 E0= -.15129177E+04  d E =-.151292E+04  mag=    -1.0000
  25 F= -.15129690E+04 E0= -.15129690E+04  d E =-.151297E+04  mag=    -1.0000
  26 F= -.15129771E+04 E0= -.15129771E+04  d E =-.151298E+04  mag=    -1.0002
  27 F= -.15129671E+04 E0= -.15129671E+04  d E =-.151297E+04  mag=    -1.0000
  28 F= -.15129773E+04 E0= -.15129773E+04  d E =-.151298E+04  mag=    -0.9998
  29 F= -.15129445E+04 E0= -.15129445E+04  d E =-.151294E+04  mag=    -1.0000
  30 F= -.15130015E+04 E0= -.15130015E+04  d E =-.151300E+04  mag=    -1.0000
  31 F= -.15129510E+04 E0= -.15129510E+04  d E =-.151295E+04  mag=    -1.0001
  32 F= -.15130165E+04 E0= -.15130165E+04  d E =-.151302E+04  mag=    -1.0000
  33 F= -.15130093E+04 E0= -.15130093E+04  d E =-.151301E+04  mag=    -1.0001
  34 F= -.15130191E+04 E0= -.15130191E+04  d E =-.151302E+04  mag=    -1.0000
  35 F= -.15129921E+04 E0= -.15129921E+04  d E =-.151299E+04  mag=    -1.0000
  36 F= -.15130183E+04 E0= -.15130183E+04  d E =-.151302E+04  mag=    -1.0000
  37 F= -.15130166E+04 E0= -.15130166E+04  d E =-.151302E+04  mag=    -0.9999
  38 F= -.15130188E+04 E0= -.15130188E+04  d E =-.151302E+04  mag=    -1.0000
  39 F= -.15130110E+04 E0= -.15130110E+04  d E =-.151301E+04  mag=    -1.0000
   1 F= -.15130109E+04 E0= -.15130109E+04  d E =-.147874E-26  mag=    -1.0000

       N       E                     dE             d eps       ncg     rms          rms(c)
DAV:   1    -0.151301098675E+04   -0.15130E+04   -0.79893E-04  1272   0.930E-02    0.413E-02
DAV:   2    -0.151301095009E+04    0.36666E-04   -0.28782E-04   880   0.424E-02    0.295E-02
DAV:   3    -0.151301094917E+04    0.92047E-06   -0.27600E-04   848   0.342E-02    0.165E-02
DAV:   4    -0.151301094980E+04   -0.63762E-06   -0.44331E-05   832   0.177E-02
   1 F= -.15130109E+04 E0= -.15130109E+04  d E =-.147874E-26  mag=    -1.0000

  free  energy   TOTEN  =     -1513.01094980 eV
  energy  without entropy=    -1513.01094980  energy(sigma->0) =    -1513.01094980
```

It has 1 hole more than the nominal charges would give. It started from the perfect crystal's positions, with the bonds round one or two ions bent to hold the extra charge, slightly shaken. In 41 steps F fell by 34.76 eV, E0 ended at −1513.0110 eV, and the largest force ended at 0.694 eV/Å. The cell's moment is −1.00 μB. The relaxation and the second sampling of k took 226 min of wall time on 16 CPU cores.

Its atoms are O 1 to 72, P 73 to 95, K 96 to 103, Rb 104 to 111 and Tl 112 to 120. These are the relaxed atoms nearest to the defect, and any others that moved far or hold much spin, with the moments that VASP found in their spheres.

| Atom | From the defect (Å) | Offset x, y, z (Å) | Moved (Å) | Moment (μB) |
|---|---|---|---|---|
| Tl113 (the defect's) | 0.00 | 0.00 0.00 0.00 | 0.74 | −0.18 |
| O29 | 2.12 | −0.82 −1.77 0.82 | 0.74 | −0.25 |
| O9 | 2.18 | 1.63 0.88 −1.15 | 1.28 | −0.27 |
| O4 | 2.47 | −0.34 1.00 2.24 | 0.46 | −0.01 |
| O1 | 2.49 | 2.12 −0.32 1.26 | 0.31 | 0.00 |
| K103 | 3.20 | −3.11 −0.66 −0.32 | 0.38 | −0.01 |
| Tl116 | 3.32 | 1.69 −0.90 −2.71 | 0.37 | 0.00 |
| O49 | 3.34 | −0.30 3.18 0.97 | 0.10 | 0.00 |
| O5 | 3.37 | −2.56 2.17 0.32 | 0.19 | −0.01 |
| P87 | 3.38 | 0.17 2.40 2.37 | 0.13 | 0.00 |
| K101 | 3.47 | −0.60 2.32 −2.52 | 0.18 | −0.01 |
| O31 | 3.64 | −1.12 −0.26 −3.45 | 0.10 | 0.00 |
| P83 | 3.68 | 2.53 −1.22 2.38 | 0.19 | 0.00 |
| Tl115 | 3.69 | −0.97 −1.80 3.07 | 0.21 | −0.01 |
| O36 | 4.20 | 1.74 −1.12 3.66 | 0.35 | 0.00 |
| K99 | 4.38 | 4.34 −0.49 −0.35 | 0.43 | 0.00 |
| O48 | 4.74 | −0.48 3.15 3.51 | 0.52 | 0.00 |
| O71 | 4.90 | 4.03 1.11 −2.55 | 0.62 | 0.00 |
| O32 | 4.95 | 4.04 −1.25 2.57 | 0.51 | 0.00 |
| O34 | 5.41 | −1.73 0.22 5.12 | 0.41 | 0.00 |
| O69 | 5.66 | −4.92 −2.75 −0.47 | 0.31 | 0.00 |
| P94 | 5.69 | 3.82 1.96 −3.74 | 0.37 | 0.00 |
| O30 | 6.09 | 2.40 −0.46 −5.58 | 0.49 | 0.00 |
| O53 | 6.15 | 2.35 5.61 0.92 | 0.38 | 0.00 |

These pairs are much closer than any of their kind in the perfect crystal: Tl–K at 3.20 Å and Tl–Tl at 3.32 Å.

VASP's levels round the last filled one were these, in eV.

```
 spin component 1
 k-point     1 :       0.2300    0.2700   -0.2500
  band No.  band energies     occupation
    384       0.5791      1.00000
    385       0.9523      1.00000
    386       1.1301      1.00000
    387       1.5046      1.00000
    388       1.7320      1.00000
    389       1.9510      1.00000
    390       4.3385      0.00000
    391       5.2506      0.00000
    392       5.4934      0.00000
    393       5.6127      0.00000
    394       5.6670      0.00000
    395       5.7625      0.00000
 spin component 2
 k-point     1 :       0.2300    0.2700   -0.2500
  band No.  band energies     occupation
    385       0.5764      1.00000
    386       0.8934      1.00000
    387       1.2845      1.00000
    388       1.5750      1.00000
    389       1.7636      1.00000
    390       3.2124      1.00000
    391       5.2487      0.00000
    392       5.4640      0.00000
    393       5.5960      0.00000
    394       5.6554      0.00000
    395       5.7541      0.00000
    396       5.8119      0.00000
```

The mean potential at the atoms differs from the perfect cell's so that −0.085 eV is added to each, and the perfect cell's highest filled level, −0.106 eV, is taken away. The shares are from VASP's projections on the atoms.

| Spin | Band | Level (eV) | Filling | Atoms spanned | Largest shares |
|---|---|---|---|---|---|
| up | 384 | 0.60 | 1.00 | 4.1 | O1 36%, O32 26%, O36 22% |
| up | 385 | 0.97 | 1.00 | 3.8 | O29 37%, O9 34%, Tl113 11% |
| up | 386 | 1.15 | 1.00 | 2.2 | O9 65%, O29 15%, O1 4% |
| up | 387 | 1.53 | 1.00 | 1.7 | O29 75%, O9 11%, K103 4% |
| up | 388 | 1.75 | 1.00 | 4.1 | O9 42%, Tl117 19%, Tl116 15% |
| up | 389 | 1.97 | 1.00 | 3.3 | O29 49%, Tl115 24%, O9 8% |
| up | 390 | 4.36 | 0.00 | 4.4 | Tl113 29%, O9 27%, O29 26% |
| up | 391 | 5.27 | 0.00 | 12.2 | Tl112 22%, Tl120 11%, Tl114 9% |
| down | 385 | 0.60 | 1.00 | 4.6 | O1 32%, O32 24%, O36 22% |
| down | 386 | 0.91 | 1.00 | 1.9 | O9 71%, O29 9%, O1 6% |
| down | 387 | 1.30 | 1.00 | 1.7 | O29 76%, O9 10%, Tl113 3% |
| down | 388 | 1.60 | 1.00 | 4.1 | O9 42%, Tl117 19%, Tl116 16% |
| down | 389 | 1.78 | 1.00 | 3.3 | O29 48%, Tl115 24%, O9 7% |
| down | 390 | 3.23 | 1.00 | 4.2 | Tl113 32%, O9 26%, O29 25% |
| down | 391 | 5.27 | 0.00 | 12.3 | Tl112 22%, Tl120 11%, Tl114 9% |

VASP's potentials at the atoms were these, in eV.

```
       1 -75.8352       2 -79.3074       3 -79.3441       4 -76.1831       5 -76.9668
       6 -77.0625       7 -77.2043       8 -77.3323       9 -74.8670      10 -77.1590
      11 -77.0907      12 -77.3169      13 -79.3066      14 -79.3843      15 -79.3476
      16 -79.0424      17 -77.0553      18 -77.1655      19 -76.9500      20 -76.9655
      21 -76.8700      22 -77.0543      23 -77.1773      24 -77.1313      25 -78.9612
      26 -79.4495      27 -79.3402      28 -78.4556      29 -74.4387      30 -77.0473
      31 -77.1707      32 -76.1769      33 -76.8064      34 -76.8504      35 -77.2673
      36 -76.0241      37 -79.4165      38 -79.3703      39 -79.2351      40 -79.4133
      41 -77.0413      42 -77.2228      43 -76.9954      44 -76.3623      45 -77.2517
      46 -77.1348      47 -77.0783      48 -76.2865      49 -78.5815      50 -79.2798
      51 -79.3832      52 -79.2904      53 -77.0678      54 -77.1574      55 -77.1811
      56 -77.1098      57 -77.1490      58 -77.0009      59 -77.1036      60 -77.0952
      61 -79.3888      62 -79.1845      63 -79.2388      64 -79.4160      65 -77.2968
      66 -77.3236      67 -77.1639      68 -77.0400      69 -77.1542      70 -77.1948
      71 -76.9015      72 -77.1044      73 -92.2606      74 -92.1920      75 -92.4198
      76 -91.9719      77 -92.2682      78 -92.3183      79 -92.1592      80 -91.9141
      81 -92.1346      82 -92.3632      83 -90.6912      84 -92.4069      85 -92.3070
      86 -92.2696      87 -90.9558      88 -92.2516      89 -92.2246      90 -92.2983
      91 -92.2146      92 -92.3007      93 -92.3777      94 -92.1131      95 -92.2512
      96 -14.7129      97 -14.3106      98 -13.8201      99 -13.9851     100 -14.1940
     101 -14.2822     102 -14.3737     103 -14.0223     104 -14.5759     105 -14.8313
     106 -14.6348     107 -14.8072     108 -14.7830     109 -14.5963     110 -14.8277
     111 -14.4082     112 -92.9086     113 -91.4898     114 -92.8168     115 -91.4496
     116 -92.2192     117 -91.8376     118 -92.4488     119 -92.6426     120 -92.8966
```

The point-charge model gives +1.959 eV for the images. Beyond 6.27 Å the 57 far atoms' potentials differ from the model's by −0.068 V, with a scatter of 0.111 V. So E_corr = 1.959 − (−3)(−0.068) = +1.756 eV.

E_defect − E_perfect = −1513.0110 − (−1484.4159) = −28.595 eV.

With the second sampling of k the same atoms gave this.

```
   1 F= -.15129919E+04 E0= -.15129919E+04  d E =-.114571E-30  mag=    -0.9999
```

There the difference is −1512.9919 − (−1484.3995) = −28.592 eV. The error bar is √(0.003² + 0.334² + 0.014²), which is rounded to 0.34 eV.

Against the pure elements, with E_F = 0, E_f = −28.595 + (1.756) − (−52.815) + (−8.894) + (−3)(−0.576) = 18.81 ± 0.34 eV. It becomes 18.81 − (−1.49) + (−5.33) = 14.97 eV when O-rich and 18.81 − (−0.11) + (−0.04) = 18.88 eV when O-poor.

##### Charge −4

VASP printed this energy after each step of the relaxation, in eV, and then these last iterations.

```
   1 F= -.14739532E+04 E0= -.14739532E+04  d E =-.518840E-05
   1 F= -.14951023E+04 E0= -.14951023E+04  d E =-.149510E+04
   2 F= -.15005660E+04 E0= -.15005660E+04  d E =-.150057E+04
   3 F= -.15036178E+04 E0= -.15036139E+04  d E =-.150362E+04
   4 F= -.15050939E+04 E0= -.15050912E+04  d E =-.150509E+04
   5 F= -.15061727E+04 E0= -.15061727E+04  d E =-.150617E+04
   6 F= -.15068341E+04 E0= -.15068341E+04  d E =-.150683E+04
   7 F= -.15067043E+04 E0= -.15067043E+04  d E =-.150670E+04
   8 F= -.15076739E+04 E0= -.15076739E+04  d E =-.150767E+04
   9 F= -.15069911E+04 E0= -.15069911E+04  d E =-.150699E+04
  10 F= -.15080266E+04 E0= -.15080266E+04  d E =-.150803E+04
  11 F= -.15071851E+04 E0= -.15071851E+04  d E =-.150719E+04
  12 F= -.15082134E+04 E0= -.15082134E+04  d E =-.150821E+04
  13 F= -.15080020E+04 E0= -.15080020E+04  d E =-.150800E+04
  14 F= -.15083106E+04 E0= -.15083106E+04  d E =-.150831E+04
  15 F= -.15083271E+04 E0= -.15083271E+04  d E =-.150833E+04
  16 F= -.15083208E+04 E0= -.15083208E+04  d E =-.150832E+04
  17 F= -.15083595E+04 E0= -.15083595E+04  d E =-.150836E+04
  18 F= -.15081920E+04 E0= -.15081920E+04  d E =-.150819E+04
  19 F= -.15084536E+04 E0= -.15084536E+04  d E =-.150845E+04
  20 F= -.15085639E+04 E0= -.15085639E+04  d E =-.150856E+04
  21 F= -.15086909E+04 E0= -.15086909E+04  d E =-.150869E+04
  22 F= -.15087664E+04 E0= -.15087664E+04  d E =-.150877E+04
  23 F= -.15088613E+04 E0= -.15088613E+04  d E =-.150886E+04
  24 F= -.15087216E+04 E0= -.15087216E+04  d E =-.150872E+04
  25 F= -.15089977E+04 E0= -.15089977E+04  d E =-.150900E+04
  26 F= -.15090877E+04 E0= -.15090877E+04  d E =-.150909E+04
  27 F= -.15089521E+04 E0= -.15089521E+04  d E =-.150895E+04
  28 F= -.15091715E+04 E0= -.15091715E+04  d E =-.150917E+04
  29 F= -.15090409E+04 E0= -.15090409E+04  d E =-.150904E+04
  30 F= -.15092185E+04 E0= -.15092185E+04  d E =-.150922E+04
  31 F= -.15092376E+04 E0= -.15092376E+04  d E =-.150924E+04
  32 F= -.15092045E+04 E0= -.15092045E+04  d E =-.150920E+04
  33 F= -.15092719E+04 E0= -.15092719E+04  d E =-.150927E+04
  34 F= -.15092573E+04 E0= -.15092573E+04  d E =-.150926E+04
  35 F= -.15092705E+04 E0= -.15092705E+04  d E =-.150927E+04
  36 F= -.15092244E+04 E0= -.15092244E+04  d E =-.150922E+04
  37 F= -.15093022E+04 E0= -.15093022E+04  d E =-.150930E+04
  38 F= -.15093049E+04 E0= -.15093049E+04  d E =-.150930E+04
  39 F= -.15092846E+04 E0= -.15092846E+04  d E =-.150928E+04
  40 F= -.15093270E+04 E0= -.15093270E+04  d E =-.150933E+04
  41 F= -.15092656E+04 E0= -.15092656E+04  d E =-.150927E+04
  42 F= -.15093428E+04 E0= -.15093428E+04  d E =-.150934E+04
  43 F= -.15093087E+04 E0= -.15093087E+04  d E =-.150931E+04
  44 F= -.15093504E+04 E0= -.15093504E+04  d E =-.150935E+04
  45 F= -.15093430E+04 E0= -.15093430E+04  d E =-.150934E+04
  46 F= -.15093489E+04 E0= -.15093489E+04  d E =-.150935E+04
  47 F= -.15093315E+04 E0= -.15093315E+04  d E =-.150933E+04
  48 F= -.15093438E+04 E0= -.15093438E+04  d E =-.150934E+04
  49 F= -.15092885E+04 E0= -.15092885E+04  d E =-.150929E+04
  50 F= -.15093552E+04 E0= -.15093552E+04  d E =-.150936E+04
  51 F= -.15093461E+04 E0= -.15093461E+04  d E =-.150935E+04
   1 F= -.15093461E+04 E0= -.15093461E+04  d E =-.230154E-30

       N       E                     dE             d eps       ncg     rms          rms(c)
DAV:   1    -0.150934609747E+04   -0.15093E+04   -0.27574E-04   448   0.561E-02    0.230E-02
DAV:   2    -0.150934608956E+04    0.79090E-05   -0.11913E-04   416   0.246E-02    0.179E-02
DAV:   3    -0.150934608472E+04    0.48387E-05   -0.43268E-05   416   0.157E-02    0.103E-02
DAV:   4    -0.150934608494E+04   -0.22051E-06   -0.11300E-05   416   0.884E-03
   1 F= -.15093461E+04 E0= -.15093461E+04  d E =-.230154E-30

  free  energy   TOTEN  =     -1509.34608494 eV
  energy  without entropy=    -1509.34608494  energy(sigma->0) =    -1509.34608494
```

At this charge every ion could keep its nominal one. It started from the perfect crystal's positions, slightly shaken. In 53 steps F fell by 35.39 eV, E0 ended at −1509.3461 eV, and the largest force ended at 0.342 eV/Å. Its electrons are even in number, and this run had no unpaired spins. The relaxation and the second sampling of k took 134 min of wall time on 16 CPU cores.

Its atoms are O 1 to 72, P 73 to 95, K 96 to 103, Rb 104 to 111 and Tl 112 to 120. These are the relaxed atoms nearest to the defect, and any others that moved far.

| Atom | From the defect (Å) | Offset x, y, z (Å) | Moved (Å) |
|---|---|---|---|
| Tl113 (the defect's) | 0.00 | 0.00 0.00 0.00 | 1.40 |
| O29 | 2.18 | −1.43 −0.91 1.37 | 0.70 |
| O9 | 2.20 | −0.53 2.13 −0.16 | 0.58 |
| O1 | 2.55 | 1.90 0.70 1.56 | 0.57 |
| Tl116 | 2.87 | 1.01 −0.50 −2.64 | 0.66 |
| O33 | 3.21 | 2.59 −1.87 −0.30 | 0.41 |
| O28 | 3.28 | 1.75 −1.76 2.14 | 0.29 |
| K103 | 3.30 | −3.24 0.54 0.26 | 0.36 |
| K98 | 3.36 | −1.15 −3.15 0.16 | 0.09 |
| O31 | 3.51 | −1.76 0.51 −2.99 | 0.03 |
| O23 | 3.51 | −2.53 −1.66 −1.78 | 0.07 |
| P83 | 3.51 | 2.29 −0.26 2.65 | 0.37 |
| Tl117 | 3.53 | 1.36 3.24 0.25 | 0.71 |
| P80 | 3.64 | 2.33 −2.62 0.95 | 0.26 |
| O4 | 3.71 | −1.16 1.83 3.01 | 0.76 |
| Tl115 | 3.90 | −1.47 −0.76 3.53 | 0.42 |
| O36 | 4.29 | 1.61 −0.10 3.98 | 0.43 |
| P87 | 4.49 | −0.57 3.19 3.10 | 0.33 |
| O32 | 4.70 | 3.80 −0.37 2.75 | 0.46 |
| O15 | 5.38 | 3.75 −0.48 −3.83 | 0.41 |
| Tl114 | 5.61 | 0.71 −4.21 3.65 | 0.33 |
| O30 | 5.70 | 1.90 0.30 −5.36 | 0.78 |
| O48 | 5.96 | −1.14 4.04 4.23 | 0.61 |
| Rb111 | 5.98 | 0.51 1.73 5.70 | 0.45 |

These pairs are much closer than any of their kind in the perfect crystal: Tl–Tl at 2.87 Å and Tl–K at 3.30 Å.

VASP's levels round the last filled one were these, in eV.

```
 k-point     1 :       0.2300    0.2700   -0.2500
  band No.  band energies     occupation
    385       1.5499      2.00000
    386       1.9379      2.00000
    387       2.1461      2.00000
    388       2.2749      2.00000
    389       2.4281      2.00000
    390       3.2561      2.00000
    391       5.1394      0.00000
    392       5.4124      0.00000
    393       5.5564      0.00000
    394       5.5864      0.00000
    395       5.6882      0.00000
    396       5.7305      0.00000
```

The mean potential at the atoms differs from the perfect cell's so that −0.073 eV is added to each, and the perfect cell's highest filled level, −0.106 eV, is taken away. The shares are from VASP's projections on the atoms.

| Band | Level (eV) | Filling | Atoms spanned | Largest shares |
|---|---|---|---|---|
| 385 | 1.58 | 1.00 | 3.3 | O29 45%, O9 30%, Tl113 11% |
| 386 | 1.97 | 1.00 | 2.4 | O29 62%, O9 13%, Tl113 6% |
| 387 | 2.18 | 1.00 | 4.1 | O9 39%, O29 27%, Tl115 10% |
| 388 | 2.31 | 1.00 | 3.2 | O9 44%, O29 32%, Tl115 11% |
| 389 | 2.46 | 1.00 | 2.9 | O9 52%, Tl117 23%, O29 11% |
| 390 | 3.29 | 1.00 | 5.2 | O9 26%, O29 23%, Tl113 23% |
| 391 | 5.17 | 0.00 | 12.3 | Tl112 19%, Tl120 15%, Tl114 11% |

VASP's potentials at the atoms were these, in eV.

```
       1 -76.0434       2 -79.4684       3 -79.5097       4 -75.5714       5 -76.7810
       6 -77.2320       7 -77.4432       8 -77.3810       9 -73.5432      10 -77.3529
      11 -77.2729      12 -77.3658      13 -79.3184      14 -79.4879      15 -79.3103
      16 -78.8208      17 -77.0534      18 -77.2723      19 -77.4072      20 -76.9840
      21 -76.7857      22 -77.2458      23 -77.1601      24 -77.1309      25 -78.9555
      26 -79.5911      27 -79.4919      28 -78.5472      29 -73.6991      30 -77.0893
      31 -77.2483      32 -76.2539      33 -76.7283      34 -76.6493      35 -77.4349
      36 -76.1018      37 -79.4434      38 -79.4640      39 -79.3869      40 -79.4784
      41 -76.9595      42 -77.3482      43 -77.1513      44 -76.1707      45 -77.4018
      46 -77.2970      47 -77.0687      48 -75.9122      49 -78.2707      50 -79.3767
      51 -79.4946      52 -79.2482      53 -76.9707      54 -77.3496      55 -77.3441
      56 -77.0886      57 -77.1392      58 -77.2064      59 -77.2475      60 -77.1504
      61 -79.2525      62 -79.2727      63 -79.4165      64 -79.3167      65 -77.4104
      66 -77.3998      67 -77.2724      68 -76.9523      69 -77.0429      70 -77.3632
      71 -77.1623      72 -77.1923      73 -92.4328      74 -92.4621      75 -92.4763
      76 -91.8020      77 -92.4436      78 -92.3700      79 -92.1052      80 -91.9239
      81 -92.0884      82 -92.5536      83 -90.8460      84 -92.5175      85 -92.4626
      86 -92.3529      87 -90.5982      88 -92.2132      89 -92.3804      90 -92.4026
      91 -92.2330      92 -92.1984      93 -92.5008      94 -92.3023      95 -92.2536
      96 -14.8367      97 -14.5848      98 -13.7558      99 -13.9886     100 -14.2904
     101 -13.6528     102 -14.4636     103 -13.3816     104 -14.3382     105 -15.0604
     106 -14.7951     107 -15.1073     108 -14.7866     109 -14.7492     110 -14.8636
     111 -14.2464     112 -92.8857     113 -90.8769     114 -92.9793     115 -91.0669
     116 -92.3699     117 -91.2095     118 -92.4293     119 -92.6827     120 -93.0192
```

The point-charge model gives +3.483 eV for the images. Beyond 6.27 Å the 51 far atoms' potentials differ from the model's by −0.059 V, with a scatter of 0.177 V. So E_corr = 3.483 − (−4)(−0.059) = +3.248 eV.

E_defect − E_perfect = −1509.3461 − (−1484.4159) = −24.930 eV.

With the second sampling of k the same atoms gave this.

```
   1 F= -.15093293E+04 E0= -.15093293E+04  d E =-.264032E-19
```

There the difference is −1509.3293 − (−1484.3995) = −24.930 eV. The error bar is √(0.000² + 0.709² + 0.015²), which is rounded to 0.71 eV.

Against the pure elements, with E_F = 0, E_f = −24.930 + (3.248) − (−52.815) + (−8.894) + (−4)(−0.576) = 24.54 ± 0.71 eV. It becomes 24.54 − (−1.49) + (−5.33) = 20.71 eV when O-rich and 24.54 − (−0.11) + (−0.04) = 24.61 eV when O-poor.

##### Its transition levels

Its lowest states cross where E_F = (10.50 − (8.83))/1 = 1.67 eV, from 0 to −1, E_F = (12.87 − (10.50))/1 = 2.37 eV, from −1 to −2 and E_F = (24.54 − (12.87))/2 = 5.83 eV, from −2 to −4.

#### The P vacancy, on site P9

##### Charge −1

VASP printed this energy after each step of the relaxation, in eV, and then these last iterations.

```
   1 F= -.14579473E+04 E0= -.14579473E+04  d E =-.221234E-11  mag=     4.0000
   1 F= -.14600689E+04 E0= -.14600689E+04  d E =-.146007E+04  mag=     4.0000
   2 F= -.14605798E+04 E0= -.14605798E+04  d E =-.146058E+04  mag=     4.0000
   3 F= -.14609708E+04 E0= -.14609708E+04  d E =-.146097E+04  mag=     4.0000
   4 F= -.14610875E+04 E0= -.14610875E+04  d E =-.146109E+04  mag=     4.0000
   5 F= -.14611935E+04 E0= -.14611935E+04  d E =-.146119E+04  mag=     4.0000
   6 F= -.14613937E+04 E0= -.14613937E+04  d E =-.146139E+04  mag=     4.0000
   7 F= -.14611772E+04 E0= -.14611772E+04  d E =-.146118E+04  mag=     4.0000
   8 F= -.14616222E+04 E0= -.14616222E+04  d E =-.146162E+04  mag=     4.0000
   9 F= -.14615589E+04 E0= -.14615589E+04  d E =-.146156E+04  mag=     4.0000
  10 F= -.14617406E+04 E0= -.14617406E+04  d E =-.146174E+04  mag=     4.0000
  11 F= -.14616910E+04 E0= -.14616910E+04  d E =-.146169E+04  mag=     4.0000
  12 F= -.14617898E+04 E0= -.14617898E+04  d E =-.146179E+04  mag=     4.0000
  13 F= -.14617379E+04 E0= -.14617379E+04  d E =-.146174E+04  mag=     4.0000
  14 F= -.14618129E+04 E0= -.14618129E+04  d E =-.146181E+04  mag=     4.0000
  15 F= -.14617696E+04 E0= -.14617696E+04  d E =-.146177E+04  mag=     4.0000
  16 F= -.14618219E+04 E0= -.14618219E+04  d E =-.146182E+04  mag=     4.0000
  17 F= -.14617751E+04 E0= -.14617751E+04  d E =-.146178E+04  mag=     4.0000
  18 F= -.14618198E+04 E0= -.14618198E+04  d E =-.146182E+04  mag=     4.0000
  19 F= -.14617951E+04 E0= -.14617951E+04  d E =-.146180E+04  mag=     4.0000
  20 F= -.14618135E+04 E0= -.14618135E+04  d E =-.146181E+04  mag=     4.0000
  21 F= -.14617942E+04 E0= -.14617942E+04  d E =-.146179E+04  mag=     4.0000
  22 F= -.14618110E+04 E0= -.14618110E+04  d E =-.146181E+04  mag=     4.0000
  23 F= -.14617657E+04 E0= -.14617657E+04  d E =-.146177E+04  mag=     4.0000
   1 F= -.14618117E+04 E0= -.14618117E+04  d E =-.240958E-21  mag=     4.0000

       N       E                     dE             d eps       ncg     rms          rms(c)
DAV:   1    -0.146181170021E+04   -0.14618E+04   -0.26119E-04   856   0.288E-02    0.348E-02
DAV:   2    -0.146181170174E+04   -0.15220E-05   -0.51982E-05   864   0.117E-02    0.361E-02
DAV:   3    -0.146181170243E+04   -0.69771E-06   -0.11952E-05   864   0.467E-03
   1 F= -.14618117E+04 E0= -.14618117E+04  d E =-.240958E-21  mag=     4.0000

  free  energy   TOTEN  =     -1461.81170243 eV
  energy  without entropy=    -1461.81170243  energy(sigma->0) =    -1461.81170243
```

It has 4 holes more than the nominal charges would give. It started from the perfect crystal's positions, with the bonds round one or two ions bent to hold the extra charge, slightly shaken. In 25 steps F fell by 3.86 eV, E0 ended at −1461.8117 eV, and the largest force ended at 0.262 eV/Å. The cell's moment is 4.00 μB. The relaxation and the second sampling of k took 147 min of wall time on 16 CPU cores.

Its atoms are O 1 to 72, P 73 to 95, K 96 to 103, Rb 104 to 111 and Tl 112 to 119. These are the relaxed atoms nearest to the defect, and any others that moved far or hold much spin, with the moments that VASP found in their spheres.

| Atom | From the defect (Å) | Offset x, y, z (Å) | Moved (Å) | Moment (μB) |
|---|---|---|---|---|
| O25 | 2.01 | 1.99 −0.19 0.26 | 0.51 | 0.00 |
| O17 | 2.02 | −0.83 −1.81 −0.33 | 0.66 | 0.78 |
| O28 | 2.14 | −1.15 0.86 1.59 | 0.66 | 0.05 |
| O33 | 2.15 | −0.65 1.12 −1.71 | 0.95 | 1.10 |
| Tl113 | 2.55 | −0.91 −1.47 1.87 | 1.06 | 0.28 |
| P80 | 2.87 | 2.24 −1.04 1.46 | 0.28 | 0.00 |
| P83 | 2.90 | −0.47 2.20 1.82 | 0.36 | 0.00 |
| O32 | 3.07 | 1.03 2.26 1.82 | 0.45 | 0.00 |
| Rb106 | 3.08 | 0.90 −1.06 −2.75 | 0.45 | 0.01 |
| O24 | 3.08 | 1.29 −0.89 2.66 | 0.28 | 0.08 |
| K99 | 3.15 | 1.77 2.49 −0.77 | 0.61 | 0.00 |
| O1 | 3.20 | −0.87 3.05 0.42 | 0.21 | 0.02 |
| K98 | 3.25 | −3.07 −0.35 −1.02 | 0.19 | 0.00 |
| O16 | 3.37 | 1.86 −2.61 1.04 | 0.16 | 0.00 |
| Tl112 | 4.19 | −0.93 −3.98 −0.92 | 0.13 | 0.21 |
| O56 | 4.29 | 3.68 −1.04 1.94 | 0.32 | 0.02 |
| O36 | 4.32 | −1.10 2.94 2.97 | 0.31 | 0.01 |
| Tl115 | 4.40 | −1.42 2.63 −3.23 | 0.30 | 0.28 |

VASP's levels round the last filled one were these, in eV.

```
 spin component 1
 k-point     1 :       0.2300    0.2700   -0.2500
  band No.  band energies     occupation
    379      -0.1716      1.00000
    380      -0.0031      1.00000
    381       0.0705      1.00000
    382       0.1512      1.00000
    383       0.3952      1.00000
    384       0.5752      1.00000
    385       5.2334      0.00000
    386       5.3805      0.00000
    387       5.5555      0.00000
    388       5.6385      0.00000
    389       5.6786      0.00000
    390       5.7497      0.00000
 spin component 2
 k-point     1 :       0.2300    0.2700   -0.2500
  band No.  band energies     occupation
    375      -0.3648      1.00000
    376      -0.2911      1.00000
    377      -0.1995      1.00000
    378      -0.1406      1.00000
    379       0.1005      1.00000
    380       0.1681      1.00000
    381       1.3277      0.00000
    382       1.5942      0.00000
    383       1.6653      0.00000
    384       1.7806      0.00000
    385       5.2608      0.00000
    386       5.4141      0.00000
```

The mean potential at the atoms differs from the perfect cell's so that +0.092 eV is added to each, and the perfect cell's highest filled level, −0.106 eV, is taken away. The shares are from VASP's projections on the atoms.

| Spin | Band | Level (eV) | Filling | Atoms spanned | Largest shares |
|---|---|---|---|---|---|
| up | 380 | 0.20 | 1.00 | 8.1 | O25 27%, O56 19%, Tl117 6% |
| up | 381 | 0.27 | 1.00 | 9.7 | Tl112 22%, O25 13%, O56 10% |
| up | 382 | 0.35 | 1.00 | 4.7 | O36 33%, O32 28%, O28 14% |
| up | 383 | 0.59 | 1.00 | 4.6 | Tl115 41%, O33 14%, O31 9% |
| up | 384 | 0.77 | 1.00 | 5.9 | Tl113 33%, O17 16%, O24 13% |
| up | 385 | 5.43 | 0.00 | 19.2 | Tl118 14%, Tl117 11%, Tl119 9% |
| down | 379 | 0.30 | 1.00 | 5 | O25 34%, O56 24%, O24 12% |
| down | 380 | 0.37 | 1.00 | 5 | O36 29%, O32 28%, O28 12% |
| down | 381 | 1.53 | 0.00 | 7.5 | O17 25%, O33 17%, Tl115 15% |
| down | 382 | 1.79 | 0.00 | 2.8 | O33 57%, O17 15%, Tl115 5% |
| down | 383 | 1.86 | 0.00 | 3.7 | O33 46%, Tl115 23%, O17 7% |
| down | 384 | 1.98 | 0.00 | 4.5 | O17 35%, Tl113 25%, Tl112 18% |

VASP's potentials at the atoms were these, in eV.

```
       1 -78.7409       2 -79.2498       3 -79.3040       4 -79.1992       5 -77.1112
       6 -77.1192       7 -77.1510       8 -77.3867       9 -77.3849      10 -77.1190
      11 -77.0944      12 -77.1983      13 -79.3533      14 -79.4894      15 -79.4948
      16 -78.7626      17 -77.2516      18 -76.9766      19 -77.1227      20 -77.1088
      21 -76.8898      22 -77.1725      23 -77.3025      24 -76.9572      25 -76.1661
      26 -79.3787      27 -79.3156      28 -76.8272      29 -76.9207      30 -77.7424
      31 -77.6894      32 -76.3833      33 -77.8662      34 -77.2689      35 -77.4021
      36 -76.4016      37 -79.4022      38 -79.3059      39 -79.2614      40 -79.3239
      41 -77.1011      42 -77.1427      43 -77.2516      44 -77.2627      45 -77.4453
      46 -77.0653      47 -77.1307      48 -77.1307      49 -79.1702      50 -79.2843
      51 -79.4847      52 -79.2367      53 -77.2833      54 -77.1937      55 -77.1254
      56 -76.7127      57 -77.0863      58 -76.9958      59 -77.1980      60 -77.1086
      61 -79.3241      62 -79.4770      63 -79.3663      64 -79.3601      65 -77.3010
      66 -77.3335      67 -77.2615      68 -77.0384      69 -77.2009      70 -77.1812
      71 -77.5120      72 -77.1515      73 -92.1581      74 -92.2448      75 -92.2268
      76 -92.3510      77 -92.0484      78 -92.3206      79 -92.5618      80 -91.2415
      81 -92.5344      82 -92.3544      83 -91.1933      84 -92.4245      85 -92.2416
      86 -92.2388      87 -92.2491      88 -92.2186      89 -92.1395      90 -92.3500
      91 -92.2344      92 -92.3422      93 -92.3756      94 -92.4402      95 -92.2457
      96 -14.3894      97 -14.3587      98 -14.0065      99 -14.1855     100 -14.5990
     101 -14.5203     102 -14.2363     103 -14.2705     104 -14.8191     105 -14.7039
     106 -14.5002     107 -14.9119     108 -14.6788     109 -14.7187     110 -14.7345
     111 -14.6602     112 -93.2539     113 -92.9604     114 -92.5082     115 -93.3440
     116 -92.8157     117 -92.7832     118 -92.8813     119 -92.8642
```

The point-charge model gives +0.218 eV for the images. Beyond 6.27 Å the 61 far atoms' potentials differ from the model's by +0.152 V, with a scatter of 0.131 V. So E_corr = 0.218 − (−1)(0.152) = +0.370 eV.

E_defect − E_perfect = −1461.8117 − (−1484.4159) = 22.604 eV.

With the second sampling of k the same atoms gave this.

```
   1 F= -.14617926E+04 E0= -.14617926E+04  d E =-.199060E-27  mag=     4.0000
```

There the difference is −1461.7926 − (−1484.3995) = 22.607 eV. The error bar is √(0.003² + 0.131² + 0.016²), which is rounded to 0.13 eV.

Against the pure elements, with E_F = 0, E_f = 22.604 + (0.370) + (−8.894) + (−1)(−0.576) = 14.66 ± 0.13 eV. It becomes 14.66 + (−5.33) = 9.33 eV when O-rich and 14.66 + (−0.04) = 14.62 eV when O-poor.

##### Charge −2

VASP printed this energy after each step of the relaxation, in eV, and then these last iterations.

```
   1 F= -.14557008E+04 E0= -.14557008E+04  d E =-.385226E-13  mag=     3.0004
   1 F= -.14591553E+04 E0= -.14591553E+04  d E =-.145916E+04  mag=     2.9954
   2 F= -.14598678E+04 E0= -.14598678E+04  d E =-.145987E+04  mag=     3.0033
   3 F= -.14601249E+04 E0= -.14601249E+04  d E =-.146012E+04  mag=     3.0061
   4 F= -.14602641E+04 E0= -.14602641E+04  d E =-.146026E+04  mag=     2.9915
   1 F= -.14604153E+04 E0= -.14604153E+04  d E =-.173224E-12  mag=     3.0000
   1 F= -.14604512E+04 E0= -.14604512E+04  d E =-.357567E-19  mag=     3.0001
   1 F= -.14603508E+04 E0= -.14603508E+04  d E =-.326710E-20  mag=     2.9999
   1 F= -.14606368E+04 E0= -.14606368E+04  d E =-.209859E-23  mag=     3.0000
   1 F= -.14604351E+04 E0= -.14604351E+04  d E =-.225918E-31  mag=     3.0003
   1 F= -.14607165E+04 E0= -.14607165E+04  d E =-.277852E-28  mag=     2.9987
   1 F= -.14606249E+04 E0= -.14606249E+04  d E =-.183770E-34  mag=     2.9998
   1 F= -.14607515E+04 E0= -.14607515E+04  d E =-.234049E-12  mag=     3.0000
   1 F= -.14607109E+04 E0= -.14607109E+04  d E =-.337202E-13  mag=     3.0005
   1 F= -.14607681E+04 E0= -.14607681E+04  d E =-.329939E-36  mag=     3.0000
   1 F= -.14607573E+04 E0= -.14607573E+04  d E =-.558343E-36  mag=     3.0000
   1 F= -.14607574E+04 E0= -.14607574E+04  d E =-.125953E-14  mag=     3.0000
   1 F= -.14607454E+04 E0= -.14607454E+04  d E =-.110772E-32  mag=     3.0000
   1 F= -.14607512E+04 E0= -.14607512E+04  d E =-.536166E-36  mag=     3.0000
   1 F= -.14607068E+04 E0= -.14607068E+04  d E =-.441928E-11  mag=     3.0000
   1 F= -.14607739E+04 E0= -.14607739E+04  d E =-.359213E-35  mag=     3.0000
   1 F= -.14607279E+04 E0= -.14607279E+04  d E =-.121352E-30  mag=     3.0000
   1 F= -.14607738E+04 E0= -.14607738E+04  d E =-.456958E-35  mag=     3.0000

       N       E                     dE             d eps       ncg     rms          rms(c)
...
DAV:   6    -0.146077779477E+04    0.12176E-01   -0.12207E-01  1640   0.742E-01    0.435E-01
DAV:   7    -0.146077648166E+04    0.13131E-02   -0.21404E-02  1632   0.320E-01    0.274E-01
DAV:   8    -0.146077502178E+04    0.14599E-02   -0.80365E-03  2040   0.248E-01    0.179E-01
DAV:   9    -0.146077422365E+04    0.79813E-03   -0.28714E-03  1632   0.164E-01    0.736E-02
DAV:  10    -0.146077386817E+04    0.35549E-03   -0.12729E-03  1368   0.124E-01    0.533E-02
DAV:  11    -0.146077383574E+04    0.32424E-04   -0.79449E-04  1056   0.775E-02
   1 F= -.14607738E+04 E0= -.14607738E+04  d E =-.456958E-35  mag=     3.0000

  free  energy   TOTEN  =     -1460.77383574 eV
  energy  without entropy=    -1460.77383574  energy(sigma->0) =    -1460.77383574
```

It has 3 holes more than the nominal charges would give. It started from the perfect crystal's positions, with the bonds round one or two ions bent to hold the extra charge, slightly shaken. In 23 steps F fell by 5.07 eV, E0 ended at −1460.7738 eV, and the largest force ended at 0.296 eV/Å. The cell's moment is 3.00 μB. The relaxation and the second sampling of k took 191 min of wall time on 16 CPU cores.

Its atoms are O 1 to 72, P 73 to 95, K 96 to 103, Rb 104 to 111 and Tl 112 to 119. These are the relaxed atoms nearest to the defect, and any others that moved far or hold much spin, with the moments that VASP found in their spheres.

| Atom | From the defect (Å) | Offset x, y, z (Å) | Moved (Å) | Moment (μB) |
|---|---|---|---|---|
| O17 | 2.00 | −0.83 −1.78 −0.34 | 0.64 | 0.77 |
| O33 | 2.01 | −0.56 1.12 −1.56 | 0.79 | 0.69 |
| O25 | 2.07 | 2.04 −0.18 0.31 | 0.54 | 0.01 |
| O28 | 2.16 | −1.14 0.89 1.60 | 0.66 | 0.05 |
| Tl113 | 2.53 | −0.94 −1.44 1.86 | 1.06 | 0.26 |
| P80 | 2.90 | 2.24 −1.06 1.50 | 0.24 | 0.00 |
| P83 | 2.93 | −0.45 2.23 1.85 | 0.36 | 0.00 |
| K99 | 3.07 | 1.69 2.44 −0.79 | 0.68 | 0.00 |
| Rb106 | 3.07 | 0.87 −1.04 −2.76 | 0.46 | 0.00 |
| O32 | 3.11 | 1.04 2.28 1.84 | 0.44 | 0.00 |
| O24 | 3.11 | 1.29 −0.89 2.68 | 0.25 | 0.07 |
| K98 | 3.13 | −2.95 −0.21 −1.03 | 0.36 | −0.01 |
| O1 | 3.32 | −0.87 3.16 0.53 | 0.17 | 0.01 |
| O16 | 3.35 | 1.83 −2.61 1.04 | 0.14 | 0.00 |
| Tl115 | 4.17 | −1.31 2.39 −3.16 | 0.04 | 0.16 |
| Tl112 | 4.18 | −0.94 −3.96 −0.97 | 0.10 | 0.18 |
| O56 | 4.33 | 3.68 −1.11 1.98 | 0.39 | 0.01 |
| O36 | 4.35 | −1.06 2.91 3.05 | 0.30 | 0.00 |

VASP's levels round the last filled one were these, in eV.

```
 spin component 1
 k-point     1 :       0.2300    0.2700   -0.2500
  band No.  band energies     occupation
    379       0.0016      1.00000
    380       0.0092      1.00000
    381       0.1332      1.00000
    382       0.2503      1.00000
    383       0.5174      1.00000
    384       0.6338      1.00000
    385       5.1910      0.00000
    386       5.3716      0.00000
    387       5.5221      0.00000
    388       5.5976      0.00000
    389       5.6655      0.00000
    390       5.7240      0.00000
 spin component 2
 k-point     1 :       0.2300    0.2700   -0.2500
  band No.  band energies     occupation
    376      -0.2121      1.00000
    377      -0.1268      1.00000
    378       0.0699      1.00000
    379       0.1512      1.00000
    380       0.7194      1.00000
    381       1.0160      1.00000
    382       1.3732      0.00000
    383       1.7127      0.00000
    384       2.7361      0.00000
    385       5.2170      0.00000
    386       5.3979      0.00000
    387       5.5430      0.00000
```

The mean potential at the atoms differs from the perfect cell's so that +0.079 eV is added to each, and the perfect cell's highest filled level, −0.106 eV, is taken away. The shares are from VASP's projections on the atoms.

| Spin | Band | Level (eV) | Filling | Atoms spanned | Largest shares |
|---|---|---|---|---|---|
| up | 379 | 0.19 | 1.00 | 6.8 | O33 34%, Tl112 12%, O17 7% |
| up | 380 | 0.19 | 1.00 | 8.5 | O25 23%, O56 18%, Tl112 9% |
| up | 381 | 0.32 | 1.00 | 5.6 | O36 31%, O32 24%, O28 11% |
| up | 382 | 0.44 | 1.00 | 1.6 | O33 78%, O28 4%, Tl115 3% |
| up | 383 | 0.70 | 1.00 | 6.2 | Tl113 33%, O17 15%, O24 13% |
| up | 384 | 0.82 | 1.00 | 4 | Tl115 36%, O33 33%, O30 6% |
| up | 385 | 5.38 | 0.00 | 18.9 | Tl118 12%, Tl117 11%, Tl119 10% |
| down | 378 | 0.26 | 1.00 | 4.6 | O25 35%, O56 26%, O24 13% |
| down | 379 | 0.34 | 1.00 | 4.8 | O36 32%, O32 27%, O28 13% |
| down | 380 | 0.90 | 1.00 | 1.5 | O33 83%, K98 4%, K99 4% |
| down | 381 | 1.20 | 1.00 | 1.7 | O33 76%, O17 5%, Rb106 4% |
| down | 382 | 1.56 | 0.00 | 4 | O17 44%, Tl112 17%, O33 13% |
| down | 383 | 1.90 | 0.00 | 4 | O17 35%, Tl113 33%, Tl112 12% |
| down | 384 | 2.92 | 0.00 | 2.3 | O33 58%, Tl115 29%, O31 3% |

VASP's potentials at the atoms were these, in eV.

```
       1 -78.6833       2 -79.3719       3 -79.3518       4 -79.0773       5 -77.0982
       6 -77.2480       7 -77.1891       8 -77.4156       9 -77.1359      10 -77.2384
      11 -77.1549      12 -77.2908      13 -79.3732      14 -79.4585      15 -79.3880
      16 -78.7667      17 -77.1737      18 -77.0579      19 -77.0290      20 -77.2013
      21 -76.9176      22 -77.2069      23 -77.2564      24 -76.9574      25 -76.2225
      26 -79.4348      27 -79.4234      28 -76.8245      29 -76.8953      30 -77.3095
      31 -77.3210      32 -76.4248      33 -75.6663      34 -77.1874      35 -77.4476
      36 -76.3525      37 -79.4320      38 -79.3631      39 -79.2875      40 -79.4373
      41 -77.1622      42 -77.1909      43 -77.1731      44 -77.3062      45 -77.5039
      46 -77.1156      47 -77.2056      48 -77.1535      49 -79.0943      50 -79.3236
      51 -79.4665      52 -79.3288      53 -77.3042      54 -77.2594      55 -77.2018
      56 -76.7057      57 -77.1139      58 -77.0471      59 -77.2093      60 -77.2225
      61 -79.3777      62 -79.4058      63 -79.2877      64 -79.4775      65 -77.3577
      66 -77.3714      67 -77.2565      68 -77.1568      69 -77.2901      70 -77.2796
      71 -77.2289      72 -77.1876      73 -92.0495      74 -92.3673      75 -92.2486
      76 -92.4301      77 -92.0314      78 -92.3696      79 -92.4230      80 -91.2618
      81 -92.3619      82 -92.4221      83 -91.1977      84 -92.5000      85 -92.2831
      86 -92.3143      87 -92.2394      88 -92.2742      89 -92.2063      90 -92.3586
      91 -92.3349      92 -92.4109      93 -92.4323      94 -92.3205      95 -92.3248
      96 -14.5729      97 -14.4731      98 -13.8633      99 -13.9713     100 -14.5846
     101 -14.4493     102 -14.3515     103 -14.3184     104 -14.8580     105 -14.7826
     106 -14.2645     107 -14.9363     108 -14.8059     109 -14.7714     110 -14.8288
     111 -14.5878     112 -93.2418     113 -92.9506     114 -92.5580     115 -92.6853
     116 -92.8340     117 -92.8583     118 -92.9322     119 -92.9386
```

The point-charge model gives +0.871 eV for the images. Beyond 6.27 Å the 61 far atoms' potentials differ from the model's by +0.106 V, with a scatter of 0.079 V. So E_corr = 0.871 − (−2)(0.106) = +1.084 eV.

E_defect − E_perfect = −1460.7738 − (−1484.4159) = 23.642 eV.

With the second sampling of k the same atoms gave this.

```
   1 F= -.14607544E+04 E0= -.14607544E+04  d E =-.718880E-20  mag=     3.0000
```

There the difference is −1460.7544 − (−1484.3995) = 23.645 eV. The error bar is √(0.003² + 0.157² + 0.006²), which is rounded to 0.16 eV.

Against the pure elements, with E_F = 0, E_f = 23.642 + (1.084) + (−8.894) + (−2)(−0.576) = 16.98 ± 0.16 eV. It becomes 16.98 + (−5.33) = 11.66 eV when O-rich and 16.98 + (−0.04) = 16.94 eV when O-poor.

##### Charge −3

VASP printed this energy after each step of the relaxation, in eV, and then these last iterations.

```
   1 F= -.14530242E+04 E0= -.14530242E+04  d E =-.294735E-12  mag=     2.0000
   1 F= -.14575826E+04 E0= -.14575826E+04  d E =-.145758E+04  mag=     2.0000
   2 F= -.14586390E+04 E0= -.14586390E+04  d E =-.145864E+04  mag=     2.0000
   3 F= -.14586963E+04 E0= -.14586963E+04  d E =-.145870E+04  mag=     2.0000
   4 F= -.14587888E+04 E0= -.14587888E+04  d E =-.145879E+04  mag=     2.0000
   5 F= -.14590921E+04 E0= -.14590921E+04  d E =-.145909E+04  mag=     2.0000
   6 F= -.14588657E+04 E0= -.14588657E+04  d E =-.145887E+04  mag=     2.0000
   7 F= -.14593633E+04 E0= -.14593633E+04  d E =-.145936E+04  mag=     2.0000
   8 F= -.14590710E+04 E0= -.14590710E+04  d E =-.145907E+04  mag=     2.0000
   9 F= -.14594927E+04 E0= -.14594927E+04  d E =-.145949E+04  mag=     2.0000
  10 F= -.14592015E+04 E0= -.14592015E+04  d E =-.145920E+04  mag=     2.0000
  11 F= -.14594810E+04 E0= -.14594810E+04  d E =-.145948E+04  mag=     2.0000
  12 F= -.14595289E+04 E0= -.14595289E+04  d E =-.145953E+04  mag=     2.0000
  13 F= -.14594471E+04 E0= -.14594471E+04  d E =-.145945E+04  mag=     2.0000
  14 F= -.14595638E+04 E0= -.14595638E+04  d E =-.145956E+04  mag=     2.0000
  15 F= -.14595421E+04 E0= -.14595421E+04  d E =-.145954E+04  mag=     2.0000
  16 F= -.14595855E+04 E0= -.14595855E+04  d E =-.145959E+04  mag=     2.0000
  17 F= -.14595480E+04 E0= -.14595480E+04  d E =-.145955E+04  mag=     2.0000
  18 F= -.14595944E+04 E0= -.14595944E+04  d E =-.145959E+04  mag=     2.0000
  19 F= -.14595889E+04 E0= -.14595889E+04  d E =-.145959E+04  mag=     2.0000
  20 F= -.14595914E+04 E0= -.14595914E+04  d E =-.145959E+04  mag=     2.0000
  21 F= -.14595799E+04 E0= -.14595799E+04  d E =-.145958E+04  mag=     2.0000
  22 F= -.14595821E+04 E0= -.14595821E+04  d E =-.145958E+04  mag=     2.0000
  23 F= -.14595586E+04 E0= -.14595586E+04  d E =-.145956E+04  mag=     2.0000
  24 F= -.14596005E+04 E0= -.14596005E+04  d E =-.145960E+04  mag=     2.0000
  25 F= -.14595505E+04 E0= -.14595505E+04  d E =-.145955E+04  mag=     2.0000
  26 F= -.14595995E+04 E0= -.14595995E+04  d E =-.145960E+04  mag=     2.0000
  27 F= -.14595802E+04 E0= -.14595802E+04  d E =-.145958E+04  mag=     2.0000
  28 F= -.14595967E+04 E0= -.14595967E+04  d E =-.145960E+04  mag=     2.0000
  29 F= -.14595568E+04 E0= -.14595568E+04  d E =-.145956E+04  mag=     2.0000
  30 F= -.14595893E+04 E0= -.14595893E+04  d E =-.145959E+04  mag=     2.0000
  31 F= -.14595766E+04 E0= -.14595766E+04  d E =-.145958E+04  mag=     2.0000
   1 F= -.14595771E+04 E0= -.14595771E+04  d E =-.271276E-15  mag=     2.0000
   1 F= -.14596012E+04 E0= -.14596012E+04  d E =-.472131E-19  mag=     2.0000

       N       E                     dE             d eps       ncg     rms          rms(c)
DAV:   1    -0.145960115740E+04   -0.14596E+04   -0.23395E-04   864   0.249E-02    0.157E-02
DAV:   2    -0.145960116056E+04   -0.31549E-05   -0.41646E-05   864   0.104E-02    0.166E-02
DAV:   3    -0.145960116195E+04   -0.13896E-05   -0.12834E-05   816   0.496E-03
   1 F= -.14596012E+04 E0= -.14596012E+04  d E =-.472131E-19  mag=     2.0000

  free  energy   TOTEN  =     -1459.60116195 eV
  energy  without entropy=    -1459.60116195  energy(sigma->0) =    -1459.60116195
```

It has 2 holes more than the nominal charges would give. It started from the perfect crystal's positions, with the bonds round one or two ions bent to hold the extra charge, slightly shaken. In 34 steps F fell by 6.58 eV, E0 ended at −1459.6012 eV, and the largest force ended at 0.187 eV/Å. The cell's moment is 2.00 μB. The relaxation and the second sampling of k took 119 min of wall time on 16 CPU cores.

Its atoms are O 1 to 72, P 73 to 95, K 96 to 103, Rb 104 to 111 and Tl 112 to 119. These are the relaxed atoms nearest to the defect, and any others that moved far or hold much spin, with the moments that VASP found in their spheres.

| Atom | From the defect (Å) | Offset x, y, z (Å) | Moved (Å) | Moment (μB) |
|---|---|---|---|---|
| O25 | 2.01 | 1.99 −0.17 0.27 | 0.51 | 0.01 |
| O17 | 2.09 | −0.79 −1.93 −0.19 | 0.69 | 0.53 |
| O28 | 2.11 | −1.10 0.91 1.56 | 0.61 | 0.01 |
| O33 | 2.18 | −0.53 1.29 −1.68 | 0.89 | 0.55 |
| K98 | 2.85 | −2.69 −0.18 −0.93 | 0.62 | 0.00 |
| Rb106 | 2.88 | 0.80 −0.98 −2.59 | 0.66 | 0.00 |
| Tl113 | 2.89 | −1.05 −1.60 2.17 | 0.71 | 0.02 |
| P80 | 2.92 | 2.32 −1.03 1.45 | 0.33 | 0.00 |
| P83 | 2.92 | −0.44 2.24 1.82 | 0.33 | 0.00 |
| K99 | 3.12 | 1.68 2.50 −0.81 | 0.62 | 0.00 |
| O32 | 3.13 | 1.06 2.33 1.81 | 0.39 | 0.00 |
| O24 | 3.24 | 1.54 −0.81 2.73 | 0.32 | 0.00 |
| O16 | 3.36 | 1.86 −2.59 1.06 | 0.16 | 0.00 |
| O1 | 3.37 | −0.86 3.22 0.53 | 0.15 | 0.00 |
| Tl112 | 4.15 | −0.96 −3.93 −0.94 | 0.13 | 0.17 |
| Tl115 | 4.27 | −1.32 2.49 −3.21 | 0.15 | 0.17 |

VASP's levels round the last filled one were these, in eV.

```
 spin component 1
 k-point     1 :       0.2300    0.2700   -0.2500
  band No.  band energies     occupation
    379       0.3729      1.00000
    380       0.3866      1.00000
    381       0.4634      1.00000
    382       0.6190      1.00000
    383       0.7232      1.00000
    384       0.8397      1.00000
    385       5.2078      0.00000
    386       5.3576      0.00000
    387       5.4950      0.00000
    388       5.6193      0.00000
    389       5.7250      0.00000
    390       5.7927      0.00000
 spin component 2
 k-point     1 :       0.2300    0.2700   -0.2500
  band No.  band energies     occupation
    377       0.2784      1.00000
    378       0.4035      1.00000
    379       0.5990      1.00000
    380       0.8383      1.00000
    381       1.0153      1.00000
    382       1.0789      1.00000
    383       2.3005      0.00000
    384       2.8106      0.00000
    385       5.2229      0.00000
    386       5.3747      0.00000
    387       5.5097      0.00000
    388       5.6414      0.00000
```

The mean potential at the atoms differs from the perfect cell's so that +0.070 eV is added to each, and the perfect cell's highest filled level, −0.106 eV, is taken away. The shares are from VASP's projections on the atoms.

| Spin | Band | Level (eV) | Filling | Atoms spanned | Largest shares |
|---|---|---|---|---|---|
| up | 379 | 0.55 | 1.00 | 7.7 | O25 20%, O17 19%, Tl112 16% |
| up | 380 | 0.56 | 1.00 | 5.2 | O33 40%, O17 13%, Tl112 8% |
| up | 381 | 0.64 | 1.00 | 4.7 | O33 41%, O17 14%, O25 12% |
| up | 382 | 0.79 | 1.00 | 1.7 | O33 77%, Tl115 8%, Rb106 3% |
| up | 383 | 0.90 | 1.00 | 4.5 | O33 35%, Tl115 29%, O17 5% |
| up | 384 | 1.02 | 1.00 | 5.6 | O17 30%, Tl113 27%, O24 8% |
| up | 385 | 5.38 | 0.00 | 20 | Tl117 14%, Tl119 12%, Tl116 7% |
| down | 377 | 0.45 | 1.00 | 3.8 | O36 34%, O32 29%, O28 24% |
| down | 378 | 0.58 | 1.00 | 3.9 | O25 37%, O56 27%, O24 20% |
| down | 379 | 0.77 | 1.00 | 1.5 | O17 81%, O25 4%, K98 3% |
| down | 380 | 1.01 | 1.00 | 1.6 | O33 79%, K98 4%, K99 4% |
| down | 381 | 1.19 | 1.00 | 4.2 | O17 39%, O33 21%, Tl113 20% |
| down | 382 | 1.25 | 1.00 | 2 | O33 70%, O17 11%, Tl113 5% |
| down | 383 | 2.48 | 0.00 | 2.7 | O17 53%, Tl112 29%, Tl113 5% |
| down | 384 | 2.99 | 0.00 | 2.5 | O33 55%, Tl115 31%, O31 3% |

VASP's potentials at the atoms were these, in eV.

```
       1 -78.5918       2 -79.3843       3 -79.3906       4 -79.0992       5 -77.0666
       6 -77.2803       7 -77.2251       8 -77.3139       9 -77.1854      10 -77.3139
      11 -77.1444      12 -77.3234      13 -79.3734      14 -79.5063      15 -79.4512
      16 -78.5722      17 -75.7784      18 -77.0881      19 -77.0939      20 -77.1400
      21 -76.8334      22 -77.2716      23 -77.3261      24 -76.3567      25 -75.9316
      26 -79.5072      27 -79.4700      28 -76.3801      29 -76.9450      30 -77.3954
      31 -77.4244      32 -76.3324      33 -75.2467      34 -77.2222      35 -77.4068
      36 -76.2774      37 -79.4515      38 -79.4698      39 -79.4181      40 -79.4153
      41 -77.1794      42 -77.3261      43 -77.2902      44 -77.2804      45 -77.3963
      46 -77.1964      47 -77.3172      48 -77.2029      49 -79.1095      50 -79.4091
      51 -79.5370      52 -79.3839      53 -77.3993      54 -77.2742      55 -77.3317
      56 -76.4799      57 -77.1948      58 -77.0971      59 -77.3008      60 -77.2453
      61 -79.4561      62 -79.4978      63 -79.3960      64 -79.5321      65 -77.3492
      66 -77.4428      67 -77.3474      68 -77.1552      69 -77.3859      70 -77.3166
      71 -77.3240      72 -77.2111      73 -92.0692      74 -92.4242      75 -92.2757
      76 -92.4203      77 -91.9764      78 -92.4149      79 -92.5061      80 -90.9603
      81 -92.4444      82 -92.4471      83 -91.0297      84 -92.4715      85 -92.4029
      86 -92.4425      87 -92.2624      88 -92.3324      89 -92.2803      90 -92.4510
      91 -92.3536      92 -92.5020      93 -92.5022      94 -92.4342      95 -92.3598
      96 -14.7360      97 -14.5573      98 -13.7065      99 -13.8565     100 -14.6188
     101 -14.5500     102 -14.2612     103 -14.4023     104 -14.9099     105 -14.8962
     106 -14.1844     107 -15.0145     108 -14.7774     109 -14.8000     110 -14.9538
     111 -14.6875     112 -92.9179     113 -92.0865     114 -92.5711     115 -92.6667
     116 -92.9076     117 -92.8460     118 -92.8113     119 -93.0300
```

The point-charge model gives +1.959 eV for the images. Beyond 6.27 Å the 60 far atoms' potentials differ from the model's by +0.098 V, with a scatter of 0.081 V. So E_corr = 1.959 − (−3)(0.098) = +2.254 eV.

E_defect − E_perfect = −1459.6012 − (−1484.4159) = 24.815 eV.

With the second sampling of k the same atoms gave this.

```
   1 F= -.14595802E+04 E0= -.14595802E+04  d E =-.367468E-13  mag=     2.0000
```

There the difference is −1459.5802 − (−1484.3995) = 24.819 eV. The error bar is √(0.005² + 0.244² + 0.006²), which is rounded to 0.25 eV.

Against the pure elements, with E_F = 0, E_f = 24.815 + (2.254) + (−8.894) + (−3)(−0.576) = 19.90 ± 0.25 eV. It becomes 19.90 + (−5.33) = 14.58 eV when O-rich and 19.90 + (−0.04) = 19.86 eV when O-poor.

##### Charge −4

VASP printed this energy after each step of the relaxation, in eV, and then these last iterations.

```
   1 F= -.14482913E+04 E0= -.14482907E+04  d E =-.113108E-02  mag=     1.0000
   1 F= -.14537311E+04 E0= -.14537311E+04  d E =-.145373E+04  mag=     1.0000
   2 F= -.14556371E+04 E0= -.14556371E+04  d E =-.145564E+04  mag=     1.0000
   3 F= -.14549197E+04 E0= -.14549197E+04  d E =-.145492E+04  mag=     1.0000
   4 F= -.14562286E+04 E0= -.14562286E+04  d E =-.145623E+04  mag=     1.0000
   5 F= -.14565718E+04 E0= -.14565718E+04  d E =-.145657E+04  mag=     1.0000
   6 F= -.14567211E+04 E0= -.14567211E+04  d E =-.145672E+04  mag=     1.0000
   7 F= -.14560906E+04 E0= -.14560906E+04  d E =-.145609E+04  mag=     1.0000
   8 F= -.14570599E+04 E0= -.14570599E+04  d E =-.145706E+04  mag=     1.0000
   9 F= -.14562191E+04 E0= -.14562191E+04  d E =-.145622E+04  mag=     1.0000
  10 F= -.14572538E+04 E0= -.14572538E+04  d E =-.145725E+04  mag=     1.0000
  11 F= -.14570892E+04 E0= -.14570892E+04  d E =-.145709E+04  mag=     1.0000
  12 F= -.14573554E+04 E0= -.14573554E+04  d E =-.145736E+04  mag=     1.0000
  13 F= -.14572318E+04 E0= -.14572318E+04  d E =-.145723E+04  mag=     1.0000
  14 F= -.14573952E+04 E0= -.14573952E+04  d E =-.145740E+04  mag=     1.0000
  15 F= -.14573093E+04 E0= -.14573093E+04  d E =-.145731E+04  mag=     1.0000
  16 F= -.14574171E+04 E0= -.14574171E+04  d E =-.145742E+04  mag=     1.0000
  17 F= -.14573810E+04 E0= -.14573810E+04  d E =-.145738E+04  mag=     1.0000
  18 F= -.14574310E+04 E0= -.14574310E+04  d E =-.145743E+04  mag=     1.0000
  19 F= -.14574202E+04 E0= -.14574202E+04  d E =-.145742E+04  mag=     1.0000
  20 F= -.14574120E+04 E0= -.14574120E+04  d E =-.145741E+04  mag=     1.0000
  21 F= -.14573934E+04 E0= -.14573934E+04  d E =-.145739E+04  mag=     1.0000
  22 F= -.14573855E+04 E0= -.14573855E+04  d E =-.145739E+04  mag=     1.0000
  23 F= -.14573429E+04 E0= -.14573429E+04  d E =-.145734E+04  mag=     1.0000
  24 F= -.14574259E+04 E0= -.14574259E+04  d E =-.145743E+04  mag=     1.0000
  25 F= -.14573530E+04 E0= -.14573530E+04  d E =-.145735E+04  mag=     1.0000
   1 F= -.14574264E+04 E0= -.14574264E+04  d E =-.461556E-19  mag=     1.0000

       N       E                     dE             d eps       ncg     rms          rms(c)
DAV:   1    -0.145742643721E+04   -0.14574E+04   -0.39051E-04   872   0.283E-02    0.283E-02
DAV:   2    -0.145742643765E+04   -0.44078E-06   -0.51398E-05   864   0.113E-02    0.290E-02
DAV:   3    -0.145742643957E+04   -0.19189E-05   -0.14376E-05   840   0.516E-03
   1 F= -.14574264E+04 E0= -.14574264E+04  d E =-.461556E-19  mag=     1.0000

  free  energy   TOTEN  =     -1457.42643957 eV
  energy  without entropy=    -1457.42643957  energy(sigma->0) =    -1457.42643957
```

It has 1 hole more than the nominal charges would give. It started from the perfect crystal's positions, with the bonds round one or two ions bent to hold the extra charge, slightly shaken. In 27 steps F fell by 9.14 eV, E0 ended at −1457.4264 eV, and the largest force ended at 0.617 eV/Å. The cell's moment is 1.00 μB. The relaxation and the second sampling of k took 179 min of wall time on 16 CPU cores.

Its atoms are O 1 to 72, P 73 to 95, K 96 to 103, Rb 104 to 111 and Tl 112 to 119. These are the relaxed atoms nearest to the defect, and any others that moved far or hold much spin, with the moments that VASP found in their spheres.

| Atom | From the defect (Å) | Offset x, y, z (Å) | Moved (Å) | Moment (μB) |
|---|---|---|---|---|
| O25 | 2.04 | 2.02 −0.16 0.26 | 0.54 | 0.00 |
| O17 | 2.08 | −0.83 −1.90 −0.14 | 0.65 | 0.02 |
| O28 | 2.20 | −1.14 0.95 1.62 | 0.68 | 0.00 |
| O33 | 2.24 | −0.54 1.38 −1.68 | 0.94 | 0.53 |
| Rb106 | 2.68 | 0.73 −0.97 −2.40 | 0.87 | 0.00 |
| K98 | 2.79 | −2.63 −0.17 −0.89 | 0.69 | 0.00 |
| Tl113 | 2.84 | −1.05 −1.65 2.06 | 0.78 | 0.00 |
| P80 | 2.96 | 2.38 −1.04 1.42 | 0.38 | 0.00 |
| P83 | 2.96 | −0.45 2.28 1.83 | 0.33 | 0.00 |
| O32 | 3.13 | 1.05 2.33 1.81 | 0.39 | 0.00 |
| K99 | 3.16 | 1.69 2.54 −0.80 | 0.59 | 0.00 |
| O24 | 3.30 | 1.67 −0.80 2.73 | 0.42 | 0.00 |
| O16 | 3.38 | 1.91 −2.59 1.03 | 0.20 | 0.00 |
| O1 | 3.40 | −0.86 3.25 0.53 | 0.16 | 0.00 |
| Tl115 | 4.30 | −1.33 2.53 −3.22 | 0.18 | 0.18 |
| O56 | 4.36 | 3.89 −1.10 1.61 | 0.34 | 0.00 |
| O36 | 4.40 | −1.01 3.00 3.05 | 0.37 | 0.00 |
| Tl114 | 4.64 | −3.48 1.52 2.67 | 0.32 | 0.00 |
| Tl118 | 4.65 | 3.50 1.51 2.67 | 0.33 | 0.00 |
| O65 | 4.77 | 4.34 1.97 0.15 | 0.30 | 0.00 |
| O8 | 5.35 | −1.80 −4.67 1.89 | 0.41 | 0.00 |
| O18 | 5.96 | 1.74 −0.78 −5.65 | 0.36 | 0.00 |
| P84 | 5.98 | 4.98 3.31 0.06 | 0.30 | 0.00 |
| O45 | 6.45 | 4.85 4.09 −1.18 | 0.48 | 0.00 |
| O12 | 6.73 | −4.13 −4.42 2.95 | 0.31 | 0.00 |

VASP's levels round the last filled one were these, in eV.

```
 spin component 1
 k-point     1 :       0.2300    0.2700   -0.2500
  band No.  band energies     occupation
    379       0.5159      1.00000
    380       0.5323      1.00000
    381       0.6589      1.00000
    382       1.6495      1.00000
    383       1.8966      1.00000
    384       2.1763      1.00000
    385       5.1790      0.00000
    386       5.3554      0.00000
    387       5.4413      0.00000
    388       5.6316      0.00000
    389       5.7362      0.00000
    390       5.7742      0.00000
 spin component 2
 k-point     1 :       0.2300    0.2700   -0.2500
  band No.  band energies     occupation
    378       0.5266      1.00000
    379       0.7220      1.00000
    380       0.9403      1.00000
    381       1.6632      1.00000
    382       1.9271      1.00000
    383       2.1907      1.00000
    384       2.6618      0.00000
    385       5.1824      0.00000
    386       5.3607      0.00000
    387       5.4563      0.00000
    388       5.6470      0.00000
    389       5.7545      0.00000
```

The mean potential at the atoms differs from the perfect cell's so that +0.075 eV is added to each, and the perfect cell's highest filled level, −0.106 eV, is taken away. The shares are from VASP's projections on the atoms.

| Spin | Band | Level (eV) | Filling | Atoms spanned | Largest shares |
|---|---|---|---|---|---|
| up | 379 | 0.70 | 1.00 | 5.3 | O25 25%, O33 25%, O56 19% |
| up | 380 | 0.71 | 1.00 | 2.6 | O33 60%, O25 12%, O56 9% |
| up | 381 | 0.84 | 1.00 | 3.9 | Tl115 37%, O33 34%, O30 6% |
| up | 382 | 1.83 | 1.00 | 1.4 | O17 85%, K98 5%, Tl112 4% |
| up | 383 | 2.08 | 1.00 | 2.2 | O17 66%, Tl113 13%, Tl112 9% |
| up | 384 | 2.36 | 1.00 | 2.8 | O17 53%, Tl112 21%, Tl113 17% |
| up | 385 | 5.36 | 0.00 | 14.3 | Tl117 21%, Tl119 9%, Tl116 9% |
| down | 378 | 0.71 | 1.00 | 3.5 | O25 40%, O56 29%, O24 21% |
| down | 379 | 0.90 | 1.00 | 1.5 | O33 83%, K99 5%, K98 4% |
| down | 380 | 1.12 | 1.00 | 1.4 | O33 86%, Rb106 5%, Tl115 4% |
| down | 381 | 1.84 | 1.00 | 1.4 | O17 85%, K98 5%, Tl112 4% |
| down | 382 | 2.11 | 1.00 | 2.2 | O17 65%, Tl113 14%, Tl112 8% |
| down | 383 | 2.37 | 1.00 | 2.8 | O17 53%, Tl112 22%, Tl113 16% |
| down | 384 | 2.84 | 0.00 | 2.5 | O33 54%, Tl115 32%, O31 3% |

VASP's potentials at the atoms were these, in eV.

```
       1 -78.6805       2 -79.4823       3 -79.5006       4 -79.1435       5 -76.9322
       6 -77.3941       7 -77.2336       8 -77.1613       9 -77.2731      10 -77.3673
      11 -77.1378      12 -77.2770      13 -79.4193      14 -79.5706      15 -79.5197
      16 -78.5448      17 -74.0238      18 -77.1971      19 -77.1885      20 -77.2134
      21 -76.8582      22 -77.3739      23 -77.3981      24 -76.2861      25 -75.7959
      26 -79.4541      27 -79.4775      28 -76.4618      29 -77.0155      30 -77.5313
      31 -77.5172      32 -76.3363      33 -75.3613      34 -77.3280      35 -77.2904
      36 -76.2498      37 -79.3975      38 -79.5794      39 -79.5047      40 -79.3919
      41 -77.2498      42 -77.4526      43 -77.3669      44 -77.3636      45 -77.2101
      46 -77.2097      47 -77.3793      48 -77.2628      49 -79.0822      50 -79.4922
      51 -79.5572      52 -79.4433      53 -77.4844      54 -77.3390      55 -77.3569
      56 -76.3712      57 -77.2284      58 -77.1559      59 -77.3749      60 -77.3689
      61 -79.5719      62 -79.6171      63 -79.4469      64 -79.5418      65 -77.2305
      66 -77.4298      67 -77.3705      68 -77.2153      69 -77.4218      70 -77.3150
      71 -77.4243      72 -77.2365      73 -92.1516      74 -92.5107      75 -92.3426
      76 -92.3756      77 -91.9346      78 -92.5056      79 -92.5817      80 -90.8869
      81 -92.5639      82 -92.4107      83 -91.0740      84 -92.3710      85 -92.4875
      86 -92.5211      87 -92.3237      88 -92.4011      89 -92.3660      90 -92.5190
      91 -92.4551      92 -92.5742      93 -92.5001      94 -92.5342      95 -92.3950
      96 -14.8496      97 -14.6049      98 -13.5243      99 -13.9102     100 -14.6985
     101 -14.6187     102 -14.2280     103 -14.3836     104 -14.9594     105 -15.0745
     106 -14.0932     107 -15.0993     108 -14.7043     109 -14.8317     110 -15.0936
     111 -14.8006     112 -91.7181     113 -91.4325     114 -92.6616     115 -92.7879
     116 -92.9687     117 -92.9220     118 -92.6095     119 -93.0797
```

The point-charge model gives +3.483 eV for the images. Beyond 6.27 Å the 60 far atoms' potentials differ from the model's by +0.082 V, with a scatter of 0.095 V. So E_corr = 3.483 − (−4)(0.082) = +3.811 eV.

E_defect − E_perfect = −1457.4264 − (−1484.4159) = 26.989 eV.

With the second sampling of k the same atoms gave this.

```
   1 F= -.14574081E+04 E0= -.14574081E+04  d E =-.650392E-12  mag=     1.0000
```

There the difference is −1457.4081 − (−1484.3995) = 26.991 eV. The error bar is √(0.002² + 0.378² + 0.011²), which is rounded to 0.38 eV.

Against the pure elements, with E_F = 0, E_f = 26.989 + (3.811) + (−8.894) + (−4)(−0.576) = 24.21 ± 0.38 eV. It becomes 24.21 + (−5.33) = 18.88 eV when O-rich and 24.21 + (−0.04) = 24.17 eV when O-poor.

##### Charge −5

VASP printed this energy after each step of the relaxation, in eV, and then these last iterations.

```
   1 F= -.14425728E+04 E0= -.14425673E+04  d E =-.109643E-01
   1 F= -.14490669E+04 E0= -.14490669E+04  d E =-.144907E+04
   2 F= -.14517624E+04 E0= -.14517624E+04  d E =-.145176E+04
   3 F= -.14523143E+04 E0= -.14523143E+04  d E =-.145231E+04
   4 F= -.14528613E+04 E0= -.14528613E+04  d E =-.145286E+04
   5 F= -.14533814E+04 E0= -.14533814E+04  d E =-.145338E+04
   6 F= -.14537286E+04 E0= -.14537286E+04  d E =-.145373E+04
   7 F= -.14535880E+04 E0= -.14535880E+04  d E =-.145359E+04
   8 F= -.14542052E+04 E0= -.14542052E+04  d E =-.145421E+04
   9 F= -.14539667E+04 E0= -.14539667E+04  d E =-.145397E+04
  10 F= -.14544467E+04 E0= -.14544467E+04  d E =-.145445E+04
  11 F= -.14543501E+04 E0= -.14543501E+04  d E =-.145435E+04
  12 F= -.14546067E+04 E0= -.14546067E+04  d E =-.145461E+04
  13 F= -.14544757E+04 E0= -.14544757E+04  d E =-.145448E+04
  14 F= -.14546895E+04 E0= -.14546895E+04  d E =-.145469E+04
  15 F= -.14546893E+04 E0= -.14546893E+04  d E =-.145469E+04
  16 F= -.14546479E+04 E0= -.14546479E+04  d E =-.145465E+04
  17 F= -.14547514E+04 E0= -.14547514E+04  d E =-.145475E+04
  18 F= -.14547100E+04 E0= -.14547100E+04  d E =-.145471E+04
  19 F= -.14547860E+04 E0= -.14547860E+04  d E =-.145479E+04
  20 F= -.14546762E+04 E0= -.14546762E+04  d E =-.145468E+04
  21 F= -.14547924E+04 E0= -.14547924E+04  d E =-.145479E+04
  22 F= -.14547535E+04 E0= -.14547535E+04  d E =-.145475E+04
  23 F= -.14548134E+04 E0= -.14548134E+04  d E =-.145481E+04
  24 F= -.14547640E+04 E0= -.14547640E+04  d E =-.145476E+04
  25 F= -.14548212E+04 E0= -.14548212E+04  d E =-.145482E+04
  26 F= -.14547998E+04 E0= -.14547998E+04  d E =-.145480E+04
  27 F= -.14548283E+04 E0= -.14548283E+04  d E =-.145483E+04
  28 F= -.14547989E+04 E0= -.14547989E+04  d E =-.145480E+04
  29 F= -.14548303E+04 E0= -.14548303E+04  d E =-.145483E+04
  30 F= -.14548221E+04 E0= -.14548221E+04  d E =-.145482E+04
  31 F= -.14548255E+04 E0= -.14548255E+04  d E =-.145483E+04
  32 F= -.14548063E+04 E0= -.14548063E+04  d E =-.145481E+04
  33 F= -.14548179E+04 E0= -.14548179E+04  d E =-.145482E+04
  34 F= -.14547827E+04 E0= -.14547827E+04  d E =-.145478E+04
   1 F= -.14548185E+04 E0= -.14548185E+04  d E =-.339153E-37

       N       E                     dE             d eps       ncg     rms          rms(c)
DAV:   1    -0.145481844883E+04   -0.14548E+04   -0.37481E-04   440   0.313E-02    0.139E-02
DAV:   2    -0.145481845655E+04   -0.77156E-05   -0.57782E-05   432   0.123E-02    0.147E-02
DAV:   3    -0.145481845794E+04   -0.13876E-05   -0.18111E-05   432   0.612E-03
   1 F= -.14548185E+04 E0= -.14548185E+04  d E =-.339153E-37

  free  energy   TOTEN  =     -1454.81845794 eV
  energy  without entropy=    -1454.81845794  energy(sigma->0) =    -1454.81845794
```

At this charge every ion could keep its nominal one. It started from the perfect crystal's positions, slightly shaken. In 36 steps F fell by 12.25 eV, E0 ended at −1454.8185 eV, and the largest force ended at 0.379 eV/Å. Its electrons are even in number, and this run had no unpaired spins. The relaxation and the second sampling of k took 147 min of wall time on 16 CPU cores.

Its atoms are O 1 to 72, P 73 to 95, K 96 to 103, Rb 104 to 111 and Tl 112 to 119. These are the relaxed atoms nearest to the defect, and any others that moved far.

| Atom | From the defect (Å) | Offset x, y, z (Å) | Moved (Å) |
|---|---|---|---|
| O25 | 2.05 | 2.03 −0.16 0.24 | 0.55 |
| O17 | 2.12 | −0.85 −1.95 −0.09 | 0.69 |
| O28 | 2.19 | −1.16 0.92 1.61 | 0.70 |
| O33 | 2.35 | −0.56 1.52 −1.70 | 1.05 |
| Rb106 | 2.52 | 0.68 −0.83 −2.28 | 1.04 |
| K98 | 2.61 | −2.48 −0.03 −0.84 | 0.90 |
| Tl113 | 2.90 | −1.10 −1.68 2.09 | 0.72 |
| P83 | 2.95 | −0.47 2.24 1.86 | 0.38 |
| P80 | 2.95 | 2.38 −1.04 1.40 | 0.38 |
| K99 | 3.11 | 1.61 2.52 −0.83 | 0.64 |
| O32 | 3.12 | 1.03 2.30 1.82 | 0.43 |
| O24 | 3.27 | 1.64 −0.83 2.71 | 0.39 |
| O16 | 3.37 | 1.92 −2.59 0.99 | 0.22 |
| O1 | 3.42 | −0.89 3.24 0.60 | 0.24 |
| O56 | 4.36 | 3.89 −1.10 1.62 | 0.34 |
| O36 | 4.38 | −1.03 2.91 3.10 | 0.35 |
| Tl118 | 4.64 | 3.48 1.49 2.68 | 0.36 |
| Tl114 | 4.68 | −3.49 1.52 2.71 | 0.31 |
| Rb109 | 4.70 | 0.32 0.73 4.63 | 0.31 |
| O65 | 4.73 | 4.31 1.95 0.14 | 0.33 |
| O8 | 5.42 | −1.83 −4.71 1.96 | 0.49 |
| O58 | 5.46 | −2.50 −0.02 4.85 | 0.33 |
| O71 | 5.67 | 1.10 4.66 −3.04 | 0.47 |
| Rb108 | 5.88 | 1.29 4.98 2.85 | 0.31 |

VASP's levels round the last filled one were these, in eV.

```
 k-point     1 :       0.2300    0.2700   -0.2500
  band No.  band energies     occupation
    379       1.5766      2.00000
    380       1.8340      2.00000
    381       2.1214      2.00000
    382       2.2262      2.00000
    383       2.4053      2.00000
    384       2.7308      2.00000
    385       5.1176      0.00000
    386       5.3320      0.00000
    387       5.3991      0.00000
    388       5.6039      0.00000
    389       5.6788      0.00000
    390       5.7705      0.00000
```

The mean potential at the atoms differs from the perfect cell's so that +0.077 eV is added to each, and the perfect cell's highest filled level, −0.106 eV, is taken away. The shares are from VASP's projections on the atoms.

| Band | Level (eV) | Filling | Atoms spanned | Largest shares |
|---|---|---|---|---|
| 379 | 1.76 | 1.00 | 1.4 | O17 85%, K98 5%, Tl112 4% |
| 380 | 2.02 | 1.00 | 2.2 | O17 65%, Tl113 13%, Tl112 10% |
| 381 | 2.30 | 1.00 | 2.9 | O17 51%, Tl112 21%, Tl113 18% |
| 382 | 2.41 | 1.00 | 1.6 | O33 78%, K99 7%, K98 6% |
| 383 | 2.59 | 1.00 | 1.5 | O33 83%, Rb106 6%, Tl115 5% |
| 384 | 2.91 | 1.00 | 2.2 | O33 60%, Tl115 30% |
| 385 | 5.30 | 0.00 | 11.6 | Tl117 26%, Tl116 9%, Tl119 7% |

VASP's potentials at the atoms were these, in eV.

```
       1 -78.6080       2 -79.5551       3 -79.4828       4 -79.1128       5 -77.0635
       6 -77.4408       7 -77.2880       8 -77.1993       9 -77.2123      10 -77.4832
      11 -77.1721      12 -77.4222      13 -79.4886      14 -79.5978      15 -79.4823
      16 -78.6141      17 -74.0825      18 -77.2336      19 -77.0676      20 -77.2719
      21 -76.8922      22 -77.3894      23 -77.3308      24 -76.4130      25 -75.9132
      26 -79.5081      27 -79.5617      28 -76.4488      29 -76.9792      30 -77.2358
      31 -77.2254      32 -76.4207      33 -73.1686      34 -77.2434      35 -77.3197
      36 -76.3838      37 -79.5309      38 -79.5954      39 -79.5674      40 -79.5119
      41 -77.3558      42 -77.4032      43 -77.3265      44 -77.4489      45 -77.2972
      46 -77.2250      47 -77.4671      48 -77.2976      49 -79.1427      50 -79.4888
      51 -79.4735      52 -79.5368      53 -77.5765      54 -77.3727      55 -77.4778
      56 -76.5481      57 -77.3014      58 -77.2388      59 -77.3194      60 -77.4505
      61 -79.6183      62 -79.5321      63 -79.4467      64 -79.6700      65 -77.3780
      66 -77.5049      67 -77.4148      68 -77.2973      69 -77.4921      70 -77.3521
      71 -77.2770      72 -77.3064      73 -92.1174      74 -92.5931      75 -92.3232
      76 -92.4819      77 -92.0241      78 -92.5392      79 -92.4650      80 -91.0328
      81 -92.4516      82 -92.4728      83 -91.1260      84 -92.5002      85 -92.4904
      86 -92.6028      87 -92.3754      88 -92.5051      89 -92.4297      90 -92.5333
      91 -92.5409      92 -92.6683      93 -92.5433      94 -92.4794      95 -92.5013
      96 -15.0132      97 -14.6979      98 -13.2026      99 -13.5269     100 -14.5907
     101 -14.5676     102 -14.4525     103 -14.4553     104 -15.0255     105 -15.1516
     106 -13.8768     107 -15.1202     108 -14.9308     109 -14.9502     110 -15.1866
     111 -14.7559     112 -91.7953     113 -91.5047     114 -92.7217     115 -91.2297
     116 -93.0669     117 -93.0889     118 -92.7462     119 -93.0967
```

The point-charge model gives +5.442 eV for the images. Beyond 6.27 Å the 59 far atoms' potentials differ from the model's by +0.044 V, with a scatter of 0.106 V. So E_corr = 5.442 − (−5)(0.044) = +5.663 eV.

E_defect − E_perfect = −1454.8185 − (−1484.4159) = 29.597 eV.

With the second sampling of k the same atoms gave this.

```
   1 F= -.14548004E+04 E0= -.14548004E+04  d E =-.184464E-19
```

There the difference is −1454.8004 − (−1484.3995) = 29.599 eV. The error bar is √(0.002² + 0.531² + 0.018²), which is rounded to 0.53 eV.

Against the pure elements, with E_F = 0, E_f = 29.597 + (5.663) + (−8.894) + (−5)(−0.576) = 29.24 ± 0.53 eV. It becomes 29.24 + (−5.33) = 23.92 eV when O-rich and 29.24 + (−0.04) = 29.20 eV when O-poor.

##### Its transition levels

Its lowest states cross where E_F = (16.98 − (14.66))/1 = 2.33 eV, from −1 to −2, E_F = (19.90 − (16.98))/1 = 2.92 eV, from −2 to −3, E_F = (24.21 − (19.90))/1 = 4.31 eV, from −3 to −4 and E_F = (29.24 − (24.21))/1 = 5.04 eV, from −4 to −5.

#### The P interstitial, from void 1

##### Charge +5

VASP printed this energy after each step of the relaxation, in eV, and then these last iterations.

```
   1 F= -.14926174E+04 E0= -.14926098E+04  d E =-.151259E-01
   1 F= -.14939202E+04 E0= -.14939154E+04  d E =-.149392E+04
   2 F= -.14941124E+04 E0= -.14941083E+04  d E =-.149411E+04
   3 F= -.14946120E+04 E0= -.14946074E+04  d E =-.149461E+04
   4 F= -.14937176E+04 E0= -.14937107E+04  d E =-.149372E+04
   5 F= -.14949752E+04 E0= -.14949689E+04  d E =-.149498E+04
   6 F= -.14949778E+04 E0= -.14949693E+04  d E =-.149498E+04
   7 F= -.14943908E+04 E0= -.14943809E+04  d E =-.149439E+04
   8 F= -.14953073E+04 E0= -.14952987E+04  d E =-.149531E+04
   9 F= -.14953134E+04 E0= -.14953134E+04  d E =-.149531E+04
  10 F= -.14945989E+04 E0= -.14945989E+04  d E =-.149460E+04
  11 F= -.14958561E+04 E0= -.14958561E+04  d E =-.149586E+04
  12 F= -.14955345E+04 E0= -.14955345E+04  d E =-.149553E+04
  13 F= -.14958659E+04 E0= -.14958659E+04  d E =-.149587E+04
  14 F= -.14957551E+04 E0= -.14957551E+04  d E =-.149576E+04
  15 F= -.14960346E+04 E0= -.14960346E+04  d E =-.149603E+04
  16 F= -.14957534E+04 E0= -.14957534E+04  d E =-.149575E+04
  17 F= -.14961280E+04 E0= -.14961280E+04  d E =-.149613E+04
  18 F= -.14959050E+04 E0= -.14959050E+04  d E =-.149591E+04
  19 F= -.14960212E+04 E0= -.14960212E+04  d E =-.149602E+04
  20 F= -.14961862E+04 E0= -.14961862E+04  d E =-.149619E+04
  21 F= -.14962571E+04 E0= -.14962571E+04  d E =-.149626E+04
  22 F= -.14960216E+04 E0= -.14960216E+04  d E =-.149602E+04
  23 F= -.14962868E+04 E0= -.14962868E+04  d E =-.149629E+04
  24 F= -.14961888E+04 E0= -.14961888E+04  d E =-.149619E+04
  25 F= -.14962897E+04 E0= -.14962897E+04  d E =-.149629E+04
  26 F= -.14962760E+04 E0= -.14962760E+04  d E =-.149628E+04
  27 F= -.14962574E+04 E0= -.14962574E+04  d E =-.149626E+04
  28 F= -.14962147E+04 E0= -.14962147E+04  d E =-.149621E+04
  29 F= -.14963031E+04 E0= -.14963031E+04  d E =-.149630E+04
  30 F= -.14961947E+04 E0= -.14961947E+04  d E =-.149619E+04
  31 F= -.14963222E+04 E0= -.14963222E+04  d E =-.149632E+04
  32 F= -.14962865E+04 E0= -.14962865E+04  d E =-.149629E+04
  33 F= -.14963266E+04 E0= -.14963266E+04  d E =-.149633E+04
  34 F= -.14963111E+04 E0= -.14963111E+04  d E =-.149631E+04
  35 F= -.14963210E+04 E0= -.14963210E+04  d E =-.149632E+04
  36 F= -.14962844E+04 E0= -.14962844E+04  d E =-.149628E+04
  37 F= -.14963236E+04 E0= -.14963236E+04  d E =-.149632E+04
  38 F= -.14962955E+04 E0= -.14962955E+04  d E =-.149630E+04
   1 F= -.14963237E+04 E0= -.14963237E+04  d E =-.650575E-26

       N       E                     dE             d eps       ncg     rms          rms(c)
...
DAV:   4    -0.149633264384E+04    0.37928E-01   -0.72847E-01   856   0.176E+00    0.108E+00
DAV:   5    -0.149632651668E+04    0.61272E-02   -0.94309E-02   824   0.699E-01    0.611E-01
DAV:   6    -0.149632553255E+04    0.98413E-03   -0.31474E-02   816   0.373E-01    0.282E-01
DAV:   7    -0.149632420744E+04    0.13251E-02   -0.63037E-03   816   0.206E-01    0.134E-01
DAV:   8    -0.149632362749E+04    0.57994E-03   -0.29803E-03   880   0.204E-01    0.703E-02
DAV:   9    -0.149632369829E+04   -0.70794E-04   -0.18852E-03   816   0.856E-02
   1 F= -.14963237E+04 E0= -.14963237E+04  d E =-.650575E-26

  free  energy   TOTEN  =     -1496.32369829 eV
  energy  without entropy=    -1496.32369829  energy(sigma->0) =    -1496.32369829
```

At this charge every ion could keep its nominal one. It started from PET-MAD's structure, slightly shaken. In 40 steps F fell by 3.71 eV, E0 ended at −1496.3237 eV, and the largest force ended at 0.660 eV/Å. Its electrons are even in number, and this run had no unpaired spins. The relaxation and the second sampling of k took 96 min of wall time on 16 CPU cores.

Its atoms are O 1 to 72, P 73 to 97, K 98 to 105, Rb 106 to 113 and Tl 114 to 121. These are the relaxed atoms nearest to the defect, and any others that moved far.

| Atom | From the defect (Å) | Offset x, y, z (Å) | Moved (Å) |
|---|---|---|---|
| P97 (the defect's) | 0.00 | 0.00 0.00 0.00 |  |
| O22 | 1.68 | 0.90 0.62 1.28 | 0.27 |
| O56 | 2.55 | −0.82 −0.19 −2.41 | 0.44 |
| Tl120 | 2.59 | −0.53 2.14 −1.35 | 0.41 |
| Tl119 | 2.59 | 2.02 −1.25 −1.04 | 0.22 |
| P78 | 2.77 | 0.08 0.93 2.60 | 0.33 |
| O54 | 2.87 | −1.36 0.71 2.43 | 0.23 |
| K102 | 3.24 | −1.67 −2.34 1.48 | 0.52 |
| O24 | 3.25 | −3.04 −0.17 −1.14 | 0.46 |
| P80 | 3.35 | −2.30 −0.48 −2.39 | 0.41 |
| O6 | 3.47 | 0.92 −2.43 2.31 | 0.30 |
| O72 | 3.74 | 2.02 3.06 −0.73 | 0.36 |
| O64 | 3.76 | 2.57 1.36 −2.38 | 0.16 |
| O3 | 3.80 | 0.67 0.05 3.74 | 0.24 |
| O10 | 3.96 | 3.07 −2.34 0.91 | 0.53 |
| O53 | 4.24 | 2.44 −0.85 −3.36 | 0.33 |
| O44 | 4.25 | 1.73 −3.41 −1.86 | 0.40 |
| O60 | 4.33 | 4.21 −0.55 −0.83 | 0.44 |
| O32 | 4.57 | −2.66 3.04 −2.14 | 0.40 |
| O25 | 4.67 | −2.87 0.35 −3.67 | 0.49 |
| O19 | 5.32 | 2.85 1.23 4.32 | 0.33 |
| O51 | 5.49 | −1.28 3.84 3.70 | 0.55 |
| P84 | 5.50 | −4.16 2.98 −2.02 | 0.34 |
| O27 | 5.56 | 3.04 −3.33 3.25 | 0.31 |

These pairs are much closer than any of their kind in the perfect crystal: Tl–P at 2.59 Å and Tl–P at 2.59 Å.

VASP's levels round the last filled one were these, in eV.

```
 k-point     1 :       0.2300    0.2700   -0.2500
  band No.  band energies     occupation
    379      -0.3237      2.00000
    380      -0.2956      2.00000
    381      -0.1929      2.00000
    382      -0.1037      2.00000
    383      -0.0185      2.00000
    384       0.1692      2.00000
    385       1.6064      0.00000
    386       1.7435      0.00000
    387       2.6986      0.00000
    388       4.9681      0.00000
    389       5.4950      0.00000
    390       5.6736      0.00000
```

The mean potential at the atoms differs from the perfect cell's so that +0.008 eV is added to each, and the perfect cell's highest filled level, −0.106 eV, is taken away. The shares are from VASP's projections on the atoms.

| Band | Level (eV) | Filling | Atoms spanned | Largest shares |
|---|---|---|---|---|
| 384 | 0.28 | 1.00 | 6.1 | Tl121 35%, O35 13%, O66 10% |
| 385 | 1.72 | 0.00 | 3.6 | Tl117 50%, O31 8%, O33 8% |
| 386 | 1.86 | 0.00 | 5.3 | P97 30%, Tl120 29%, Tl119 9% |
| 387 | 2.81 | 0.00 | 5 | Tl119 32%, P97 28%, Tl120 10% |
| 388 | 5.08 | 0.00 | 8.3 | P97 27%, O22 16%, Tl119 9% |

VASP's potentials at the atoms were these, in eV.

```
       1 -79.1839       2 -79.1471       3 -79.6562       4 -79.4840       5 -76.7190
       6 -76.8952       7 -76.4524       8 -76.7349       9 -77.9703      10 -77.3588
      11 -76.9358      12 -76.6128      13 -78.8512      14 -79.8446      15 -78.9750
      16 -79.0428      17 -76.8832      18 -76.4096      19 -77.1512      20 -77.1234
      21 -76.6006      22 -80.1205      23 -77.1966      24 -76.8984      25 -79.1422
      26 -78.8110      27 -78.9705      28 -79.1383      29 -77.0099      30 -78.0048
      31 -78.1933      32 -77.5937      33 -78.0496      34 -77.0251      35 -76.6042
      36 -76.8606      37 -79.1787      38 -78.7201      39 -78.6276      40 -79.0304
      41 -76.6275      42 -76.4934      43 -77.0799      44 -77.9004      45 -76.9689
      46 -76.7126      47 -76.4459      48 -77.0502      49 -79.1333      50 -78.7437
      51 -79.2685      52 -79.0852      53 -77.6429      54 -77.7480      55 -76.3806
      56 -77.3873      57 -76.5981      58 -76.5538      59 -76.5476      60 -77.7273
      61 -79.2695      62 -79.2972      63 -79.0142      64 -79.2489      65 -77.9334
      66 -76.7220      67 -76.6540      68 -76.8816      69 -77.0422      70 -76.7421
      71 -77.8524      72 -77.0809      73 -92.4800      74 -92.1332      75 -92.1622
      76 -91.7476      77 -91.7937      78 -93.3189      79 -92.6267      80 -92.1432
      81 -92.3656      82 -92.3259      83 -91.6567      84 -92.2158      85 -92.2757
      86 -91.7054      87 -91.5066      88 -92.4450      89 -91.7222      90 -91.5698
      91 -91.6875      92 -92.3062      93 -92.2746      94 -91.8734      95 -92.3400
      96 -92.0290      97 -92.0523      98 -13.5850      99 -13.6619     100 -13.7103
     101 -13.8275     102 -14.2960     103 -13.7965     104 -13.5487     105 -14.2623
     106 -14.1326     107 -14.4258     108 -14.0241     109 -14.3496     110 -14.5163
     111 -13.8280     112 -14.0591     113 -14.5574     114 -92.2627     115 -92.2941
     116 -92.3655     117 -94.3450     118 -92.5956     119 -93.8968     120 -93.9676
     121 -92.0366
```

Tl117, 7.2 Å away, lies 2.2 V from the far atoms' median. So the alignment leaves out O9, Tl117, O33 and O71.

The point-charge model gives +5.442 eV for the images. Beyond 6.27 Å the 44 remaining far atoms' potentials differ from the model's by +0.067 V, with a scatter of 0.239 V. So E_corr = 5.442 − (+5)(0.067) = +5.106 eV.

E_defect − E_perfect = −1496.3237 − (−1484.4159) = −11.908 eV.

With the second sampling of k the same atoms gave this.

```
   1 F= -.14963083E+04 E0= -.14963083E+04  d E =-.260052E-33
```

There the difference is −1496.3083 − (−1484.3995) = −11.909 eV. The error bar is √(0.001² + 1.193² + 0.009²), which is rounded to 1.20 eV.

Against the pure elements, with E_F = 0, E_f = −11.908 + (5.106) − (−8.894) + (+5)(−0.576) = −0.79 ± 1.20 eV. It becomes −0.79 − (−5.33) = 4.54 eV when O-rich and −0.79 − (−0.04) = −0.75 eV when O-poor.

##### Charge +3

VASP printed this energy after each step of the relaxation, in eV, and then these last iterations.

```
   1 F= -.14926689E+04 E0= -.14926629E+04  d E =-.120022E-01
   1 F= -.14937247E+04 E0= -.14937246E+04  d E =-.149372E+04
   2 F= -.14934594E+04 E0= -.14934594E+04  d E =-.149346E+04
   3 F= -.14941610E+04 E0= -.14941610E+04  d E =-.149416E+04
   4 F= -.14945656E+04 E0= -.14945656E+04  d E =-.149457E+04
   5 F= -.14935325E+04 E0= -.14935325E+04  d E =-.149353E+04
   6 F= -.14946529E+04 E0= -.14946529E+04  d E =-.149465E+04
   7 F= -.14944522E+04 E0= -.14944522E+04  d E =-.149445E+04
   8 F= -.14948181E+04 E0= -.14948181E+04  d E =-.149482E+04
   9 F= -.14948112E+04 E0= -.14948112E+04  d E =-.149481E+04
  10 F= -.14947623E+04 E0= -.14947623E+04  d E =-.149476E+04
  11 F= -.14949110E+04 E0= -.14949110E+04  d E =-.149491E+04
  12 F= -.14949121E+04 E0= -.14949121E+04  d E =-.149491E+04
  13 F= -.14948928E+04 E0= -.14948928E+04  d E =-.149489E+04
  14 F= -.14948615E+04 E0= -.14948615E+04  d E =-.149486E+04
  15 F= -.14949687E+04 E0= -.14949687E+04  d E =-.149497E+04
  16 F= -.14948585E+04 E0= -.14948585E+04  d E =-.149486E+04
  17 F= -.14950016E+04 E0= -.14950016E+04  d E =-.149500E+04
  18 F= -.14949784E+04 E0= -.14949784E+04  d E =-.149498E+04
  19 F= -.14950162E+04 E0= -.14950162E+04  d E =-.149502E+04
  20 F= -.14950175E+04 E0= -.14950175E+04  d E =-.149502E+04
  21 F= -.14950031E+04 E0= -.14950031E+04  d E =-.149500E+04
  22 F= -.14950126E+04 E0= -.14950126E+04  d E =-.149501E+04
  23 F= -.14949758E+04 E0= -.14949758E+04  d E =-.149498E+04
  24 F= -.14950221E+04 E0= -.14950221E+04  d E =-.149502E+04
  25 F= -.14949997E+04 E0= -.14949997E+04  d E =-.149500E+04
  26 F= -.14950253E+04 E0= -.14950253E+04  d E =-.149503E+04
  27 F= -.14950186E+04 E0= -.14950186E+04  d E =-.149502E+04
  28 F= -.14950219E+04 E0= -.14950219E+04  d E =-.149502E+04
  29 F= -.14950010E+04 E0= -.14950010E+04  d E =-.149500E+04
  30 F= -.14950264E+04 E0= -.14950264E+04  d E =-.149503E+04
  31 F= -.14950053E+04 E0= -.14950053E+04  d E =-.149501E+04
   1 F= -.14950263E+04 E0= -.14950263E+04  d E =-.575354E-39

       N       E                     dE             d eps       ncg     rms          rms(c)
...
DAV:   4    -0.149503331340E+04    0.31559E-01   -0.49324E-01   864   0.142E+00    0.939E-01
DAV:   5    -0.149502801031E+04    0.53031E-02   -0.74682E-02   888   0.626E-01    0.450E-01
DAV:   6    -0.149502724933E+04    0.76098E-03   -0.15614E-02   840   0.277E-01    0.215E-01
DAV:   7    -0.149502658149E+04    0.66784E-03   -0.22587E-03   808   0.121E-01    0.105E-01
DAV:   8    -0.149502633378E+04    0.24770E-03   -0.14103E-03   672   0.119E-01    0.564E-02
DAV:   9    -0.149502633778E+04   -0.40005E-05   -0.89199E-04   640   0.682E-02
   1 F= -.14950263E+04 E0= -.14950263E+04  d E =-.575354E-39

  free  energy   TOTEN  =     -1495.02633778 eV
  energy  without entropy=    -1495.02633778  energy(sigma->0) =    -1495.02633778
```

It has 2 electrons more than the nominal charges would give. It started from PET-MAD's structure, slightly shaken. In 33 steps F fell by 2.36 eV, E0 ended at −1495.0263 eV, and the largest force ended at 0.207 eV/Å. Its electrons are even in number, and this run had no unpaired spins. The relaxation and the second sampling of k took 152 min of wall time on 16 CPU cores.

Its atoms are O 1 to 72, P 73 to 97, K 98 to 105, Rb 106 to 113 and Tl 114 to 121. These are the relaxed atoms nearest to the defect, and any others that moved far.

| Atom | From the defect (Å) | Offset x, y, z (Å) | Moved (Å) |
|---|---|---|---|
| P97 (the defect's) | 0.00 | 0.00 0.00 0.00 |  |
| O22 | 1.72 | 0.90 0.69 1.29 | 0.22 |
| O56 | 2.23 | −0.74 −0.49 −2.05 | 0.14 |
| Tl119 | 2.57 | 2.03 −1.26 −0.96 | 0.24 |
| Tl120 | 2.65 | −0.71 2.31 −1.10 | 0.26 |
| P78 | 2.78 | 0.07 0.96 2.61 | 0.32 |
| O54 | 2.87 | −1.35 0.66 2.44 | 0.23 |
| O24 | 3.10 | −2.96 −0.47 −0.76 | 0.09 |
| P80 | 3.11 | −2.24 −0.71 −2.04 | 0.13 |
| K102 | 3.15 | −1.77 −2.16 1.46 | 0.40 |
| O6 | 3.55 | 0.87 −2.59 2.26 | 0.18 |
| O48 | 3.63 | −0.61 −3.50 −0.70 | 0.15 |
| O64 | 3.64 | 2.49 1.39 −2.26 | 0.23 |
| O72 | 3.68 | 1.84 3.12 −0.67 | 0.47 |
| O10 | 4.06 | 3.02 −2.58 0.86 | 0.42 |
| O53 | 4.10 | 2.33 −0.81 −3.27 | 0.41 |
| O44 | 4.19 | 1.69 −3.38 −1.82 | 0.43 |
| O65 | 4.31 | −0.08 2.77 −3.30 | 0.40 |
| O60 | 4.37 | 4.26 −0.59 −0.81 | 0.38 |
| P96 | 4.42 | 2.77 2.91 −1.83 | 0.32 |
| O68 | 5.53 | 4.23 3.12 −1.72 | 0.43 |
| O27 | 5.60 | 2.99 −3.46 3.24 | 0.34 |
| O69 | 5.73 | 2.93 1.21 −4.77 | 0.47 |
| O4 | 5.78 | 0.15 −5.33 −2.22 | 0.43 |

These pairs are much closer than any of their kind in the perfect crystal: Tl–P at 2.57 Å and Tl–P at 2.65 Å.

VASP's levels round the last filled one were these, in eV.

```
 k-point     1 :       0.2300    0.2700   -0.2500
  band No.  band energies     occupation
    380      -0.3306      2.00000
    381      -0.2444      2.00000
    382      -0.0972      2.00000
    383       0.0235      2.00000
    384       0.0865      2.00000
    385       0.1992      2.00000
    386       1.5258      0.00000
    387       2.6505      0.00000
    388       5.2919      0.00000
    389       5.4692      0.00000
    390       5.6970      0.00000
    391       5.7311      0.00000
```

The mean potential at the atoms differs from the perfect cell's so that −0.038 eV is added to each, and the perfect cell's highest filled level, −0.106 eV, is taken away. The shares are from VASP's projections on the atoms.

| Band | Level (eV) | Filling | Atoms spanned | Largest shares |
|---|---|---|---|---|
| 384 | 0.15 | 1.00 | 6.5 | Tl121 33%, O35 13%, O67 12% |
| 385 | 0.27 | 1.00 | 8.3 | Tl117 26%, Tl118 13%, O71 12% |
| 386 | 1.59 | 0.00 | 5 | P97 33%, Tl120 28%, Tl119 6% |
| 387 | 2.72 | 0.00 | 4.9 | Tl119 35%, P97 27%, Tl120 8% |

VASP's potentials at the atoms were these, in eV.

```
       1 -79.0891       2 -79.2331       3 -79.6405       4 -79.1954       5 -76.8780
       6 -76.9724       7 -76.6327       8 -76.9294       9 -76.9013      10 -77.5121
      11 -77.0300      12 -76.8282      13 -78.9827      14 -79.6077      15 -78.7588
      16 -79.1976      17 -76.8917      18 -76.5303      19 -76.8829      20 -77.2087
      21 -76.7839      22 -79.8304      23 -76.9934      24 -77.2032      25 -79.1903
      26 -78.9196      27 -79.0358      28 -79.1134      29 -76.9335      30 -76.6292
      31 -76.9316      32 -77.6102      33 -76.7559      34 -76.6314      35 -76.7473
      36 -76.8691      37 -79.2976      38 -78.7580      39 -78.7555      40 -79.2051
      41 -76.7250      42 -76.5392      43 -76.6464      44 -77.8950      45 -77.0813
      46 -76.6961      47 -76.5783      48 -77.0632      49 -79.1397      50 -78.7620
      51 -79.0827      52 -79.2249      53 -77.6791      54 -77.6338      55 -76.5346
      56 -77.7339      57 -76.7759      58 -76.7108      59 -76.5347      60 -77.8844
      61 -79.4079      62 -78.8374      63 -78.7800      64 -79.3580      65 -77.7996
      66 -76.7121      67 -76.6292      68 -77.0047      69 -77.1328      70 -77.1324
      71 -76.7772      72 -77.2528      73 -92.0449      74 -92.2324      75 -92.1135
      76 -91.9612      77 -91.9570      78 -93.2071      79 -92.1075      80 -92.3664
      81 -91.9349      82 -91.7073      83 -91.8302      84 -92.2185      85 -92.3622
      86 -91.6908      87 -91.6426      88 -92.3826      89 -91.8823      90 -91.6992
      91 -91.6751      92 -92.4530      93 -92.3741      94 -91.9892      95 -91.7667
      96 -92.1896      97 -92.0856      98 -13.8679      99 -13.8603     100 -14.2051
     101 -13.7206     102 -14.0072     103 -13.6764     104 -13.9772     105 -14.2724
     106 -14.2376     107 -14.5026     108 -14.0578     109 -14.1967     110 -14.6474
     111 -14.1185     112 -14.1662     113 -14.2710     114 -92.5804     115 -92.4339
     116 -92.5082     117 -92.1305     118 -92.3294     119 -93.9592     120 -94.0035
     121 -92.1754
```

The point-charge model gives +1.959 eV for the images. Beyond 6.27 Å the 49 far atoms' potentials differ from the model's by −0.055 V, with a scatter of 0.144 V. So E_corr = 1.959 − (+3)(−0.055) = +2.125 eV.

E_defect − E_perfect = −1495.0263 − (−1484.4159) = −10.610 eV.

With the second sampling of k the same atoms gave this.

```
   1 F= -.14950126E+04 E0= -.14950126E+04  d E =-.319739E-19
```

There the difference is −1495.0126 − (−1484.3995) = −10.613 eV. The error bar is √(0.003² + 0.433² + 0.006²), which is rounded to 0.43 eV.

Against the pure elements, with E_F = 0, E_f = −10.610 + (2.125) − (−8.894) + (+3)(−0.576) = −1.32 ± 0.43 eV. It becomes −1.32 − (−5.33) = 4.01 eV when O-rich and −1.32 − (−0.04) = −1.28 eV when O-poor.

##### Charge 0

VASP printed this energy after each step of the relaxation, in eV, and then these last iterations.

```
   1 F= -.14889947E+04 E0= -.14889947E+04  d E =-.404849E-19  mag=     1.0000
   1 F= -.14889785E+04 E0= -.14889785E+04  d E =-.148898E+04  mag=     1.0000
   2 F= -.14890746E+04 E0= -.14890746E+04  d E =-.148907E+04  mag=     1.0001
   3 F= -.14888715E+04 E0= -.14888715E+04  d E =-.148887E+04  mag=     1.0000
   4 F= -.14892964E+04 E0= -.14892964E+04  d E =-.148930E+04  mag=     0.9999
   5 F= -.14889526E+04 E0= -.14889526E+04  d E =-.148895E+04  mag=     1.0000
   6 F= -.14894236E+04 E0= -.14894236E+04  d E =-.148942E+04  mag=     0.9999
   7 F= -.14892041E+04 E0= -.14892041E+04  d E =-.148920E+04  mag=     1.0000
   8 F= -.14894730E+04 E0= -.14894730E+04  d E =-.148947E+04  mag=     1.0000
   9 F= -.14894109E+04 E0= -.14894109E+04  d E =-.148941E+04  mag=     1.0000
  10 F= -.14894941E+04 E0= -.14894941E+04  d E =-.148949E+04  mag=     1.0000
  11 F= -.14894495E+04 E0= -.14894495E+04  d E =-.148945E+04  mag=     1.0000
  12 F= -.14895021E+04 E0= -.14895021E+04  d E =-.148950E+04  mag=     1.0000
  13 F= -.14894950E+04 E0= -.14894950E+04  d E =-.148949E+04  mag=     1.0000
  14 F= -.14895005E+04 E0= -.14895005E+04  d E =-.148950E+04  mag=     1.0000
  15 F= -.14894730E+04 E0= -.14894730E+04  d E =-.148947E+04  mag=     1.0000
  16 F= -.14895064E+04 E0= -.14895064E+04  d E =-.148951E+04  mag=     1.0000
  17 F= -.14894962E+04 E0= -.14894962E+04  d E =-.148950E+04  mag=     1.0000
  18 F= -.14895018E+04 E0= -.14895018E+04  d E =-.148950E+04  mag=     1.0000
  19 F= -.14894665E+04 E0= -.14894665E+04  d E =-.148947E+04  mag=     1.0000
   1 F= -.14895018E+04 E0= -.14895018E+04  d E =-.120310E-13  mag=     1.0000

       N       E                     dE             d eps       ncg     rms          rms(c)
...
DAV:   4    -0.148951263403E+04    0.42143E-01   -0.69799E-01  1840   0.169E+00    0.112E+00
DAV:   5    -0.148950613276E+04    0.65013E-02   -0.96177E-02  1664   0.688E-01    0.600E-01
DAV:   6    -0.148950402112E+04    0.21116E-02   -0.24491E-02  1664   0.356E-01    0.293E-01
DAV:   7    -0.148950228141E+04    0.17397E-02   -0.51279E-03  1680   0.204E-01    0.121E-01
DAV:   8    -0.148950177557E+04    0.50584E-03   -0.34891E-03  1824   0.207E-01    0.943E-02
DAV:   9    -0.148950179087E+04   -0.15304E-04   -0.22686E-03  1600   0.105E-01
   1 F= -.14895018E+04 E0= -.14895018E+04  d E =-.120310E-13  mag=     1.0000

  free  energy   TOTEN  =     -1489.50179087 eV
  energy  without entropy=    -1489.50179087  energy(sigma->0) =    -1489.50179087
```

It has 5 electrons more than the nominal charges would give. It started from PET-MAD's structure, slightly shaken. In 21 steps F fell by 0.51 eV, E0 ended at −1489.5018 eV, and the largest force ended at 0.284 eV/Å. The cell's moment is 1.00 μB. The relaxation and the second sampling of k took 55 min of wall time on 16 CPU cores.

Its atoms are O 1 to 72, P 73 to 97, K 98 to 105, Rb 106 to 113 and Tl 114 to 121. These are the relaxed atoms nearest to the defect, and any others that moved far or hold much spin, with the moments that VASP found in their spheres.

| Atom | From the defect (Å) | Offset x, y, z (Å) | Moved (Å) | Moment (μB) |
|---|---|---|---|---|
| P97 (the defect's) | 0.00 | 0.00 0.00 0.00 |  | 0.27 |
| O22 | 1.85 | 0.73 0.75 1.52 | 0.27 | 0.03 |
| O56 | 2.35 | −1.07 −0.48 −2.03 | 0.22 | 0.00 |
| Tl120 | 2.70 | −0.83 2.41 −0.90 | 0.29 | 0.10 |
| Tl119 | 2.74 | 2.02 −1.58 −0.95 | 0.62 | 0.09 |
| P78 | 2.90 | −0.17 0.92 2.74 | 0.27 | 0.00 |
| O54 | 3.16 | −1.61 0.65 2.64 | 0.23 | 0.00 |
| K102 | 3.19 | −1.84 −2.14 1.50 | 0.16 | 0.00 |
| P80 | 3.27 | −2.54 −0.70 −1.93 | 0.14 | 0.00 |
| O24 | 3.39 | −3.29 −0.49 −0.67 | 0.12 | 0.00 |
| O64 | 3.61 | 2.47 1.37 −2.26 | 0.08 | 0.00 |
| O72 | 3.78 | 2.00 3.15 −0.59 | 0.03 | 0.00 |
| O6 | 3.85 | 0.73 −2.81 2.52 | 0.05 | 0.00 |
| O3 | 3.92 | 0.42 −0.01 3.89 | 0.20 | 0.00 |

These pairs are much closer than any of their kind in the perfect crystal: Tl–P at 2.70 Å and Tl–P at 2.74 Å.

VASP's levels round the last filled one were these, in eV.

```
 spin component 1
 k-point     1 :       0.2300    0.2700   -0.2500
  band No.  band energies     occupation
    382      -0.1058      1.00000
    383      -0.0213      1.00000
    384       0.0274      1.00000
    385       0.0674      1.00000
    386       2.1088      1.00000
    387       2.3947      1.00000
    388       5.2516      0.00000
    389       5.4750      0.00000
    390       5.6596      0.00000
    391       5.7332      0.00000
    392       5.8004      0.00000
    393       5.9015      0.00000
 spin component 2
 k-point     1 :       0.2300    0.2700   -0.2500
  band No.  band energies     occupation
    381      -0.1662      1.00000
    382      -0.1023      1.00000
    383      -0.0197      1.00000
    384       0.0357      1.00000
    385       0.2082      1.00000
    386       2.5342      1.00000
    387       3.3133      0.00000
    388       5.3559      0.00000
    389       5.4886      0.00000
    390       5.6867      0.00000
    391       5.7615      0.00000
    392       5.8211      0.00000
```

The mean potential at the atoms differs from the perfect cell's so that −0.069 eV is added to each, and the perfect cell's highest filled level, −0.106 eV, is taken away. The shares are from VASP's projections on the atoms.

| Spin | Band | Level (eV) | Filling | Atoms spanned | Largest shares |
|---|---|---|---|---|---|
| up | 385 | 0.10 | 1.00 | 19.6 | Tl119 14%, Tl120 8%, P97 7% |
| up | 386 | 2.15 | 1.00 | 4.5 | P97 38%, Tl120 20%, Tl119 20% |
| up | 387 | 2.43 | 1.00 | 2.6 | P97 60%, Tl119 9%, Tl120 6% |
| up | 388 | 5.29 | 0.00 | 13.4 | Tl119 17%, P97 14%, Tl120 11% |
| down | 385 | 0.25 | 1.00 | 9.9 | Tl119 23%, P97 13%, Tl120 9% |
| down | 386 | 2.57 | 1.00 | 2.6 | P97 60%, Tl119 9%, Tl120 7% |
| down | 387 | 3.35 | 0.00 | 4.2 | P97 39%, Tl120 21%, Tl119 20% |

E_defect − E_perfect = −1489.5018 − (−1484.4159) = −5.086 eV.

With the second sampling of k the same atoms gave this.

```
   1 F= -.14894827E+04 E0= -.14894827E+04  d E =-.137211E-33  mag=     1.0000
```

There the difference is −1489.4827 − (−1484.3995) = −5.083 eV. The error bar is √(0.003² + 0.011²), which is rounded to 0.01 eV.

Against the pure elements, with E_F = 0, E_f = −5.086 − (−8.894) = 3.81 ± 0.01 eV. It becomes 3.81 − (−5.33) = 9.13 eV when O-rich and 3.81 − (−0.04) = 3.85 eV when O-poor.

##### Charge −1

VASP printed this energy after each step of the relaxation, in eV, and then these last iterations.

```
   1 F= -.14848302E+04 E0= -.14848302E+04  d E =-.254295E-26
   1 F= -.14854079E+04 E0= -.14854079E+04  d E =-.148541E+04
   2 F= -.14856669E+04 E0= -.14856669E+04  d E =-.148567E+04
   3 F= -.14856710E+04 E0= -.14856710E+04  d E =-.148567E+04
   4 F= -.14857050E+04 E0= -.14857050E+04  d E =-.148570E+04
   5 F= -.14853968E+04 E0= -.14853968E+04  d E =-.148540E+04
   6 F= -.14860582E+04 E0= -.14860582E+04  d E =-.148606E+04
   7 F= -.14854228E+04 E0= -.14854228E+04  d E =-.148542E+04
   8 F= -.14862025E+04 E0= -.14862025E+04  d E =-.148620E+04
   9 F= -.14859416E+04 E0= -.14859416E+04  d E =-.148594E+04
  10 F= -.14862503E+04 E0= -.14862503E+04  d E =-.148625E+04
  11 F= -.14861897E+04 E0= -.14861897E+04  d E =-.148619E+04
  12 F= -.14862726E+04 E0= -.14862726E+04  d E =-.148627E+04
  13 F= -.14862207E+04 E0= -.14862207E+04  d E =-.148622E+04
  14 F= -.14862838E+04 E0= -.14862838E+04  d E =-.148628E+04
  15 F= -.14862701E+04 E0= -.14862701E+04  d E =-.148627E+04
  16 F= -.14862847E+04 E0= -.14862847E+04  d E =-.148628E+04
  17 F= -.14862469E+04 E0= -.14862469E+04  d E =-.148625E+04
  18 F= -.14862848E+04 E0= -.14862848E+04  d E =-.148628E+04
  19 F= -.14862781E+04 E0= -.14862781E+04  d E =-.148628E+04
  20 F= -.14862756E+04 E0= -.14862756E+04  d E =-.148628E+04
  21 F= -.14862657E+04 E0= -.14862657E+04  d E =-.148627E+04
   1 F= -.14862657E+04 E0= -.14862657E+04  d E =-.106236E-12
   1 F= -.14862848E+04 E0= -.14862848E+04  d E =-.846497E-37

       N       E                     dE             d eps       ncg     rms          rms(c)
...
DAV:   5    -0.148629270531E+04    0.78545E-02   -0.13136E-01   856   0.777E-01    0.888E-01
DAV:   6    -0.148628896452E+04    0.37408E-02   -0.49782E-02   832   0.441E-01    0.399E-01
DAV:   7    -0.148628638316E+04    0.25814E-02   -0.14062E-02   832   0.294E-01    0.199E-01
DAV:   8    -0.148628469056E+04    0.16926E-02   -0.91260E-03  1048   0.380E-01    0.104E-01
DAV:   9    -0.148628497782E+04   -0.28726E-03   -0.38749E-03   816   0.109E-01    0.120E-01
DAV:  10    -0.148628484846E+04    0.12937E-03   -0.47562E-04   464   0.509E-02
   1 F= -.14862848E+04 E0= -.14862848E+04  d E =-.846497E-37

  free  energy   TOTEN  =     -1486.28484846 eV
  energy  without entropy=    -1486.28484846  energy(sigma->0) =    -1486.28484846
```

It has 6 electrons more than the nominal charges would give. It started from PET-MAD's structure, slightly shaken. In 24 steps F fell by 1.45 eV, E0 ended at −1486.2849 eV, and the largest force ended at 0.297 eV/Å. Its electrons are even in number, and this run had no unpaired spins. The relaxation and the second sampling of k took 58 min of wall time on 16 CPU cores.

Its atoms are O 1 to 72, P 73 to 97, K 98 to 105, Rb 106 to 113 and Tl 114 to 121. These are the relaxed atoms nearest to the defect, and any others that moved far.

| Atom | From the defect (Å) | Offset x, y, z (Å) | Moved (Å) |
|---|---|---|---|
| P97 (the defect's) | 0.00 | 0.00 0.00 0.00 |  |
| O22 | 1.99 | 0.83 0.77 1.64 | 0.31 |
| O56 | 2.31 | −1.04 −0.50 −2.00 | 0.28 |
| Tl120 | 2.68 | −0.71 2.47 −0.75 | 0.27 |
| Tl119 | 2.71 | 2.03 −1.54 −0.91 | 0.60 |
| P78 | 2.97 | −0.09 0.97 2.81 | 0.26 |
| K102 | 3.15 | −1.75 −2.09 1.58 | 0.16 |
| P80 | 3.20 | −2.50 −0.69 −1.87 | 0.17 |
| O54 | 3.22 | −1.54 0.70 2.75 | 0.27 |
| O24 | 3.37 | −3.28 −0.49 −0.63 | 0.18 |
| O64 | 3.69 | 2.56 1.44 −2.23 | 0.13 |
| O6 | 3.92 | 0.78 −2.79 2.64 | 0.10 |
| O72 | 3.95 | 2.19 3.24 −0.53 | 0.12 |
| O3 | 4.04 | 0.48 0.07 4.01 | 0.25 |
| O53 | 4.43 | 2.41 −0.59 −3.67 | 0.34 |
| O44 | 4.65 | 1.31 −4.17 −1.58 | 0.38 |
| O60 | 4.73 | 4.69 −0.31 −0.50 | 0.34 |

These pairs are much closer than any of their kind in the perfect crystal: Tl–P at 2.68 Å and Tl–P at 2.71 Å.

VASP's levels round the last filled one were these, in eV.

```
 k-point     1 :       0.2300    0.2700   -0.2500
  band No.  band energies     occupation
    382      -0.1285      2.00000
    383      -0.0697      2.00000
    384       0.0614      2.00000
    385       0.2840      2.00000
    386       3.0329      2.00000
    387       3.2005      2.00000
    388       5.3095      0.00000
    389       5.4705      0.00000
    390       5.6509      0.00000
    391       5.7128      0.00000
    392       5.7778      0.00000
    393       5.8780      0.00000
```

The mean potential at the atoms differs from the perfect cell's so that −0.059 eV is added to each, and the perfect cell's highest filled level, −0.106 eV, is taken away. The shares are from VASP's projections on the atoms.

| Band | Level (eV) | Filling | Atoms spanned | Largest shares |
|---|---|---|---|---|
| 384 | 0.11 | 1.00 | 8.4 | Tl114 28%, O45 10%, Tl121 8% |
| 385 | 0.33 | 1.00 | 9.1 | Tl119 24%, P97 14%, Tl120 12% |
| 386 | 3.08 | 1.00 | 2.7 | P97 58%, Tl119 12%, K102 7% |
| 387 | 3.25 | 1.00 | 3.9 | P97 41%, Tl120 23%, Tl119 18% |
| 388 | 5.36 | 0.00 | 13.9 | Tl119 18%, Tl118 12%, P97 10% |

VASP's potentials at the atoms were these, in eV.

```
       1 -79.1014       2 -79.1566       3 -79.2612       4 -79.0449       5 -76.8335
       6 -76.9089       7 -76.9867       8 -77.1397       9 -76.9813      10 -76.9632
      11 -77.0210      12 -77.0670      13 -79.1288      14 -79.2878      15 -79.1598
      16 -79.0890      17 -77.0112      18 -76.9507      19 -76.9849      20 -76.9703
      21 -76.9417      22 -77.7553      23 -76.9351      24 -76.9373      25 -79.0842
      26 -79.1619      27 -79.0628      28 -79.1484      29 -76.9217      30 -77.0457
      31 -77.0006      32 -76.8502      33 -77.0139      34 -76.9540      35 -76.9730
      36 -76.9454      37 -79.1081      38 -79.1365      39 -79.1482      40 -79.0849
      41 -77.0348      42 -76.9959      43 -76.9624      44 -76.9172      45 -77.0682
      46 -76.9775      47 -76.9508      48 -76.8976      49 -79.0737      50 -79.1734
      51 -79.1554      52 -79.1277      53 -76.9209      54 -77.0540      55 -76.9243
      56 -77.0408      57 -76.9504      58 -76.9575      59 -77.0322      60 -76.9680
      61 -79.0952      62 -79.1548      63 -79.1386      64 -79.0349      65 -76.9792
      66 -77.0772      67 -77.0071      68 -76.8276      69 -76.8282      70 -76.8991
      71 -77.0783      72 -76.8762      73 -92.0438      74 -92.0492      75 -92.1220
      76 -92.1646      77 -92.0080      78 -92.3550      79 -92.0974      80 -92.0314
      81 -92.0868      82 -92.1105      83 -92.0751      84 -92.0063      85 -92.1246
      86 -92.1057      87 -92.0625      88 -92.0034      89 -92.0908      90 -92.0874
      91 -92.1392      92 -92.1019      93 -92.0240      94 -92.0846      95 -92.1289
      96 -92.0043      97 -87.4207      98 -14.4437      99 -14.1393     100 -13.8825
     101 -14.2137     102 -13.8662     103 -14.0648     104 -14.0902     105 -13.6541
     106 -14.4663     107 -14.4740     108 -14.5621     109 -14.6858     110 -14.5686
     111 -14.5494     112 -14.3738     113 -14.5196     114 -92.4528     115 -92.6055
     116 -92.5912     117 -92.5140     118 -92.8055     119 -91.7311     120 -91.7667
     121 -92.5144
```

The point-charge model gives +0.218 eV for the images. Beyond 6.27 Å the 50 far atoms' potentials differ from the model's by −0.111 V, with a scatter of 0.104 V. So E_corr = 0.218 − (−1)(−0.111) = +0.106 eV.

E_defect − E_perfect = −1486.2849 − (−1484.4159) = −1.869 eV.

With the second sampling of k the same atoms gave this.

```
   1 F= -.14862644E+04 E0= -.14862644E+04  d E =-.398161E-29
```

There the difference is −1486.2644 − (−1484.3995) = −1.865 eV. The error bar is √(0.004² + 0.104² + 0.006²), which is rounded to 0.11 eV.

Against the pure elements, with E_F = 0, E_f = −1.869 + (0.106) − (−8.894) + (−1)(−0.576) = 7.71 ± 0.11 eV. It becomes 7.71 − (−5.33) = 13.03 eV when O-rich and 7.71 − (−0.04) = 7.75 eV when O-poor.

##### Its transition levels

Its lowest states cross where E_F = (3.81 − (−1.32))/3 = 1.71 eV, from +3 to 0 and E_F = (7.71 − (3.81))/1 = 3.90 eV, from 0 to −1.

#### The P-on-K antisite, on site K4

##### Charge +4

VASP printed this energy after each step of the relaxation, in eV, and then these last iterations.

```
   1 F= -.14791757E+04 E0= -.14791665E+04  d E =-.184532E-01
   1 F= -.14802512E+04 E0= -.14802482E+04  d E =-.148025E+04
   2 F= -.14815858E+04 E0= -.14815822E+04  d E =-.148159E+04
   3 F= -.14828008E+04 E0= -.14827959E+04  d E =-.148280E+04
   4 F= -.14828799E+04 E0= -.14828732E+04  d E =-.148288E+04
   5 F= -.14834616E+04 E0= -.14834553E+04  d E =-.148346E+04
   6 F= -.14834413E+04 E0= -.14834337E+04  d E =-.148344E+04
   7 F= -.14845108E+04 E0= -.14845036E+04  d E =-.148451E+04
   8 F= -.14838368E+04 E0= -.14838282E+04  d E =-.148384E+04
   9 F= -.14853147E+04 E0= -.14853076E+04  d E =-.148531E+04
  10 F= -.14856353E+04 E0= -.14856258E+04  d E =-.148564E+04
   1 F= -.14859999E+04 E0= -.14859909E+04  d E =-.180282E-01
   1 F= -.14853676E+04 E0= -.14853615E+04  d E =-.120855E-01
   1 F= -.14864516E+04 E0= -.14864442E+04  d E =-.147316E-01
   1 F= -.14861075E+04 E0= -.14861075E+04  d E =-.847212E-12
   1 F= -.14869387E+04 E0= -.14869380E+04  d E =-.132764E-02
   1 F= -.14871043E+04 E0= -.14871043E+04  d E =-.306435E-34
   1 F= -.14862737E+04 E0= -.14862737E+04  d E =-.122767E-17
   1 F= -.14875907E+04 E0= -.14875907E+04  d E =-.105220E-18
   1 F= -.14873889E+04 E0= -.14873889E+04  d E =-.658443E-12
   1 F= -.14877574E+04 E0= -.14877574E+04  d E =-.859668E-32
   1 F= -.14877029E+04 E0= -.14877029E+04  d E =-.385071E-40
   1 F= -.14879216E+04 E0= -.14879216E+04  d E =-.631398E-30
   1 F= -.14878872E+04 E0= -.14878872E+04  d E =-.254396E-16
   1 F= -.14880179E+04 E0= -.14880179E+04  d E =-.824291E-30
   1 F= -.14880521E+04 E0= -.14880521E+04  d E =-.267889E-27
   1 F= -.14879159E+04 E0= -.14879159E+04  d E =-.544181E-26
   1 F= -.14881105E+04 E0= -.14881105E+04  d E =-.320080E-31
   1 F= -.14880107E+04 E0= -.14880107E+04  d E =-.139368E-21
   1 F= -.14881419E+04 E0= -.14881419E+04  d E =-.328905E-25
   1 F= -.14880859E+04 E0= -.14880859E+04  d E =-.203738E-31
   1 F= -.14881695E+04 E0= -.14881695E+04  d E =-.440655E-28
   1 F= -.14881344E+04 E0= -.14881344E+04  d E =-.126169E-26
   1 F= -.14881844E+04 E0= -.14881844E+04  d E =-.740067E-29
   1 F= -.14881576E+04 E0= -.14881576E+04  d E =-.141666E-29
   1 F= -.14881936E+04 E0= -.14881936E+04  d E =-.124357E-30
   1 F= -.14881793E+04 E0= -.14881793E+04  d E =-.245241E-30
   1 F= -.14881824E+04 E0= -.14881824E+04  d E =-.476345E-29
   1 F= -.14881347E+04 E0= -.14881347E+04  d E =-.117959E-29
   1 F= -.14881862E+04 E0= -.14881862E+04  d E =-.756081E-34
   1 F= -.14881552E+04 E0= -.14881552E+04  d E =-.224067E-32
   1 F= -.14881948E+04 E0= -.14881948E+04  d E =-.118343E-33
   1 F= -.14881633E+04 E0= -.14881633E+04  d E =-.217609E-28
   1 F= -.14881947E+04 E0= -.14881947E+04  d E =-.792819E-33

       N       E                     dE             d eps       ncg     rms          rms(c)
...
DAV:   3    -0.148822881816E+04    0.68579E+00   -0.15493E+00   824   0.294E+00    0.218E+00
DAV:   4    -0.148819960589E+04    0.29212E-01   -0.74074E-01   848   0.161E+00    0.114E+00
DAV:   5    -0.148819565785E+04    0.39480E-02   -0.10452E-01   824   0.738E-01    0.538E-01
DAV:   6    -0.148819570398E+04   -0.46130E-04   -0.18931E-02   888   0.330E-01    0.301E-01
DAV:   7    -0.148819484606E+04    0.85792E-03   -0.31490E-03   800   0.152E-01    0.993E-02
DAV:   8    -0.148819473544E+04    0.11062E-03   -0.17423E-03   760   0.113E-01
   1 F= -.14881947E+04 E0= -.14881947E+04  d E =-.792819E-33

  free  energy   TOTEN  =     -1488.19473544 eV
  energy  without entropy=    -1488.19473544  energy(sigma->0) =    -1488.19473544
```

At this charge every ion could keep its nominal one. It started from the perfect crystal's positions, slightly shaken. In 44 steps F fell by 9.02 eV, E0 ended at −1488.1947 eV, and the largest force ended at 0.683 eV/Å. Its electrons are even in number, and this run had no unpaired spins. The relaxation and the second sampling of k took 118 min of wall time on 16 CPU cores.

Its atoms are O 1 to 72, P 73 to 97, K 98 to 104, Rb 105 to 112 and Tl 113 to 120. These are the relaxed atoms nearest to the defect, and any others that moved far.

| Atom | From the defect (Å) | Offset x, y, z (Å) | Moved (Å) |
|---|---|---|---|
| P81 (the defect's) | 0.00 | 0.00 0.00 0.00 | 0.44 |
| O33 | 1.67 | −0.57 −1.56 −0.13 | 1.70 |
| O65 | 1.67 | 1.54 −0.30 0.56 | 0.85 |
| O32 | 1.70 | −0.61 0.23 1.57 | 1.01 |
| O41 | 2.82 | 0.15 2.77 0.52 | 0.20 |
| P86 | 2.89 | 2.70 0.79 0.67 | 0.41 |
| P85 | 2.91 | −2.03 −0.22 2.07 | 0.60 |
| P82 | 3.02 | −1.20 −2.64 0.82 | 1.07 |
| O1 | 3.10 | −2.95 0.29 0.92 | 0.19 |
| O59 | 3.15 | 1.07 −1.90 −2.27 | 0.34 |
| O28 | 3.31 | −1.99 −1.81 1.93 | 0.87 |
| O45 | 3.37 | 2.92 1.60 −0.52 | 0.25 |
| O71 | 3.38 | −2.02 1.61 −2.18 | 0.49 |
| O40 | 3.41 | 2.30 1.56 1.98 | 0.27 |
| O25 | 3.54 | 0.09 −3.19 1.54 | 0.88 |
| K99 | 4.01 | 1.49 2.87 −2.38 | 0.32 |
| O37 | 4.09 | 3.96 −0.05 1.02 | 0.66 |
| O36 | 4.16 | −2.34 0.17 3.44 | 0.97 |
| O17 | 4.17 | −2.08 −3.61 0.17 | 1.22 |
| Tl119 | 4.32 | 1.72 −1.27 3.75 | 0.39 |
| Rb109 | 4.44 | −0.56 2.43 3.68 | 0.33 |
| O43 | 5.04 | −0.99 3.71 −3.26 | 0.39 |
| P80 | 5.13 | 0.25 −4.35 2.70 | 0.55 |
| O57 | 5.19 | 0.81 5.11 −0.38 | 0.39 |

VASP's levels round the last filled one were these, in eV.

```
 k-point     1 :       0.2300    0.2700   -0.2500
  band No.  band energies     occupation
    376      -0.3455      2.00000
    377      -0.3059      2.00000
    378      -0.2315      2.00000
    379      -0.1349      2.00000
    380       0.0770      2.00000
    381       0.1556      2.00000
    382       1.7214      0.00000
    383       4.9569      0.00000
    384       5.0809      0.00000
    385       5.1761      0.00000
    386       5.3055      0.00000
    387       5.4360      0.00000
```

The mean potential at the atoms differs from the perfect cell's so that +0.047 eV is added to each, and the perfect cell's highest filled level, −0.106 eV, is taken away. The shares are from VASP's projections on the atoms.

| Band | Level (eV) | Filling | Atoms spanned | Largest shares |
|---|---|---|---|---|
| 380 | 0.23 | 1.00 | 5.6 | Tl120 35%, O67 16%, O35 12% |
| 381 | 0.31 | 1.00 | 5.4 | Tl116 36%, O71 16%, O30 10% |
| 382 | 1.87 | 0.00 | 3.5 | Tl118 50%, O10 10%, O53 8% |
| 383 | 5.11 | 0.00 | 7.9 | P81 32%, Tl119 11%, O32 7% |
| 384 | 5.23 | 0.00 | 14.2 | P81 18%, Tl115 13%, Tl114 10% |

VASP's potentials at the atoms were these, in eV.

```
       1 -79.8992       2 -79.0378       3 -78.9495       4 -79.4020       5 -76.8089
       6 -76.8835       7 -76.6928       8 -77.0082       9 -77.0063      10 -78.0983
      11 -76.7270      12 -76.8903      13 -79.0299      14 -78.9354      15 -78.6602
      16 -79.2153      17 -77.7307      18 -76.5012      19 -76.6672      20 -77.1778
      21 -76.7904      22 -77.7029      23 -76.6535      24 -77.1965      25 -79.9831
      26 -78.9618      27 -79.1651      28 -80.3550      29 -77.1577      30 -76.6308
      31 -76.7709      32 -79.8912      33 -79.9707      34 -76.4952      35 -76.8722
      36 -77.8782      37 -79.7578      38 -78.7285      39 -78.6218      40 -79.5540
      41 -76.8024      42 -76.4719      43 -76.5728      44 -77.8574      45 -77.4680
      46 -76.7903      47 -76.5414      48 -76.9586      49 -79.1599      50 -78.6064
      51 -78.9362      52 -79.1859      53 -78.0760      54 -76.8168      55 -76.4523
      56 -77.9521      57 -76.6581      58 -76.6448      59 -76.4286      60 -77.8124
      61 -79.4244      62 -78.7350      63 -78.7945      64 -79.5091      65 -79.9233
      66 -76.7524      67 -76.5034      68 -77.0313      69 -77.1209      70 -76.9770
      71 -76.6996      72 -77.2120      73 -92.2952      74 -92.3344      75 -91.7861
      76 -92.0654      77 -91.9313      78 -92.1977      79 -91.8425      80 -92.6013
      81 -92.5975      82 -93.5124      83 -91.6192      84 -91.9023      85 -93.5112
      86 -93.2248      87 -91.6832      88 -91.5651      89 -92.3836      90 -91.8543
      91 -91.6154      92 -91.5395      93 -92.4103      94 -92.5141      95 -91.9107
      96 -91.6902      97 -92.2837      98 -13.8431      99 -13.4473     100 -14.2300
     101 -13.7801     102 -13.8290     103 -13.9912     104 -14.1612     105 -14.0756
     106 -14.3391     107 -14.2113     108 -14.0627     109 -14.6596     110 -14.1002
     111 -13.9302     112 -14.3509     113 -92.4896     114 -92.7492     115 -92.5689
     116 -92.1173     117 -92.5171     118 -94.3445     119 -93.0803     120 -92.1708
```

Tl118, 7.3 Å away, lies 1.8 V from the far atoms' median. So the alignment leaves out O10, O22, Tl118, O53 and O60.

The point-charge model gives +3.483 eV for the images. Beyond 6.27 Å the 48 remaining far atoms' potentials differ from the model's by +0.093 V, with a scatter of 0.214 V. So E_corr = 3.483 − (+4)(0.093) = +3.113 eV.

E_defect − E_perfect = −1488.1947 − (−1484.4159) = −3.779 eV.

With the second sampling of k the same atoms gave this.

```
   1 F= -.14881771E+04 E0= -.14881771E+04  d E =-.980127E-27
```

There the difference is −1488.1771 − (−1484.3995) = −3.778 eV. The error bar is √(0.001² + 0.856² + 0.006²), which is rounded to 0.86 eV.

Against the pure elements, with E_F = 0, E_f = −3.779 + (3.113) + (−5.710) − (−8.894) + (+4)(−0.576) = 0.22 ± 0.86 eV. It becomes 0.22 + (−3.78) − (−5.33) = 1.76 eV when O-rich and 0.22 + (−2.40) − (−0.04) = −2.14 eV when O-poor.

##### Charge +3

VASP printed this energy after each step of the relaxation, in eV, and then these last iterations.

```
   1 F= -.14780260E+04 E0= -.14780224E+04  d E =-.707888E-02  mag=     0.7895
   1 F= -.14794759E+04 E0= -.14794754E+04  d E =-.147948E+04  mag=     0.9973
   2 F= -.14799984E+04 E0= -.14799970E+04  d E =-.148000E+04  mag=     1.0006
   3 F= -.14813697E+04 E0= -.14813666E+04  d E =-.148137E+04  mag=     0.9984
   4 F= -.14822943E+04 E0= -.14822888E+04  d E =-.148229E+04  mag=     0.9973
   5 F= -.14831733E+04 E0= -.14831706E+04  d E =-.148317E+04  mag=     0.9766
   6 F= -.14831261E+04 E0= -.14831258E+04  d E =-.148313E+04  mag=     1.0000
   7 F= -.14835091E+04 E0= -.14835089E+04  d E =-.148351E+04  mag=     1.0000
   8 F= -.14837566E+04 E0= -.14837566E+04  d E =-.148376E+04  mag=     1.0000
   9 F= -.14827010E+04 E0= -.14827010E+04  d E =-.148270E+04  mag=     1.0000
  10 F= -.14841306E+04 E0= -.14841306E+04  d E =-.148413E+04  mag=     1.0000
  11 F= -.14837913E+04 E0= -.14837913E+04  d E =-.148379E+04  mag=     1.0000
  12 F= -.14845889E+04 E0= -.14845889E+04  d E =-.148459E+04  mag=     1.0000
  13 F= -.14849744E+04 E0= -.14849744E+04  d E =-.148497E+04  mag=     1.0000
  14 F= -.14844585E+04 E0= -.14844585E+04  d E =-.148446E+04  mag=     1.0000
  15 F= -.14851145E+04 E0= -.14851145E+04  d E =-.148511E+04  mag=     1.0000
  16 F= -.14851992E+04 E0= -.14851992E+04  d E =-.148520E+04  mag=     1.0000
  17 F= -.14851350E+04 E0= -.14851350E+04  d E =-.148513E+04  mag=     1.0000
  18 F= -.14852829E+04 E0= -.14852829E+04  d E =-.148528E+04  mag=     1.0000
  19 F= -.14853794E+04 E0= -.14853794E+04  d E =-.148538E+04  mag=     1.0000
  20 F= -.14855326E+04 E0= -.14855326E+04  d E =-.148553E+04  mag=     1.0000
  21 F= -.14857699E+04 E0= -.14857699E+04  d E =-.148577E+04  mag=     1.0000
  22 F= -.14857076E+04 E0= -.14857076E+04  d E =-.148571E+04  mag=     1.0000
  23 F= -.14857784E+04 E0= -.14857784E+04  d E =-.148578E+04  mag=     1.0000
  24 F= -.14854421E+04 E0= -.14854421E+04  d E =-.148544E+04  mag=     1.0000
  25 F= -.14860733E+04 E0= -.14860733E+04  d E =-.148607E+04  mag=     1.0000
  26 F= -.14861112E+04 E0= -.14861112E+04  d E =-.148611E+04  mag=     1.0000
  27 F= -.14847952E+04 E0= -.14847952E+04  d E =-.148480E+04  mag=     1.0000
  28 F= -.14862281E+04 E0= -.14862281E+04  d E =-.148623E+04  mag=     1.0000
  29 F= -.14860340E+04 E0= -.14860340E+04  d E =-.148603E+04  mag=     1.0000
  30 F= -.14864042E+04 E0= -.14864042E+04  d E =-.148640E+04  mag=     1.0000
  31 F= -.14860964E+04 E0= -.14860964E+04  d E =-.148610E+04  mag=     1.0000
   1 F= -.14864047E+04 E0= -.14864047E+04  d E =-.876531E-24  mag=     1.0000
   1 F= -.14864048E+04 E0= -.14864048E+04  d E =-.225691E-30  mag=     1.0000
   1 F= -.14838593E+04 E0= -.14838593E+04  d E =-.148386E+04  mag=     1.0000
   2 F= -.14865063E+04 E0= -.14865063E+04  d E =-.148651E+04  mag=     1.0000
   3 F= -.14863318E+04 E0= -.14863318E+04  d E =-.148633E+04  mag=     1.0000
   4 F= -.14865579E+04 E0= -.14865579E+04  d E =-.148656E+04  mag=     1.0001
   5 F= -.14864797E+04 E0= -.14864797E+04  d E =-.148648E+04  mag=     1.0000
   6 F= -.14865839E+04 E0= -.14865839E+04  d E =-.148658E+04  mag=     1.0000
   7 F= -.14865764E+04 E0= -.14865764E+04  d E =-.148658E+04  mag=     1.0000
   8 F= -.14865794E+04 E0= -.14865794E+04  d E =-.148658E+04  mag=     1.0001
   9 F= -.14865527E+04 E0= -.14865527E+04  d E =-.148655E+04  mag=     1.0000
  10 F= -.14865961E+04 E0= -.14865961E+04  d E =-.148660E+04  mag=     1.0000
  11 F= -.14865604E+04 E0= -.14865604E+04  d E =-.148656E+04  mag=     1.0000
  12 F= -.14866064E+04 E0= -.14866064E+04  d E =-.148661E+04  mag=     1.0000
  13 F= -.14865851E+04 E0= -.14865851E+04  d E =-.148659E+04  mag=     1.0000
  14 F= -.14866137E+04 E0= -.14866137E+04  d E =-.148661E+04  mag=     1.0000
  15 F= -.14866009E+04 E0= -.14866009E+04  d E =-.148660E+04  mag=     1.0000
  16 F= -.14866104E+04 E0= -.14866104E+04  d E =-.148661E+04  mag=     1.0000
  17 F= -.14865850E+04 E0= -.14865850E+04  d E =-.148658E+04  mag=     1.0000
  18 F= -.14866122E+04 E0= -.14866122E+04  d E =-.148661E+04  mag=     1.0000
  19 F= -.14866048E+04 E0= -.14866048E+04  d E =-.148660E+04  mag=     1.0000
  20 F= -.14866054E+04 E0= -.14866054E+04  d E =-.148661E+04  mag=     1.0000
  21 F= -.14865906E+04 E0= -.14865906E+04  d E =-.148659E+04  mag=     1.0000
   1 F= -.14865905E+04 E0= -.14865905E+04  d E =-.106335E-39  mag=     1.0000
   1 F= -.14866137E+04 E0= -.14866137E+04  d E =-.152711E-31  mag=     1.0000

       N       E                     dE             d eps       ncg     rms          rms(c)
...
DAV:   5    -0.148662178286E+04    0.11128E-01   -0.12742E-01  1672   0.808E-01    0.780E-01
DAV:   6    -0.148661867527E+04    0.31076E-02   -0.36255E-02  1664   0.411E-01    0.409E-01
DAV:   7    -0.148661520478E+04    0.34705E-02   -0.17298E-02  1704   0.368E-01    0.174E-01
DAV:   8    -0.148661383235E+04    0.13724E-02   -0.74304E-03  1992   0.303E-01    0.133E-01
DAV:   9    -0.148661387925E+04   -0.46907E-04   -0.53712E-03  1664   0.161E-01    0.115E-01
DAV:  10    -0.148661368990E+04    0.18936E-03   -0.83339E-04  1192   0.747E-02
   1 F= -.14866137E+04 E0= -.14866137E+04  d E =-.152711E-31  mag=     1.0000

  free  energy   TOTEN  =     -1486.61368990 eV
  energy  without entropy=    -1486.61368990  energy(sigma->0) =    -1486.61368990
```

It has 1 electron more than the nominal charges would give. It started from the perfect crystal's positions, with the bonds round one or two ions bent to hold the extra charge, slightly shaken. In 57 steps F fell by 8.59 eV, E0 ended at −1486.6137 eV, and the largest force ended at 0.139 eV/Å. The cell's moment is 1.00 μB. The last 24 of those steps, a run of their own, and the second sampling of k took 85 min of wall time on 16 CPU cores.

Its atoms are O 1 to 72, P 73 to 97, K 98 to 104, Rb 105 to 112 and Tl 113 to 120. These are the relaxed atoms nearest to the defect, and any others that moved far or hold much spin, with the moments that VASP found in their spheres.

| Atom | From the defect (Å) | Offset x, y, z (Å) | Moved (Å) | Moment (μB) |
|---|---|---|---|---|
| P81 (the defect's) | 0.00 | 0.00 0.00 0.00 | 1.17 | 0.00 |
| O32 | 1.61 | −0.71 −0.92 1.12 | 1.80 | 0.00 |
| O71 | 1.69 | −1.28 0.36 −1.04 | 0.72 | 0.00 |
| O41 | 1.69 | 0.04 1.42 0.92 | 0.29 | 0.00 |
| P96 | 2.95 | −1.18 1.17 −2.43 | 0.56 | 0.00 |
| P90 | 3.07 | 0.93 2.74 1.01 | 0.14 | 0.00 |
| P85 | 3.11 | −1.98 −1.27 2.03 | 0.98 | 0.00 |
| O43 | 3.34 | −0.35 2.38 −2.32 | 0.69 | 0.00 |
| O1 | 3.35 | −3.08 −0.64 1.13 | 0.59 | 0.00 |
| O45 | 3.36 | 3.36 −0.11 −0.16 | 0.38 | 0.09 |
| O40 | 3.46 | 2.61 0.03 2.28 | 0.25 | 0.01 |
| K99 | 3.47 | 2.27 1.61 −2.07 | 0.30 | 0.00 |
| O62 | 3.54 | −0.56 0.21 −3.49 | 0.77 | 0.00 |
| P86 | 3.59 | 3.29 −0.88 1.13 | 0.25 | 0.00 |
| O67 | 3.76 | 2.01 −1.19 −2.95 | 0.42 | 0.09 |
| Tl117 | 3.90 | −2.79 2.71 0.27 | 0.61 | 0.00 |
| O15 | 3.95 | −0.33 −2.19 −3.27 | 0.31 | 0.01 |
| O36 | 3.99 | −1.90 −0.82 3.41 | 1.44 | 0.00 |
| O33 | 4.05 | −1.79 −3.62 −0.31 | 0.45 | 0.00 |
| O28 | 4.09 | −2.16 −2.81 2.04 | 0.77 | 0.00 |
| P92 | 4.09 | 1.23 −2.49 −3.01 | 0.35 | 0.00 |
| O59 | 4.14 | 1.33 −3.43 −1.89 | 0.54 | 0.00 |
| O63 | 4.14 | −2.68 1.42 −2.82 | 0.59 | 0.00 |
| Rb109 | 4.34 | −0.49 1.32 4.11 | 0.31 | 0.00 |
| Tl120 | 4.96 | 4.17 −1.82 −1.97 | 0.05 | 0.39 |

VASP's levels round the last filled one were these, in eV.

```
 spin component 1
 k-point     1 :       0.2300    0.2700   -0.2500
  band No.  band energies     occupation
    377      -0.2348      1.00000
    378      -0.1719      1.00000
    379      -0.0828      1.00000
    380      -0.0091      1.00000
    381       0.0097      1.00000
    382       0.3336      1.00000
    383       4.8784      0.00000
    384       5.0576      0.00000
    385       5.3071      0.00000
    386       5.3879      0.00000
    387       5.5080      0.00000
    388       5.5802      0.00000
 spin component 2
 k-point     1 :       0.2300    0.2700   -0.2500
  band No.  band energies     occupation
    376      -0.3159      1.00000
    377      -0.2307      1.00000
    378      -0.1617      1.00000
    379      -0.0795      1.00000
    380      -0.0066      1.00000
    381       0.0144      1.00000
    382       0.9936      0.00000
    383       4.8802      0.00000
    384       5.0609      0.00000
    385       5.3084      0.00000
    386       5.3895      0.00000
    387       5.5109      0.00000
```

The mean potential at the atoms differs from the perfect cell's so that +0.019 eV is added to each, and the perfect cell's highest filled level, −0.106 eV, is taken away. The shares are from VASP's projections on the atoms.

| Spin | Band | Level (eV) | Filling | Atoms spanned | Largest shares |
|---|---|---|---|---|---|
| up | 380 | 0.12 | 1.00 | 12.2 | Tl118 20%, Tl116 13%, O44 8% |
| up | 381 | 0.13 | 1.00 | 18 | Tl116 12%, Tl114 12%, O17 6% |
| up | 382 | 0.46 | 1.00 | 4.6 | Tl120 43%, O45 9%, O67 9% |
| up | 383 | 5.00 | 0.00 | 5 | P81 41%, O41 10%, O32 9% |
| up | 384 | 5.18 | 0.00 | 8.7 | P81 30%, O71 10%, Tl117 5% |
| down | 380 | 0.12 | 1.00 | 12 | Tl118 21%, Tl116 13%, O44 8% |
| down | 381 | 0.14 | 1.00 | 18.3 | Tl114 12%, Tl116 12%, Tl113 7% |
| down | 382 | 1.12 | 0.00 | 3.6 | Tl120 49%, O67 9%, O45 9% |
| down | 383 | 5.00 | 0.00 | 5 | P81 41%, O41 10%, O32 9% |
| down | 384 | 5.19 | 0.00 | 8.7 | P81 30%, O71 10%, Tl117 5% |

VASP's potentials at the atoms were these, in eV.

```
       1 -79.6534       2 -78.9393       3 -78.8522       4 -79.0990       5 -76.6822
       6 -76.8062       7 -76.9213       8 -77.1312       9 -76.7505      10 -76.8110
      11 -76.6783      12 -77.1445      13 -79.7238      14 -78.8689      15 -79.0851
      16 -78.9036      17 -76.9320      18 -76.7711      19 -76.7365      20 -77.0942
      21 -76.6395      22 -76.8382      23 -76.7337      24 -76.8950      25 -78.9954
      26 -79.1067      27 -79.0749      28 -79.5464      29 -77.0652      30 -77.0107
      31 -76.6214      32 -80.1238      33 -76.7414      34 -76.7828      35 -77.2509
      36 -77.4202      37 -79.0435      38 -78.9956      39 -78.9627      40 -79.2586
      41 -80.0230      42 -76.9149      43 -77.4406      44 -76.9356      45 -77.3304
      46 -76.8701      47 -76.8393      48 -76.7683      49 -79.0237      50 -78.9856
      51 -79.0435      52 -79.7090      53 -77.1858      54 -76.6616      55 -76.8900
      56 -76.8630      57 -77.4876      58 -76.8656      59 -76.6842      60 -77.0522
      61 -79.1895      62 -79.5495      63 -79.4899      64 -79.0822      65 -76.8441
      66 -77.4632      67 -77.4338      68 -76.9276      69 -77.0872      70 -76.9134
      71 -79.9106      72 -76.9378      73 -92.0700      74 -91.8836      75 -91.7841
      76 -92.2638      77 -91.7765      78 -91.8122      79 -91.7861      80 -91.9201
      81 -92.8081      82 -91.9862      83 -92.0484      84 -92.0820      85 -93.2381
      86 -92.1111      87 -92.0562      88 -91.9439      89 -91.9431      90 -93.3050
      91 -91.9053      92 -92.0565      93 -92.2160      94 -92.1602      95 -92.1370
      96 -93.2190      97 -91.9795      98 -14.4516      99 -14.1604     100 -13.7850
     101 -13.9911     102 -13.5343     103 -13.4566     104 -13.7187     105 -14.2747
     106 -14.3527     107 -14.0513     108 -14.4771     109 -14.3779     110 -14.2072
     111 -14.2367     112 -14.6767     113 -92.4800     114 -92.4145     115 -92.6145
     116 -92.3368     117 -92.6811     118 -92.3481     119 -92.6336     120 -93.2375
```

The point-charge model gives +1.959 eV for the images. Beyond 6.27 Å the 51 far atoms' potentials differ from the model's by +0.054 V, with a scatter of 0.158 V. So E_corr = 1.959 − (+3)(0.054) = +1.797 eV.

E_defect − E_perfect = −1486.6137 − (−1484.4159) = −2.198 eV.

With the second sampling of k the same atoms gave this.

```
   1 F= -.14865936E+04 E0= -.14865936E+04  d E =-.136152E-11  mag=     1.0000
```

There the difference is −1486.5936 − (−1484.3995) = −2.194 eV. The error bar is √(0.004² + 0.475² + 0.006²), which is rounded to 0.48 eV.

Against the pure elements, with E_F = 0, E_f = −2.198 + (1.797) + (−5.710) − (−8.894) + (+3)(−0.576) = 1.06 ± 0.48 eV. It becomes 1.06 + (−3.78) − (−5.33) = 2.60 eV when O-rich and 1.06 + (−2.40) − (−0.04) = −1.30 eV when O-poor.

##### Charge +2

VASP printed this energy after each step of the relaxation, in eV, and then these last iterations.

```
   1 F= -.14795344E+04 E0= -.14795262E+04  d E =-.165574E-01
   1 F= -.14802338E+04 E0= -.14802338E+04  d E =-.148023E+04
   2 F= -.14813977E+04 E0= -.14813977E+04  d E =-.148140E+04
   3 F= -.14826976E+04 E0= -.14826976E+04  d E =-.148270E+04
   4 F= -.14828102E+04 E0= -.14828102E+04  d E =-.148281E+04
   5 F= -.14838030E+04 E0= -.14838030E+04  d E =-.148380E+04
   6 F= -.14840708E+04 E0= -.14840708E+04  d E =-.148407E+04
   7 F= -.14841636E+04 E0= -.14841636E+04  d E =-.148416E+04
   8 F= -.14847861E+04 E0= -.14847861E+04  d E =-.148479E+04
   9 F= -.14852121E+04 E0= -.14852121E+04  d E =-.148521E+04
  10 F= -.14841947E+04 E0= -.14841947E+04  d E =-.148419E+04
  11 F= -.14855566E+04 E0= -.14855566E+04  d E =-.148556E+04
  12 F= -.14856304E+04 E0= -.14856304E+04  d E =-.148563E+04
  13 F= -.14857324E+04 E0= -.14857324E+04  d E =-.148573E+04
  14 F= -.14849586E+04 E0= -.14849586E+04  d E =-.148496E+04
  15 F= -.14862627E+04 E0= -.14862627E+04  d E =-.148626E+04
  16 F= -.14860590E+04 E0= -.14860590E+04  d E =-.148606E+04
  17 F= -.14864612E+04 E0= -.14864612E+04  d E =-.148646E+04
  18 F= -.14865090E+04 E0= -.14865090E+04  d E =-.148651E+04
  19 F= -.14861196E+04 E0= -.14861196E+04  d E =-.148612E+04
  20 F= -.14866352E+04 E0= -.14866352E+04  d E =-.148664E+04
  21 F= -.14865275E+04 E0= -.14865275E+04  d E =-.148653E+04
  22 F= -.14867282E+04 E0= -.14867282E+04  d E =-.148673E+04
  23 F= -.14867164E+04 E0= -.14867164E+04  d E =-.148672E+04
  24 F= -.14866912E+04 E0= -.14866912E+04  d E =-.148669E+04
  25 F= -.14867835E+04 E0= -.14867835E+04  d E =-.148678E+04
  26 F= -.14867808E+04 E0= -.14867808E+04  d E =-.148678E+04
  27 F= -.14867719E+04 E0= -.14867719E+04  d E =-.148677E+04
  28 F= -.14867378E+04 E0= -.14867378E+04  d E =-.148674E+04
  29 F= -.14868132E+04 E0= -.14868132E+04  d E =-.148681E+04
  30 F= -.14867585E+04 E0= -.14867585E+04  d E =-.148676E+04
  31 F= -.14868299E+04 E0= -.14868299E+04  d E =-.148683E+04
  32 F= -.14867991E+04 E0= -.14867991E+04  d E =-.148680E+04
  33 F= -.14868397E+04 E0= -.14868397E+04  d E =-.148684E+04
  34 F= -.14868226E+04 E0= -.14868226E+04  d E =-.148682E+04
  35 F= -.14868378E+04 E0= -.14868378E+04  d E =-.148684E+04
  36 F= -.14868010E+04 E0= -.14868010E+04  d E =-.148680E+04
  37 F= -.14868355E+04 E0= -.14868355E+04  d E =-.148684E+04
  38 F= -.14868304E+04 E0= -.14868304E+04  d E =-.148683E+04
  39 F= -.14868240E+04 E0= -.14868240E+04  d E =-.148682E+04
  40 F= -.14868248E+04 E0= -.14868248E+04  d E =-.148682E+04
   1 F= -.14868246E+04 E0= -.14868246E+04  d E =-.926173E-18
   1 F= -.14868396E+04 E0= -.14868396E+04  d E =-.231203E-17

       N       E                     dE             d eps       ncg     rms          rms(c)
...
DAV:   5    -0.148686386226E+04    0.92605E-02   -0.22540E-01   840   0.964E-01    0.148E+00
DAV:   6    -0.148685046724E+04    0.13395E-01   -0.11193E-01   824   0.674E-01    0.767E-01
DAV:   7    -0.148684248577E+04    0.79815E-02   -0.44208E-02   832   0.516E-01    0.371E-01
DAV:   8    -0.148683953446E+04    0.29513E-02   -0.22319E-02  1056   0.586E-01    0.205E-01
DAV:   9    -0.148683970381E+04   -0.16935E-03   -0.92787E-03   824   0.196E-01    0.142E-01
DAV:  10    -0.148683964600E+04    0.57806E-04   -0.22344E-03   760   0.969E-02
   1 F= -.14868396E+04 E0= -.14868396E+04  d E =-.231203E-17

  free  energy   TOTEN  =     -1486.83964600 eV
  energy  without entropy=    -1486.83964600  energy(sigma->0) =    -1486.83964600
```

It has 2 electrons more than the nominal charges would give. It started from the perfect crystal's positions, slightly shaken. In 43 steps F fell by 7.31 eV, E0 ended at −1486.8396 eV, and the largest force ended at 0.199 eV/Å. Its electrons are even in number, and this run had no unpaired spins. The relaxation and the second sampling of k took 64 min of wall time on 16 CPU cores.

Its atoms are O 1 to 72, P 73 to 97, K 98 to 104, Rb 105 to 112 and Tl 113 to 120. These are the relaxed atoms nearest to the defect, and any others that moved far.

| Atom | From the defect (Å) | Offset x, y, z (Å) | Moved (Å) |
|---|---|---|---|
| P81 (the defect's) | 0.00 | 0.00 0.00 0.00 | 0.37 |
| O65 | 1.66 | 1.50 −0.44 0.56 | 1.05 |
| O33 | 1.67 | −0.71 −1.49 −0.28 | 1.38 |
| O32 | 1.70 | −0.62 0.15 1.58 | 0.91 |
| O41 | 2.78 | 0.29 2.69 0.64 | 0.12 |
| P86 | 2.88 | 2.74 0.57 0.70 | 0.51 |
| P85 | 2.91 | −2.06 −0.28 2.04 | 0.45 |
| P82 | 3.00 | −1.32 −2.63 0.62 | 0.75 |
| O1 | 3.11 | −2.95 0.33 0.92 | 0.24 |
| O71 | 3.17 | −1.64 1.47 −2.28 | 0.33 |
| O59 | 3.25 | 1.22 −1.97 −2.28 | 0.26 |
| O28 | 3.32 | −2.09 −1.85 1.79 | 0.57 |
| O45 | 3.34 | 3.00 1.38 −0.49 | 0.28 |
| O40 | 3.42 | 2.41 1.35 2.02 | 0.29 |
| O25 | 3.45 | −0.04 −3.20 1.28 | 0.44 |
| O37 | 4.06 | 3.91 −0.40 1.03 | 1.08 |
| O36 | 4.17 | −2.36 0.01 3.44 | 0.69 |
| O17 | 4.18 | −2.21 −3.55 −0.07 | 1.17 |
| Tl119 | 4.44 | 1.81 −1.51 3.76 | 0.41 |
| O9 | 4.93 | −4.73 1.26 −0.51 | 0.45 |
| O56 | 5.24 | 1.75 −4.21 2.59 | 0.40 |
| P97 | 5.48 | 4.94 −0.78 2.26 | 0.47 |
| O72 | 5.57 | 4.25 −0.54 3.55 | 0.42 |
| O68 | 6.57 | 6.26 −0.21 1.98 | 0.70 |

VASP's levels round the last filled one were these, in eV.

```
 k-point     1 :       0.2300    0.2700   -0.2500
  band No.  band energies     occupation
    377      -0.3637      2.00000
    378      -0.2681      2.00000
    379      -0.1689      2.00000
    380      -0.0288      2.00000
    381       0.0535      2.00000
    382       0.0804      2.00000
    383       4.8383      0.00000
    384       4.9324      0.00000
    385       5.0370      0.00000
    386       5.2510      0.00000
    387       5.5337      0.00000
    388       5.6139      0.00000
```

The mean potential at the atoms differs from the perfect cell's so that −0.003 eV is added to each, and the perfect cell's highest filled level, −0.106 eV, is taken away. The shares are from VASP's projections on the atoms.

| Band | Level (eV) | Filling | Atoms spanned | Largest shares |
|---|---|---|---|---|
| 381 | 0.16 | 1.00 | 6.9 | Tl120 33%, O67 11%, O35 10% |
| 382 | 0.18 | 1.00 | 9.2 | Tl116 24%, O71 17%, Tl117 8% |
| 383 | 4.94 | 0.00 | 4.8 | P81 43%, O32 10%, O65 6% |
| 384 | 5.04 | 0.00 | 10.6 | Tl114 25%, Tl113 10%, Tl115 10% |
| 385 | 5.14 | 0.00 | 7.6 | Tl115 29%, Tl114 19%, Tl113 5% |

VASP's potentials at the atoms were these, in eV.

```
       1 -79.9431       2 -78.8572       3 -78.9458       4 -79.2208       5 -76.8350
       6 -76.6743       7 -76.7011       8 -77.1130       9 -76.9840      10 -76.7786
      11 -76.6814      12 -77.0520      13 -79.0756      14 -78.9188      15 -78.8146
      16 -79.2565      17 -77.9085      18 -76.6785      19 -76.6791      20 -76.9130
      21 -76.8164      22 -77.0105      23 -76.6855      24 -77.2493      25 -79.9997
      26 -78.9398      27 -78.8555      28 -80.4360      29 -77.1713      30 -76.8468
      31 -76.7920      32 -80.0033      33 -80.0606      34 -76.7287      35 -76.8698
      36 -77.9890      37 -79.6944      38 -78.8619      39 -78.8576      40 -79.6430
      41 -76.8779      42 -76.6882      43 -76.6476      44 -77.0006      45 -77.5950
      46 -76.8687      47 -76.6807      48 -76.8725      49 -79.0375      50 -78.7871
      51 -78.8986      52 -79.0329      53 -76.8982      54 -76.7604      55 -76.6280
      56 -77.1518      57 -76.7579      58 -76.9417      59 -76.6360      60 -76.8367
      61 -79.0101      62 -78.8285      63 -78.8820      64 -79.1034      65 -80.0138
      66 -76.8101      67 -76.6377      68 -76.9381      69 -76.7311      70 -76.8567
      71 -76.6595      72 -77.2511      73 -92.2488      74 -91.7971      75 -91.7755
      76 -92.1960      77 -91.9586      78 -91.9383      79 -91.8331      80 -92.3444
      81 -92.6593      82 -93.6075      83 -91.8333      84 -91.8595      85 -93.6131
      86 -93.3280      87 -91.8391      88 -91.7521      89 -92.0340      90 -91.9080
      91 -91.8623      92 -91.7351      93 -91.9488      94 -91.9149      95 -91.8954
      96 -91.7402      97 -92.2421      98 -13.8605      99 -13.7411     100 -13.9196
     101 -14.0426     102 -13.8108     103 -14.3501     104 -13.7607     105 -14.3007
     106 -14.3031     107 -14.2796     108 -14.4129     109 -14.4993     110 -14.3193
     111 -14.0504     112 -14.4181     113 -92.6211     114 -92.9096     115 -92.7787
     116 -92.3312     117 -92.4186     118 -92.3708     119 -92.8974     120 -92.2471
```

The point-charge model gives +0.871 eV for the images. Beyond 6.27 Å the 57 far atoms' potentials differ from the model's by −0.070 V, with a scatter of 0.113 V. So E_corr = 0.871 − (+2)(−0.070) = +1.010 eV.

E_defect − E_perfect = −1486.8396 − (−1484.4159) = −2.424 eV.

With the second sampling of k the same atoms gave this.

```
   1 F= -.14868226E+04 E0= -.14868226E+04  d E =-.437144E-12
```

There the difference is −1486.8226 − (−1484.3995) = −2.423 eV. The error bar is √(0.001² + 0.226² + 0.006²), which is rounded to 0.23 eV.

Against the pure elements, with E_F = 0, E_f = −2.424 + (1.010) + (−5.710) − (−8.894) + (+2)(−0.576) = 0.62 ± 0.23 eV. It becomes 0.62 + (−3.78) − (−5.33) = 2.16 eV when O-rich and 0.62 + (−2.40) − (−0.04) = −1.74 eV when O-poor.

Another start, started with one P reduced by two, ended at nearly the same energy, in 79 min of wall time on 16 CPU cores.

```
1 F= -.14868354E+04 E0= -.14868354E+04  d E =-.832560E-17
```

##### Charge +2, another start, from the atoms of charge +1

VASP printed this energy after each step of the relaxation, in eV, and then these last iterations.

```
   1 F= -.14838976E+04 E0= -.14838968E+04  d E =-.166961E-02
   1 F= -.14834586E+04 E0= -.14834586E+04  d E =-.148346E+04
   2 F= -.14843803E+04 E0= -.14843803E+04  d E =-.148438E+04
   3 F= -.14841662E+04 E0= -.14841662E+04  d E =-.148417E+04
   4 F= -.14845896E+04 E0= -.14845896E+04  d E =-.148459E+04
   5 F= -.14845187E+04 E0= -.14845187E+04  d E =-.148452E+04
   6 F= -.14846586E+04 E0= -.14846586E+04  d E =-.148466E+04
   7 F= -.14846682E+04 E0= -.14846682E+04  d E =-.148467E+04
   8 F= -.14845986E+04 E0= -.14845986E+04  d E =-.148460E+04
   9 F= -.14847454E+04 E0= -.14847454E+04  d E =-.148475E+04
  10 F= -.14847224E+04 E0= -.14847224E+04  d E =-.148472E+04
  11 F= -.14847824E+04 E0= -.14847824E+04  d E =-.148478E+04
  12 F= -.14848203E+04 E0= -.14848203E+04  d E =-.148482E+04
  13 F= -.14848391E+04 E0= -.14848391E+04  d E =-.148484E+04
  14 F= -.14848528E+04 E0= -.14848528E+04  d E =-.148485E+04
  15 F= -.14848837E+04 E0= -.14848837E+04  d E =-.148488E+04
  16 F= -.14850514E+04 E0= -.14850514E+04  d E =-.148505E+04
  17 F= -.14851448E+04 E0= -.14851448E+04  d E =-.148514E+04
  18 F= -.14848977E+04 E0= -.14848977E+04  d E =-.148490E+04
  19 F= -.14853804E+04 E0= -.14853804E+04  d E =-.148538E+04
  20 F= -.14847273E+04 E0= -.14847273E+04  d E =-.148473E+04
  21 F= -.14856201E+04 E0= -.14856201E+04  d E =-.148562E+04
  22 F= -.14855668E+04 E0= -.14855668E+04  d E =-.148557E+04
  23 F= -.14858008E+04 E0= -.14858008E+04  d E =-.148580E+04
  24 F= -.14857512E+04 E0= -.14857512E+04  d E =-.148575E+04
  25 F= -.14859102E+04 E0= -.14859102E+04  d E =-.148591E+04
  26 F= -.14857881E+04 E0= -.14857881E+04  d E =-.148579E+04
  27 F= -.14859879E+04 E0= -.14859879E+04  d E =-.148599E+04
  28 F= -.14857836E+04 E0= -.14857836E+04  d E =-.148578E+04
  29 F= -.14859803E+04 E0= -.14859803E+04  d E =-.148598E+04
  30 F= -.14858780E+04 E0= -.14858780E+04  d E =-.148588E+04
  31 F= -.14860501E+04 E0= -.14860501E+04  d E =-.148605E+04
  32 F= -.14860765E+04 E0= -.14860765E+04  d E =-.148608E+04
  33 F= -.14860148E+04 E0= -.14860148E+04  d E =-.148601E+04
  34 F= -.14861021E+04 E0= -.14861021E+04  d E =-.148610E+04
  35 F= -.14860454E+04 E0= -.14860454E+04  d E =-.148605E+04
  36 F= -.14861123E+04 E0= -.14861123E+04  d E =-.148611E+04
  37 F= -.14861017E+04 E0= -.14861017E+04  d E =-.148610E+04
  38 F= -.14861126E+04 E0= -.14861126E+04  d E =-.148611E+04
  39 F= -.14860876E+04 E0= -.14860876E+04  d E =-.148609E+04
  40 F= -.14861104E+04 E0= -.14861104E+04  d E =-.148611E+04
  41 F= -.14861069E+04 E0= -.14861069E+04  d E =-.148611E+04
  42 F= -.14861052E+04 E0= -.14861052E+04  d E =-.148611E+04
  43 F= -.14860991E+04 E0= -.14860991E+04  d E =-.148610E+04
   1 F= -.14860991E+04 E0= -.14860991E+04  d E =-.792523E-34

       N       E                     dE             d eps       ncg     rms          rms(c)
DAV:   1    -0.148609909898E+04   -0.14861E+04   -0.13662E-04   448   0.561E-02    0.134E-02
DAV:   2    -0.148609910268E+04   -0.37058E-05   -0.98911E-05   432   0.199E-02    0.153E-02
DAV:   3    -0.148609910220E+04    0.47802E-06   -0.10690E-05   408   0.716E-03    0.134E-02
DAV:   4    -0.148609909807E+04    0.41355E-05   -0.86630E-06   408   0.126E-02
   1 F= -.14860991E+04 E0= -.14860991E+04  d E =-.792523E-34

  free  energy   TOTEN  =     -1486.09909807 eV
  energy  without entropy=    -1486.09909807  energy(sigma->0) =    -1486.09909807
```

It has 2 electrons more than the nominal charges would give. It started from an earlier relaxed structure of charge +1, whose atoms had ended in other places. In 45 steps F fell by 2.20 eV, E0 ended at −1486.0991 eV, and the largest force ended at 0.435 eV/Å. Its electrons are even in number, and this run had no unpaired spins. The relaxation and the second sampling of k took 98 min of wall time on 16 CPU cores.

Its atoms are O 1 to 72, P 73 to 97, K 98 to 104, Rb 105 to 112 and Tl 113 to 120. These are the relaxed atoms nearest to the defect, and any others that moved far.

| Atom | From the defect (Å) | Offset x, y, z (Å) | Moved (Å) |
|---|---|---|---|
| P81 (the defect's) | 0.00 | 0.00 0.00 0.00 | 1.14 |
| O32 | 1.61 | −0.73 −0.95 1.07 | 1.82 |
| O41 | 1.69 | 0.02 1.40 0.95 | 0.28 |
| O71 | 1.69 | −1.29 0.36 −1.04 | 0.72 |
| P96 | 2.97 | −1.21 1.14 −2.46 | 0.53 |
| P90 | 3.05 | 0.91 2.72 1.05 | 0.12 |
| P85 | 3.10 | −1.98 −1.26 2.03 | 0.98 |
| O45 | 3.34 | 3.33 0.14 0.03 | 0.16 |
| O43 | 3.36 | −0.36 2.33 −2.40 | 0.63 |
| O1 | 3.37 | −3.11 −0.63 1.15 | 0.57 |
| K99 | 3.43 | 2.30 1.51 −2.05 | 0.37 |
| O65 | 3.48 | 2.55 −2.05 1.20 | 0.18 |
| P86 | 3.56 | 3.26 −0.75 1.21 | 0.14 |
| O62 | 3.59 | −0.68 0.15 −3.52 | 0.74 |
| Tl117 | 3.93 | −2.83 2.71 0.26 | 0.61 |
| O36 | 3.96 | −1.88 −0.77 3.40 | 1.49 |
| O59 | 4.04 | 1.29 −3.33 −1.89 | 0.48 |
| O33 | 4.10 | −1.92 −3.61 −0.28 | 0.43 |
| O28 | 4.11 | −2.19 −2.79 2.08 | 0.74 |
| O63 | 4.15 | −2.72 1.41 −2.80 | 0.60 |
| Rb109 | 4.42 | −0.50 1.36 4.18 | 0.35 |
| P83 | 4.64 | −1.08 −1.21 −4.35 | 0.31 |
| P73 | 4.93 | −4.74 −0.63 1.23 | 0.34 |
| O9 | 5.16 | −5.16 0.14 0.04 | 0.80 |

VASP's levels round the last filled one were these, in eV.

```
 k-point     1 :       0.2300    0.2700   -0.2500
  band No.  band energies     occupation
    377      -0.2780      2.00000
    378      -0.1386      2.00000
    379      -0.0675      2.00000
    380      -0.0224      2.00000
    381       0.0368      2.00000
    382       0.1640      2.00000
    383       4.8289      0.00000
    384       4.9874      0.00000
    385       5.2344      0.00000
    386       5.3088      0.00000
    387       5.4817      0.00000
    388       5.5074      0.00000
```

The mean potential at the atoms differs from the perfect cell's so that −0.002 eV is added to each, and the perfect cell's highest filled level, −0.106 eV, is taken away. The shares are from VASP's projections on the atoms.

| Band | Level (eV) | Filling | Atoms spanned | Largest shares |
|---|---|---|---|---|
| 381 | 0.14 | 1.00 | 14.7 | Tl116 19%, Tl113 8%, O31 7% |
| 382 | 0.27 | 1.00 | 6.4 | Tl120 35%, O67 9%, O35 8% |
| 383 | 4.93 | 0.00 | 4.9 | P81 41%, O41 10%, O32 9% |
| 384 | 5.09 | 0.00 | 8.1 | P81 32%, O71 10%, Tl117 5% |

VASP's potentials at the atoms were these, in eV.

```
       1 -79.7156       2 -78.9604       3 -78.9252       4 -79.1736       5 -76.7227
       6 -76.7763       7 -76.6757       8 -77.1376       9 -76.7967      10 -76.7779
      11 -76.7044      12 -77.1515      13 -79.7597      14 -78.9127      15 -78.9763
      16 -78.9699      17 -76.9878      18 -76.8099      19 -76.8162      20 -77.1771
      21 -76.7520      22 -76.8647      23 -76.7277      24 -76.9628      25 -79.1015
      26 -78.9307      27 -78.9810      28 -79.6577      29 -77.1374      30 -77.0057
      31 -76.5832      32 -80.2033      33 -76.8287      34 -76.8272      35 -76.7640
      36 -77.4763      37 -79.0307      38 -78.9708      39 -78.8764      40 -79.1988
      41 -80.1008      42 -76.9221      43 -77.5046      44 -77.0008      45 -76.9419
      46 -76.9499      47 -76.8705      48 -76.9059      49 -79.0438      50 -78.8879
      51 -78.9118      52 -79.7845      53 -77.2180      54 -76.7219      55 -76.6300
      56 -76.8905      57 -77.5856      58 -76.8532      59 -76.5545      60 -77.1412
      61 -79.2212      62 -79.4882      63 -79.4933      64 -79.1380      65 -76.7791
      66 -76.7167      67 -76.6935      68 -77.0020      69 -76.8729      70 -76.6962
      71 -79.9332      72 -77.0085      73 -92.1398      74 -91.8607      75 -91.8355
      76 -92.2819      77 -91.8494      78 -91.8679      79 -91.7774      80 -91.9844
      81 -92.8727      82 -92.0771      83 -92.0549      84 -91.8291      85 -93.3312
      86 -91.9536      87 -92.0811      88 -91.8466      89 -92.0390      90 -93.3778
      91 -91.8965      92 -91.7530      93 -92.2848      94 -92.1108      95 -91.8058
      96 -93.2495      97 -92.0503      98 -14.1988      99 -14.0275     100 -14.0033
     101 -14.2195     102 -13.5774     103 -13.6322     104 -13.7362     105 -14.3574
     106 -14.4515     107 -14.0789     108 -14.3800     109 -14.4208     110 -14.2366
     111 -14.2732     112 -14.5541     113 -92.4106     114 -92.4622     115 -92.7265
     116 -92.3621     117 -92.7945     118 -92.4152     119 -92.6992     120 -92.1416
```

The point-charge model gives +0.871 eV for the images. Beyond 6.27 Å the 53 far atoms' potentials differ from the model's by −0.047 V, with a scatter of 0.117 V. So E_corr = 0.871 − (+2)(−0.047) = +0.965 eV.

E_defect − E_perfect = −1486.0991 − (−1484.4159) = −1.683 eV.

With the second sampling of k the same atoms gave this.

```
   1 F= -.14860793E+04 E0= -.14860793E+04  d E =-.604614E-26
```

There the difference is −1486.0793 − (−1484.3995) = −1.680 eV. The error bar is √(0.003² + 0.233² + 0.019²), which is rounded to 0.24 eV.

Against the pure elements, with E_F = 0, E_f = −1.683 + (0.965) + (−5.710) − (−8.894) + (+2)(−0.576) = 1.31 ± 0.24 eV. It becomes 1.31 + (−3.78) − (−5.33) = 2.86 eV when O-rich and 1.31 + (−2.40) − (−0.04) = −1.04 eV when O-poor. The first start shown for this charge has a formation energy lower by 0.695 eV, and that one counts.

##### Charge +1, from the atoms of charge +2

VASP printed this energy after each step of the relaxation, in eV, and then these last iterations.

```
   1 F= -.14819061E+04 E0= -.14819052E+04  d E =-.173764E-02  mag=     1.0001
   1 F= -.14819594E+04 E0= -.14819594E+04  d E =-.148196E+04  mag=     1.0000
   2 F= -.14819178E+04 E0= -.14819178E+04  d E =-.148192E+04  mag=     1.0000
   3 F= -.14826181E+04 E0= -.14826181E+04  d E =-.148262E+04  mag=     1.0000
   4 F= -.14831613E+04 E0= -.14831613E+04  d E =-.148316E+04  mag=     1.0000
   5 F= -.14833302E+04 E0= -.14833302E+04  d E =-.148333E+04  mag=     1.0000
   6 F= -.14833434E+04 E0= -.14833434E+04  d E =-.148334E+04  mag=     1.0000
   7 F= -.14833205E+04 E0= -.14833205E+04  d E =-.148332E+04  mag=     1.0000
   8 F= -.14836496E+04 E0= -.14836496E+04  d E =-.148365E+04  mag=     1.0000
   9 F= -.14835792E+04 E0= -.14835792E+04  d E =-.148358E+04  mag=     1.0000
  10 F= -.14838076E+04 E0= -.14838076E+04  d E =-.148381E+04  mag=     1.0000
  11 F= -.14838412E+04 E0= -.14838412E+04  d E =-.148384E+04  mag=     1.0000
  12 F= -.14837313E+04 E0= -.14837313E+04  d E =-.148373E+04  mag=     1.0000
  13 F= -.14839002E+04 E0= -.14839002E+04  d E =-.148390E+04  mag=     1.0000
  14 F= -.14838936E+04 E0= -.14838936E+04  d E =-.148389E+04  mag=     1.0000
  15 F= -.14838808E+04 E0= -.14838808E+04  d E =-.148388E+04  mag=     1.0000
  16 F= -.14838406E+04 E0= -.14838406E+04  d E =-.148384E+04  mag=     1.0000
  17 F= -.14839508E+04 E0= -.14839508E+04  d E =-.148395E+04  mag=     1.0000
  18 F= -.14838222E+04 E0= -.14838222E+04  d E =-.148382E+04  mag=     1.0000
  19 F= -.14839867E+04 E0= -.14839867E+04  d E =-.148399E+04  mag=     1.0000
  20 F= -.14840040E+04 E0= -.14840040E+04  d E =-.148400E+04  mag=     1.0000
  21 F= -.14839664E+04 E0= -.14839664E+04  d E =-.148397E+04  mag=     1.0000
  22 F= -.14840175E+04 E0= -.14840175E+04  d E =-.148402E+04  mag=     1.0000
  23 F= -.14839958E+04 E0= -.14839958E+04  d E =-.148400E+04  mag=     1.0000
  24 F= -.14840239E+04 E0= -.14840239E+04  d E =-.148402E+04  mag=     1.0000
  25 F= -.14840283E+04 E0= -.14840283E+04  d E =-.148403E+04  mag=     1.0000
  26 F= -.14840237E+04 E0= -.14840237E+04  d E =-.148402E+04  mag=     1.0000
  27 F= -.14840295E+04 E0= -.14840295E+04  d E =-.148403E+04  mag=     1.0000
  28 F= -.14840144E+04 E0= -.14840144E+04  d E =-.148401E+04  mag=     1.0000
  29 F= -.14840289E+04 E0= -.14840289E+04  d E =-.148403E+04  mag=     1.0000
  30 F= -.14839762E+04 E0= -.14839762E+04  d E =-.148398E+04  mag=     1.0000
  31 F= -.14840347E+04 E0= -.14840347E+04  d E =-.148403E+04  mag=     1.0000
  32 F= -.14840213E+04 E0= -.14840213E+04  d E =-.148402E+04  mag=     1.0000
  33 F= -.14840330E+04 E0= -.14840330E+04  d E =-.148403E+04  mag=     1.0000
  34 F= -.14839943E+04 E0= -.14839943E+04  d E =-.148399E+04  mag=     1.0000
   1 F= -.14840331E+04 E0= -.14840331E+04  d E =-.904507E-29  mag=     1.0000

       N       E                     dE             d eps       ncg     rms          rms(c)
...
DAV:   4    -0.148404594855E+04    0.16409E-01   -0.70418E-01  1760   0.164E+00    0.115E+00
DAV:   5    -0.148403580332E+04    0.10145E-01   -0.96827E-02  1664   0.697E-01    0.583E-01
DAV:   6    -0.148403498552E+04    0.81780E-03   -0.18076E-02  1680   0.298E-01    0.321E-01
DAV:   7    -0.148403338789E+04    0.15976E-02   -0.46165E-03  1664   0.186E-01    0.114E-01
DAV:   8    -0.148403317205E+04    0.21584E-03   -0.36386E-03  1704   0.173E-01    0.109E-01
DAV:   9    -0.148403308722E+04    0.84826E-04   -0.20722E-03  1536   0.105E-01
   1 F= -.14840331E+04 E0= -.14840331E+04  d E =-.904507E-29  mag=     1.0000

  free  energy   TOTEN  =     -1484.03308722 eV
  energy  without entropy=    -1484.03308722  energy(sigma->0) =    -1484.03308722
```

It has 3 electrons more than the nominal charges would give. It started from an earlier relaxed structure of charge +2, whose atoms had ended in other places. In 36 steps F fell by 2.13 eV, E0 ended at −1484.0331 eV, and the largest force ended at 0.231 eV/Å. The cell's moment is 1.00 μB. The relaxation and the second sampling of k took 90 min of wall time on 16 CPU cores.

Its atoms are O 1 to 72, P 73 to 97, K 98 to 104, Rb 105 to 112 and Tl 113 to 120. These are the relaxed atoms nearest to the defect, and any others that moved far or hold much spin, with the moments that VASP found in their spheres.

| Atom | From the defect (Å) | Offset x, y, z (Å) | Moved (Å) | Moment (μB) |
|---|---|---|---|---|
| P81 (the defect's) | 0.00 | 0.00 0.00 0.00 | 0.19 | 0.40 |
| O33 | 1.68 | −0.77 −1.49 0.01 | 1.26 | 0.04 |
| O65 | 1.70 | 1.40 −0.41 0.87 | 1.33 | 0.04 |
| O41 | 2.77 | 0.54 2.61 0.74 | 0.20 | 0.00 |
| O71 | 2.88 | −1.56 1.37 −1.99 | 0.40 | 0.00 |
| P86 | 2.94 | 2.73 0.41 1.01 | 0.66 | 0.00 |
| P82 | 3.11 | −1.31 −2.69 0.86 | 0.67 | 0.01 |
| O32 | 3.13 | −0.79 −0.38 3.01 | 0.53 | 0.01 |
| O1 | 3.15 | −2.74 0.23 1.54 | 0.22 | 0.01 |
| O59 | 3.23 | 1.36 −2.14 −2.01 | 0.26 | 0.01 |
| O45 | 3.40 | 3.20 1.15 −0.16 | 0.25 | 0.00 |
| O25 | 3.55 | 0.01 −3.20 1.53 | 0.37 | 0.00 |
| P85 | 3.58 | −2.21 −0.69 2.73 | 0.21 | 0.00 |
| O40 | 3.67 | 2.54 1.28 2.32 | 0.32 | 0.00 |
| O37 | 4.04 | 3.68 −0.75 1.48 | 1.53 | 0.00 |
| O17 | 4.22 | −2.05 −3.68 0.08 | 1.24 | 0.00 |
| Tl119 | 4.66 | 1.86 −1.50 4.01 | 0.37 | 0.00 |
| O36 | 5.05 | −3.19 −0.76 3.84 | 0.52 | 0.00 |
| P97 | 5.63 | 5.00 −0.77 2.48 | 0.54 | 0.00 |
| O68 | 6.38 | 6.09 0.02 1.89 | 1.26 | 0.00 |

VASP's levels round the last filled one were these, in eV.

```
 spin component 1
 k-point     1 :       0.2300    0.2700   -0.2500
  band No.  band energies     occupation
    378      -0.3047      1.00000
    379      -0.1700      1.00000
    380      -0.0899      1.00000
    381      -0.0461      1.00000
    382       0.0021      1.00000
    383       1.4959      1.00000
    384       5.0170      0.00000
    385       5.2347      0.00000
    386       5.4104      0.00000
    387       5.5658      0.00000
    388       5.6599      0.00000
    389       5.7205      0.00000
 spin component 2
 k-point     1 :       0.2300    0.2700   -0.2500
  band No.  band energies     occupation
    377      -0.3502      1.00000
    378      -0.3014      1.00000
    379      -0.1663      1.00000
    380      -0.0890      1.00000
    381      -0.0449      1.00000
    382       0.0030      1.00000
    383       3.6966      0.00000
    384       5.0344      0.00000
    385       5.2701      0.00000
    386       5.4602      0.00000
    387       5.5775      0.00000
    388       5.6820      0.00000
```

The mean potential at the atoms differs from the perfect cell's so that −0.035 eV is added to each, and the perfect cell's highest filled level, −0.106 eV, is taken away. The shares are from VASP's projections on the atoms.

| Spin | Band | Level (eV) | Filling | Atoms spanned | Largest shares |
|---|---|---|---|---|---|
| up | 383 | 1.57 | 1.00 | 2.2 | P81 65%, O65 11%, O33 10% |
| up | 384 | 5.09 | 0.00 | 7.1 | Tl114 32%, Tl113 17%, P81 4% |
| down | 382 | 0.07 | 1.00 | 15.9 | Tl116 12%, Tl117 11%, Tl118 10% |
| down | 383 | 3.77 | 0.00 | 2 | P81 71%, O65 7%, O33 7% |
| down | 384 | 5.11 | 0.00 | 6.3 | Tl114 35%, Tl113 18%, O17 3% |

VASP's potentials at the atoms were these, in eV.

```
       1 -79.1780       2 -78.8847       3 -78.9315       4 -79.0825       5 -76.9253
       6 -76.7596       7 -76.8107       8 -77.1002       9 -76.9723      10 -76.8037
      11 -76.6690      12 -77.0571      13 -79.1626      14 -78.9835      15 -78.9351
      16 -79.1637      17 -77.4391      18 -76.7066      19 -76.6837      20 -77.0033
      21 -76.8463      22 -76.9211      23 -76.7934      24 -77.1407      25 -79.6754
      26 -79.0312      27 -78.9348      28 -79.6459      29 -77.0192      30 -76.9482
      31 -76.9580      32 -77.0238      33 -79.6480      34 -76.7816      35 -76.9974
      36 -77.2305      37 -79.5733      38 -78.9925      39 -78.9299      40 -79.6042
      41 -76.9662      42 -76.8008      43 -76.8084      44 -77.0257      45 -77.5616
      46 -76.9644      47 -76.7665      48 -76.8907      49 -79.0534      50 -78.8403
      51 -79.0127      52 -79.0776      53 -76.9166      54 -76.8165      55 -76.7632
      56 -77.1039      57 -76.8121      58 -76.9593      59 -76.6862      60 -76.8837
      61 -79.0361      62 -78.9727      63 -79.0118      64 -79.1300      65 -79.6129
      66 -76.8969      67 -76.7593      68 -76.8406      69 -76.8241      70 -76.9646
      71 -76.8933      72 -77.0491      73 -92.0850      74 -91.8656      75 -91.7849
      76 -92.2192      77 -91.9953      78 -91.9473      79 -91.9675      80 -92.2599
      81 -91.1765      82 -93.1725      83 -91.9387      84 -91.9730      85 -92.2427
      86 -93.1868      87 -91.9584      88 -91.8767      89 -92.0341      90 -91.9759
      91 -91.9097      92 -91.8445      93 -92.0193      94 -91.9740      95 -91.9961
      96 -91.9282      97 -92.1356      98 -13.9227      99 -13.9809     100 -14.0197
     101 -14.1091     102 -14.0775     103 -14.3210     104 -13.8346     105 -14.4057
     106 -14.3670     107 -14.1253     108 -14.5140     109 -14.4229     110 -14.3972
     111 -14.2144     112 -14.4637     113 -92.6735     114 -92.9036     115 -92.6149
     116 -92.4819     117 -92.4972     118 -92.4414     119 -92.8089     120 -92.3741
```

The point-charge model gives +0.218 eV for the images. Beyond 6.27 Å the 57 far atoms' potentials differ from the model's by −0.076 V, with a scatter of 0.089 V. So E_corr = 0.218 − (+1)(−0.076) = +0.294 eV.

E_defect − E_perfect = −1484.0331 − (−1484.4159) = 0.383 eV.

With the second sampling of k the same atoms gave this.

```
   1 F= -.14840175E+04 E0= -.14840175E+04  d E =-.920064E-14  mag=     1.0000
```

There the difference is −1484.0176 − (−1484.3995) = 0.382 eV. The error bar is √(0.001² + 0.089² + 0.008²), which is rounded to 0.09 eV.

Against the pure elements, with E_F = 0, E_f = 0.383 + (0.294) + (−5.710) − (−8.894) + (+1)(−0.576) = 3.29 ± 0.09 eV. It becomes 3.29 + (−3.78) − (−5.33) = 4.83 eV when O-rich and 3.29 + (−2.40) − (−0.04) = 0.93 eV when O-poor.

##### Charge +1, another start

VASP printed this energy after each step of the relaxation, in eV, and then these last iterations.

```
   1 F= -.14783107E+04 E0= -.14783090E+04  d E =-.335177E-02  mag=     1.0000
   1 F= -.14798273E+04 E0= -.14798273E+04  d E =-.147983E+04  mag=     1.0000
   2 F= -.14801101E+04 E0= -.14801101E+04  d E =-.148011E+04  mag=     1.0000
   3 F= -.14812367E+04 E0= -.14812367E+04  d E =-.148124E+04  mag=     1.0000
   4 F= -.14820349E+04 E0= -.14820349E+04  d E =-.148203E+04  mag=     1.0000
   5 F= -.14827229E+04 E0= -.14827229E+04  d E =-.148272E+04  mag=     1.0000
   6 F= -.14811128E+04 E0= -.14811128E+04  d E =-.148111E+04  mag=     1.0000
   7 F= -.14830971E+04 E0= -.14830971E+04  d E =-.148310E+04  mag=     1.0000
   8 F= -.14825749E+04 E0= -.14825749E+04  d E =-.148257E+04  mag=     1.0000
   9 F= -.14833586E+04 E0= -.14833586E+04  d E =-.148336E+04  mag=     1.0000
  10 F= -.14830662E+04 E0= -.14830662E+04  d E =-.148307E+04  mag=     1.0000
  11 F= -.14834467E+04 E0= -.14834467E+04  d E =-.148345E+04  mag=     1.0000
  12 F= -.14830930E+04 E0= -.14830930E+04  d E =-.148309E+04  mag=     1.0000
  13 F= -.14835877E+04 E0= -.14835877E+04  d E =-.148359E+04  mag=     1.0000
  14 F= -.14831882E+04 E0= -.14831882E+04  d E =-.148319E+04  mag=     1.0000
  15 F= -.14836693E+04 E0= -.14836693E+04  d E =-.148367E+04  mag=     1.0000
  16 F= -.14835174E+04 E0= -.14835174E+04  d E =-.148352E+04  mag=     1.0000
  17 F= -.14837186E+04 E0= -.14837186E+04  d E =-.148372E+04  mag=     1.0000
  18 F= -.14837172E+04 E0= -.14837172E+04  d E =-.148372E+04  mag=     1.0000
  19 F= -.14837038E+04 E0= -.14837038E+04  d E =-.148370E+04  mag=     1.0000
  20 F= -.14836827E+04 E0= -.14836827E+04  d E =-.148368E+04  mag=     1.0000
  21 F= -.14837424E+04 E0= -.14837424E+04  d E =-.148374E+04  mag=     1.0000
  22 F= -.14836804E+04 E0= -.14836804E+04  d E =-.148368E+04  mag=     1.0000
  23 F= -.14837662E+04 E0= -.14837662E+04  d E =-.148377E+04  mag=     1.0000
  24 F= -.14837696E+04 E0= -.14837696E+04  d E =-.148377E+04  mag=     1.0000
  25 F= -.14837610E+04 E0= -.14837610E+04  d E =-.148376E+04  mag=     1.0000
  26 F= -.14837605E+04 E0= -.14837605E+04  d E =-.148376E+04  mag=     1.0000
  27 F= -.14837423E+04 E0= -.14837423E+04  d E =-.148374E+04  mag=     1.0000
  28 F= -.14837492E+04 E0= -.14837492E+04  d E =-.148375E+04  mag=     1.0000
  29 F= -.14837035E+04 E0= -.14837035E+04  d E =-.148370E+04  mag=     1.0000
  30 F= -.14837721E+04 E0= -.14837721E+04  d E =-.148377E+04  mag=     1.0000
   1 F= -.14837724E+04 E0= -.14837724E+04  d E =-.639065E-38  mag=     1.0000

       N       E                     dE             d eps       ncg     rms          rms(c)
DAV:   1    -0.148377238935E+04   -0.14838E+04   -0.69876E-06   864   0.368E-03    0.287E-03
DAV:   2    -0.148377238920E+04    0.15506E-06   -0.11260E-06   816   0.170E-03    0.305E-03
DAV:   3    -0.148377238919E+04    0.47003E-08   -0.28050E-07   816   0.717E-04
   1 F= -.14837724E+04 E0= -.14837724E+04  d E =-.639065E-38  mag=     1.0000

  free  energy   TOTEN  =     -1483.77238919 eV
  energy  without entropy=    -1483.77238919  energy(sigma->0) =    -1483.77238919
```

It has 3 electrons more than the nominal charges would give. It started from the perfect crystal's positions, with the bonds round one or two ions bent to hold the extra charge, slightly shaken. In 32 steps F fell by 5.46 eV, E0 ended at −1483.7724 eV, and the largest force ended at 0.299 eV/Å. The cell's moment is 1.00 μB. The relaxation and the second sampling of k took 85 min of wall time on 16 CPU cores.

Its atoms are O 1 to 72, P 73 to 97, K 98 to 104, Rb 105 to 112 and Tl 113 to 120. These are the relaxed atoms nearest to the defect, and any others that moved far or hold much spin, with the moments that VASP found in their spheres.

| Atom | From the defect (Å) | Offset x, y, z (Å) | Moved (Å) | Moment (μB) |
|---|---|---|---|---|
| P81 (the defect's) | 0.00 | 0.00 0.00 0.00 | 1.27 | 0.40 |
| O71 | 1.68 | −1.10 0.53 −1.16 | 0.50 | 0.05 |
| O41 | 1.69 | 0.06 1.30 1.09 | 0.35 | 0.05 |
| P90 | 3.05 | 0.90 2.64 1.24 | 0.19 | 0.01 |
| P96 | 3.07 | −1.10 1.25 −2.58 | 0.28 | 0.01 |
| O45 | 3.29 | 3.27 0.11 0.27 | 0.07 | 0.01 |
| O67 | 3.31 | 1.66 −1.07 −2.65 | 0.07 | 0.01 |
| K99 | 3.35 | 2.33 1.55 −1.84 | 0.38 | 0.02 |
| O32 | 3.38 | −0.72 −1.56 2.91 | 0.17 | 0.01 |
| O1 | 3.50 | −2.86 −0.92 1.80 | 0.07 | 0.00 |
| O57 | 3.56 | 1.03 3.41 0.00 | 0.25 | 0.00 |
| O43 | 3.60 | −0.24 2.43 −2.64 | 0.30 | 0.00 |
| O65 | 3.64 | 2.59 −2.11 1.45 | 0.20 | 0.00 |
| P86 | 3.66 | 3.26 −0.79 1.46 | 0.11 | 0.00 |
| O13 | 3.71 | 2.31 2.28 1.79 | 0.31 | 0.00 |
| O62 | 3.72 | −0.65 0.21 −3.66 | 0.33 | 0.00 |
| Tl117 | 3.79 | −2.74 2.55 0.54 | 0.50 | 0.00 |
| O63 | 4.12 | −2.64 1.49 −2.79 | 0.40 | 0.00 |
| O52 | 4.13 | 0.14 3.34 2.42 | 0.31 | 0.00 |
| O33 | 4.25 | −2.20 −3.63 0.23 | 0.38 | 0.00 |
| O46 | 6.11 | −2.37 1.91 −5.30 | 0.36 | 0.00 |
| O17 | 6.51 | −2.96 −5.51 1.78 | 0.35 | 0.00 |
| O42 | 6.58 | −4.70 1.93 −4.18 | 0.31 | 0.00 |

VASP's levels round the last filled one were these, in eV.

```
 spin component 1
 k-point     1 :       0.2300    0.2700   -0.2500
  band No.  band energies     occupation
    378      -0.1849      1.00000
    379      -0.1462      1.00000
    380      -0.0733      1.00000
    381       0.0201      1.00000
    382       0.1005      1.00000
    383       0.7800      1.00000
    384       4.9117      0.00000
    385       4.9479      0.00000
    386       5.3326      0.00000
    387       5.4354      0.00000
    388       5.5419      0.00000
    389       5.6641      0.00000
 spin component 2
 k-point     1 :       0.2300    0.2700   -0.2500
  band No.  band energies     occupation
    377      -0.2472      1.00000
    378      -0.1825      1.00000
    379      -0.1414      1.00000
    380      -0.0708      1.00000
    381       0.0225      1.00000
    382       0.1031      1.00000
    383       3.0638      0.00000
    384       5.0269      0.00000
    385       5.2812      0.00000
    386       5.4392      0.00000
    387       5.4759      0.00000
    388       5.5914      0.00000
```

The mean potential at the atoms differs from the perfect cell's so that −0.023 eV is added to each, and the perfect cell's highest filled level, −0.106 eV, is taken away. The shares are from VASP's projections on the atoms.

| Spin | Band | Level (eV) | Filling | Atoms spanned | Largest shares |
|---|---|---|---|---|---|
| up | 381 | 0.10 | 1.00 | 15.1 | Tl114 16%, O17 12%, Tl120 9% |
| up | 382 | 0.18 | 1.00 | 8.6 | Tl120 29%, O35 8%, O66 8% |
| up | 383 | 0.86 | 1.00 | 2.6 | P81 60%, O71 11%, O41 10% |
| up | 384 | 4.99 | 0.00 | 5.2 | P81 39%, O41 16%, P90 7% |
| up | 385 | 5.03 | 0.00 | 7.1 | P81 33%, O71 13%, Tl116 7% |
| down | 381 | 0.10 | 1.00 | 15.2 | Tl114 16%, O17 12%, Tl120 9% |
| down | 382 | 0.19 | 1.00 | 8.3 | Tl120 29%, O35 8%, O66 8% |
| down | 383 | 3.15 | 0.00 | 2 | P81 69%, O71 8%, O41 7% |
| down | 384 | 5.11 | 0.00 | 8.9 | P81 30%, O71 8%, O41 7% |

VASP's potentials at the atoms were these, in eV.

```
       1 -78.8910       2 -78.9509       3 -78.9092       4 -79.0602       5 -76.8647
       6 -76.8735       7 -76.6892       8 -77.2649       9 -76.9155      10 -76.7932
      11 -76.8166      12 -77.1369      13 -79.7738      14 -78.9539      15 -79.1246
      16 -79.0050      17 -76.8874      18 -76.7531      19 -76.7967      20 -77.1326
      21 -76.7918      22 -76.7916      23 -76.8539      24 -76.9742      25 -78.9207
      26 -78.9473      27 -78.9592      28 -78.8962      29 -76.9611      30 -77.0262
      31 -76.7736      32 -76.5779      33 -76.6390      34 -76.9649      35 -76.8574
      36 -76.6280      37 -79.0781      38 -79.1271      39 -79.0577      40 -79.2551
      41 -80.0242      42 -77.0202      43 -77.6686      44 -77.0741      45 -76.9956
      46 -77.0635      47 -76.9889      48 -76.9340      49 -79.1279      50 -78.9731
      51 -78.9615      52 -79.7881      53 -77.1724      54 -76.7708      55 -76.8570
      56 -76.9568      57 -77.7030      58 -76.8355      59 -76.6633      60 -77.1698
      61 -79.2874      62 -79.6153      63 -79.6336      64 -79.1537      65 -76.8266
      66 -76.8475      67 -76.8581      68 -76.8546      69 -76.9421      70 -76.7367
      71 -80.0201      72 -76.7990      73 -91.9982      74 -91.9183      75 -91.8920
      76 -92.3422      77 -91.9403      78 -91.8738      79 -91.9104      80 -91.9930
      81 -91.7434      82 -91.8501      83 -92.1593      84 -91.8737      85 -91.7425
      86 -92.0257      87 -92.1931      88 -92.0215      89 -92.0731      90 -93.3999
      91 -91.9159      92 -91.8856      93 -92.3132      94 -92.1445      95 -91.8847
      96 -93.3446      97 -91.9631      98 -14.1898      99 -14.1507     100 -14.1237
     101 -14.2096     102 -13.8622     103 -13.7481     104 -13.8752     105 -14.4668
     106 -14.3966     107 -14.1803     108 -14.4377     109 -14.5172     110 -14.2673
     111 -14.4557     112 -14.3737     113 -92.5394     114 -92.5035     115 -92.7396
     116 -92.4703     117 -92.8213     118 -92.5284     119 -92.4959     120 -92.2676
```

The point-charge model gives +0.218 eV for the images. Beyond 6.27 Å the 53 far atoms' potentials differ from the model's by −0.078 V, with a scatter of 0.071 V. So E_corr = 0.218 − (+1)(−0.078) = +0.296 eV.

E_defect − E_perfect = −1483.7724 − (−1484.4159) = 0.643 eV.

With the second sampling of k the same atoms gave this.

```
   1 F= -.14837550E+04 E0= -.14837550E+04  d E =-.544283E-32  mag=     1.0000
```

There the difference is −1483.7550 − (−1484.3995) = 0.645 eV. The error bar is √(0.001² + 0.071² + 0.006²), which is rounded to 0.07 eV.

Against the pure elements, with E_F = 0, E_f = 0.643 + (0.296) + (−5.710) − (−8.894) + (+1)(−0.576) = 3.55 ± 0.07 eV. It becomes 3.55 + (−3.78) − (−5.33) = 5.09 eV when O-rich and 3.55 + (−2.40) − (−0.04) = 1.19 eV when O-poor. The first start shown for this charge has a formation energy lower by 0.262 eV, and that one counts.

##### Charge 0

VASP printed this energy after each step of the relaxation, in eV, and then these last iterations.

```
   1 F= -.14799554E+04 E0= -.14799554E+04  d E =-.553351E-33
   1 F= -.14799463E+04 E0= -.14799463E+04  d E =-.147995E+04
   2 F= -.14797175E+04 E0= -.14797175E+04  d E =-.147972E+04
   3 F= -.14805908E+04 E0= -.14805908E+04  d E =-.148059E+04
   4 F= -.14801598E+04 E0= -.14801598E+04  d E =-.148016E+04
   5 F= -.14808836E+04 E0= -.14808836E+04  d E =-.148088E+04
   6 F= -.14806529E+04 E0= -.14806529E+04  d E =-.148065E+04
   7 F= -.14809371E+04 E0= -.14809371E+04  d E =-.148094E+04
   8 F= -.14807831E+04 E0= -.14807831E+04  d E =-.148078E+04
   9 F= -.14810349E+04 E0= -.14810349E+04  d E =-.148103E+04
  10 F= -.14808236E+04 E0= -.14808236E+04  d E =-.148082E+04
  11 F= -.14810781E+04 E0= -.14810781E+04  d E =-.148108E+04
  12 F= -.14810132E+04 E0= -.14810132E+04  d E =-.148101E+04
  13 F= -.14810968E+04 E0= -.14810968E+04  d E =-.148110E+04
  14 F= -.14810812E+04 E0= -.14810812E+04  d E =-.148108E+04
  15 F= -.14810933E+04 E0= -.14810933E+04  d E =-.148109E+04
  16 F= -.14810528E+04 E0= -.14810528E+04  d E =-.148105E+04
  17 F= -.14810971E+04 E0= -.14810971E+04  d E =-.148110E+04
  18 F= -.14810767E+04 E0= -.14810767E+04  d E =-.148108E+04
  19 F= -.14811107E+04 E0= -.14811107E+04  d E =-.148111E+04
  20 F= -.14810835E+04 E0= -.14810835E+04  d E =-.148108E+04
  21 F= -.14811146E+04 E0= -.14811146E+04  d E =-.148111E+04
  22 F= -.14811063E+04 E0= -.14811063E+04  d E =-.148111E+04
  23 F= -.14811123E+04 E0= -.14811123E+04  d E =-.148111E+04
  24 F= -.14810945E+04 E0= -.14810945E+04  d E =-.148109E+04
  25 F= -.14811083E+04 E0= -.14811083E+04  d E =-.148111E+04
  26 F= -.14810732E+04 E0= -.14810732E+04  d E =-.148107E+04
   1 F= -.14811083E+04 E0= -.14811083E+04  d E =-.345891E-19

       N       E                     dE             d eps       ncg     rms          rms(c)
...
DAV:   5    -0.148111769443E+04    0.10855E-01   -0.16699E-01   832   0.908E-01    0.833E-01
DAV:   6    -0.148111331698E+04    0.43775E-02   -0.47958E-02   824   0.489E-01    0.417E-01
DAV:   7    -0.148110962093E+04    0.36960E-02   -0.15661E-02   840   0.353E-01    0.171E-01
DAV:   8    -0.148110845571E+04    0.11652E-02   -0.70892E-03   952   0.309E-01    0.138E-01
DAV:   9    -0.148110846882E+04   -0.13108E-04   -0.62908E-03   816   0.180E-01    0.126E-01
DAV:  10    -0.148110830735E+04    0.16147E-03   -0.64030E-04   544   0.617E-02
   1 F= -.14811083E+04 E0= -.14811083E+04  d E =-.345891E-19

  free  energy   TOTEN  =     -1481.10830735 eV
  energy  without entropy=    -1481.10830735  energy(sigma->0) =    -1481.10830735
```

It has 4 electrons more than the nominal charges would give. It started from PET-MAD's structure, slightly shaken. In 28 steps F fell by 1.15 eV, E0 ended at −1481.1083 eV, and the largest force ended at 0.229 eV/Å. Its electrons are even in number, and this run had no unpaired spins. The relaxation and the second sampling of k took 53 min of wall time on 16 CPU cores.

Its atoms are O 1 to 72, P 73 to 97, K 98 to 104, Rb 105 to 112 and Tl 113 to 120. These are the relaxed atoms nearest to the defect, and any others that moved far.

| Atom | From the defect (Å) | Offset x, y, z (Å) | Moved (Å) |
|---|---|---|---|
| P81 (the defect's) | 0.00 | 0.00 0.00 0.00 | 1.13 |
| O32 | 1.77 | −0.44 −0.90 1.46 | 0.77 |
| O41 | 1.81 | 0.44 1.47 0.96 | 0.60 |
| O71 | 2.94 | −1.00 0.58 −2.70 | 0.24 |
| P85 | 2.97 | −1.86 −1.33 1.90 | 0.32 |
| O1 | 3.00 | −2.79 −0.73 0.81 | 0.26 |
| Tl117 | 3.02 | −2.08 2.09 −0.64 | 0.45 |
| P90 | 3.07 | 1.15 2.78 0.62 | 0.27 |
| O33 | 3.44 | −1.51 −3.00 −0.77 | 0.17 |
| O40 | 3.50 | 3.00 0.27 1.79 | 0.12 |
| O57 | 3.54 | 1.00 3.32 −0.74 | 0.60 |
| O65 | 3.55 | 2.96 −1.89 0.54 | 0.29 |
| P86 | 3.68 | 3.60 −0.55 0.52 | 0.15 |
| O45 | 3.74 | 3.67 0.33 −0.68 | 0.17 |
| Rb109 | 3.87 | −0.35 1.30 3.63 | 0.40 |
| O28 | 3.90 | −1.97 −2.89 1.73 | 0.40 |
| O36 | 4.07 | −2.19 −0.98 3.29 | 0.60 |
| O9 | 4.46 | −4.39 0.36 −0.71 | 0.34 |
| O19 | 6.41 | −3.41 −4.22 −3.41 | 0.33 |

VASP's levels round the last filled one were these, in eV.

```
 k-point     1 :       0.2300    0.2700   -0.2500
  band No.  band energies     occupation
    378      -0.2078      2.00000
    379      -0.1820      2.00000
    380      -0.1165      2.00000
    381      -0.0683      2.00000
    382       0.0518      2.00000
    383       2.7612      2.00000
    384       4.9366      0.00000
    385       5.2545      0.00000
    386       5.3411      0.00000
    387       5.5430      0.00000
    388       5.6112      0.00000
    389       5.6927      0.00000
```

The mean potential at the atoms differs from the perfect cell's so that −0.022 eV is added to each, and the perfect cell's highest filled level, −0.106 eV, is taken away. The shares are from VASP's projections on the atoms.

| Band | Level (eV) | Filling | Atoms spanned | Largest shares |
|---|---|---|---|---|
| 382 | 0.14 | 1.00 | 6.3 | Tl120 35%, O67 10%, O45 9% |
| 383 | 2.85 | 1.00 | 2.3 | P81 65%, Tl117 12%, O41 7% |
| 384 | 5.02 | 0.00 | 9.3 | P81 28%, Tl117 10%, O41 8% |

E_defect − E_perfect = −1481.1083 − (−1484.4159) = 3.308 eV.

With the second sampling of k the same atoms gave this.

```
   1 F= -.14810912E+04 E0= -.14810912E+04  d E =-.955354E-31
```

There the difference is −1481.0911 − (−1484.3995) = 3.308 eV. The error bar is √(0.001² + 0.012²), which is rounded to 0.01 eV.

Against the pure elements, with E_F = 0, E_f = 3.308 + (−5.710) − (−8.894) = 6.49 ± 0.01 eV. It becomes 6.49 + (−3.78) − (−5.33) = 8.03 eV when O-rich and 6.49 + (−2.40) − (−0.04) = 4.13 eV when O-poor.

##### Its transition levels

Its lowest states cross where E_F = (0.62 − (0.22))/2 = 0.20 eV, from +4 to +2, E_F = (3.29 − (0.62))/1 = 2.67 eV, from +2 to +1 and E_F = (6.49 − (3.29))/1 = 3.21 eV, from +1 to 0.

#### The P-on-Rb antisite, on site Rb2

##### Charge +4

VASP printed this energy after each step of the relaxation, in eV, and then these last iterations.

```
   1 F= -.14709084E+04 E0= -.14709000E+04  d E =-.168647E-01
   1 F= -.14721642E+04 E0= -.14721612E+04  d E =-.147216E+04
   2 F= -.14738316E+04 E0= -.14738306E+04  d E =-.147383E+04
   3 F= -.14748917E+04 E0= -.14748906E+04  d E =-.147489E+04
   4 F= -.14756671E+04 E0= -.14756664E+04  d E =-.147567E+04
   5 F= -.14759860E+04 E0= -.14759851E+04  d E =-.147599E+04
   6 F= -.14760530E+04 E0= -.14760519E+04  d E =-.147605E+04
   7 F= -.14758254E+04 E0= -.14758243E+04  d E =-.147583E+04
   8 F= -.14771882E+04 E0= -.14771871E+04  d E =-.147719E+04
   9 F= -.14781265E+04 E0= -.14781264E+04  d E =-.147813E+04
  10 F= -.14764232E+04 E0= -.14764232E+04  d E =-.147642E+04
  11 F= -.14787169E+04 E0= -.14787169E+04  d E =-.147872E+04
  12 F= -.14787246E+04 E0= -.14787246E+04  d E =-.147872E+04
  13 F= -.14775593E+04 E0= -.14775593E+04  d E =-.147756E+04
  14 F= -.14790980E+04 E0= -.14790980E+04  d E =-.147910E+04
  15 F= -.14793015E+04 E0= -.14793015E+04  d E =-.147930E+04
  16 F= -.14776878E+04 E0= -.14776878E+04  d E =-.147769E+04
  17 F= -.14795155E+04 E0= -.14795155E+04  d E =-.147952E+04
  18 F= -.14784715E+04 E0= -.14784715E+04  d E =-.147847E+04
  19 F= -.14795307E+04 E0= -.14795307E+04  d E =-.147953E+04
  20 F= -.14790469E+04 E0= -.14790469E+04  d E =-.147905E+04
  21 F= -.14797652E+04 E0= -.14797652E+04  d E =-.147977E+04
  22 F= -.14795122E+04 E0= -.14795122E+04  d E =-.147951E+04
  23 F= -.14798658E+04 E0= -.14798658E+04  d E =-.147987E+04
  24 F= -.14797231E+04 E0= -.14797231E+04  d E =-.147972E+04
  25 F= -.14799472E+04 E0= -.14799472E+04  d E =-.147995E+04
  26 F= -.14798643E+04 E0= -.14798643E+04  d E =-.147986E+04
  27 F= -.14799637E+04 E0= -.14799637E+04  d E =-.147996E+04
  28 F= -.14798928E+04 E0= -.14798928E+04  d E =-.147989E+04
  29 F= -.14799992E+04 E0= -.14799992E+04  d E =-.148000E+04
  30 F= -.14799376E+04 E0= -.14799376E+04  d E =-.147994E+04
  31 F= -.14800025E+04 E0= -.14800025E+04  d E =-.148000E+04
  32 F= -.14799734E+04 E0= -.14799734E+04  d E =-.147997E+04
  33 F= -.14800211E+04 E0= -.14800211E+04  d E =-.148002E+04
  34 F= -.14799706E+04 E0= -.14799706E+04  d E =-.147997E+04
  35 F= -.14800182E+04 E0= -.14800182E+04  d E =-.148002E+04
  36 F= -.14800036E+04 E0= -.14800036E+04  d E =-.148000E+04
  37 F= -.14800110E+04 E0= -.14800110E+04  d E =-.148001E+04
  38 F= -.14799637E+04 E0= -.14799637E+04  d E =-.147996E+04
  39 F= -.14800130E+04 E0= -.14800130E+04  d E =-.148001E+04
  40 F= -.14799952E+04 E0= -.14799952E+04  d E =-.148000E+04
   1 F= -.14799952E+04 E0= -.14799952E+04  d E =-.168880E-27
   1 F= -.14800212E+04 E0= -.14800212E+04  d E =-.298893E-24

       N       E                     dE             d eps       ncg     rms          rms(c)
...
DAV:   5    -0.148003687340E+04    0.23249E-01   -0.21807E-01   848   0.104E+00    0.118E+00
DAV:   6    -0.148003049033E+04    0.63831E-02   -0.58064E-02   832   0.551E-01    0.632E-01
DAV:   7    -0.148002304200E+04    0.74483E-02   -0.31219E-02   832   0.510E-01    0.229E-01
DAV:   8    -0.148002119031E+04    0.18517E-02   -0.15321E-02   944   0.419E-01    0.179E-01
DAV:   9    -0.148002143775E+04   -0.24744E-03   -0.63147E-03   832   0.154E-01    0.146E-01
DAV:  10    -0.148002124774E+04    0.19000E-03   -0.75651E-04   576   0.704E-02
   1 F= -.14800212E+04 E0= -.14800212E+04  d E =-.298893E-24

  free  energy   TOTEN  =     -1480.02124774 eV
  energy  without entropy=    -1480.02124774  energy(sigma->0) =    -1480.02124774
```

At this charge every ion could keep its nominal one. It started from the perfect crystal's positions, slightly shaken. In 43 steps F fell by 9.11 eV, E0 ended at −1480.0213 eV, and the largest force ended at 0.433 eV/Å. Its electrons are even in number, and this run had no unpaired spins. The relaxation and the second sampling of k took 132 min of wall time on 16 CPU cores.

Its atoms are O 1 to 72, P 73 to 97, K 98 to 105, Rb 106 to 112 and Tl 113 to 120. These are the relaxed atoms nearest to the defect, and any others that moved far.

| Atom | From the defect (Å) | Offset x, y, z (Å) | Moved (Å) |
|---|---|---|---|
| P77 (the defect's) | 0.00 | 0.00 0.00 0.00 | 0.52 |
| O22 | 1.68 | −1.66 −0.10 −0.28 | 1.22 |
| O30 | 1.69 | 0.28 1.58 0.53 | 0.95 |
| O19 | 1.70 | −0.14 −0.52 1.62 | 0.93 |
| O72 | 2.67 | −0.67 1.54 −2.08 | 0.58 |
| O18 | 2.81 | 2.54 −0.90 0.77 | 0.27 |
| P83 | 2.86 | 1.75 2.18 0.61 | 0.49 |
| P75 | 2.90 | −0.96 −1.77 2.08 | 0.49 |
| P79 | 2.99 | −2.90 −0.29 0.66 | 0.63 |
| O2 | 3.02 | −0.53 −2.81 1.00 | 0.27 |
| O34 | 3.26 | 2.54 1.95 −0.61 | 0.42 |
| O3 | 3.32 | −2.47 −1.39 1.73 | 0.47 |
| O14 | 3.38 | −2.88 1.06 1.41 | 0.38 |
| O15 | 3.40 | 2.30 1.57 1.95 | 0.22 |
| P97 | 3.55 | −0.07 1.14 −3.36 | 0.45 |
| O68 | 3.94 | 1.45 1.16 −3.48 | 0.53 |
| P91 | 4.07 | 3.98 −0.63 0.57 | 0.30 |
| O62 | 4.11 | 1.58 3.69 0.90 | 0.84 |
| O11 | 4.17 | −0.84 −2.12 3.49 | 0.80 |
| O54 | 4.20 | −4.14 −0.71 −0.01 | 0.97 |
| Tl116 | 4.33 | −0.50 2.12 3.75 | 0.31 |
| O58 | 4.60 | 4.46 −0.69 −0.88 | 0.75 |
| O10 | 4.78 | −0.37 −4.74 −0.53 | 0.36 |
| O37 | 5.04 | −0.62 2.08 −4.55 | 0.49 |

VASP's levels round the last filled one were these, in eV.

```
 k-point     1 :       0.2300    0.2700   -0.2500
  band No.  band energies     occupation
    376      -0.3018      2.00000
    377      -0.2091      2.00000
    378      -0.1656      2.00000
    379      -0.0394      2.00000
    380       0.0528      2.00000
    381       0.2902      2.00000
    382       1.4812      0.00000
    383       5.0780      0.00000
    384       5.1448      0.00000
    385       5.2812      0.00000
    386       5.4877      0.00000
    387       5.6262      0.00000
```

The mean potential at the atoms differs from the perfect cell's so that +0.044 eV is added to each, and the perfect cell's highest filled level, −0.106 eV, is taken away. The shares are from VASP's projections on the atoms.

| Band | Level (eV) | Filling | Atoms spanned | Largest shares |
|---|---|---|---|---|
| 379 | 0.11 | 1.00 | 14.8 | Tl114 18%, O24 8%, Tl120 7% |
| 380 | 0.20 | 1.00 | 12.4 | Tl120 19%, Tl114 15%, O66 7% |
| 381 | 0.44 | 1.00 | 7.6 | Tl113 29%, O45 13%, O35 10% |
| 382 | 1.63 | 0.00 | 3.6 | Tl115 50%, O58 11%, O29 8% |
| 383 | 5.23 | 0.00 | 14.1 | P77 17%, Tl119 14%, Tl116 9% |

VASP's potentials at the atoms were these, in eV.

```
       1 -79.3226       2 -79.6496       3 -80.1686       4 -79.3192       5 -76.6589
       6 -76.7573       7 -76.5269       8 -76.8393       9 -77.3287      10 -76.7879
      11 -77.6885      12 -76.6848      13 -78.9450      14 -79.7428      15 -79.4918
      16 -78.8500      17 -76.7579      18 -76.8755      19 -79.6533      20 -78.0541
      21 -76.5285      22 -79.8588      23 -76.9383      24 -76.7302      25 -78.9264
      26 -78.7711      27 -78.8752      28 -79.1748      29 -78.1255      30 -79.7959
      31 -76.7931      32 -77.1416      33 -76.9060      34 -77.8647      35 -76.5698
      36 -77.5935      37 -78.9865      38 -78.8558      39 -79.1433      40 -78.8842
      41 -76.8963      42 -76.5632      43 -76.7815      44 -77.0789      45 -76.7186
      46 -76.6751      47 -76.5630      48 -76.8422      49 -78.9580      50 -79.1907
      51 -78.9664      52 -79.2012      53 -77.0597      54 -77.7849      55 -76.6208
      56 -76.7579      57 -76.8335      58 -78.1563      59 -76.9495      60 -76.9385
      61 -79.1228      62 -79.5986      63 -78.9273      64 -79.1072      65 -76.7975
      66 -76.5958      67 -76.9257      68 -77.7571      69 -76.7938      70 -76.6158
      71 -77.1013      72 -76.9755      73 -92.5531      74 -91.9175      75 -93.2692
      76 -91.8297      77 -92.4677      78 -91.6945      79 -93.4002      80 -92.0179
      81 -91.8036      82 -91.9025      83 -93.3355      84 -91.6481      85 -92.3039
      86 -91.8661      87 -91.7202      88 -91.7536      89 -92.0120      90 -91.9627
      91 -92.3677      92 -92.0796      93 -92.3631      94 -91.9931      95 -91.7027
      96 -92.0901      97 -92.2921      98 -13.9700      99 -14.0054     100 -14.1744
     101 -14.4101     102 -13.8792     103 -13.5331     104 -13.6591     105 -13.7621
     106 -14.3604     107 -14.0420     108 -14.5203     109 -14.1405     110 -14.4271
     111 -14.8899     112 -14.3094     113 -92.0362     114 -92.3336     115 -94.4291
     116 -92.6943     117 -92.8164     118 -92.4373     119 -92.5750     120 -92.1367
```

Tl115, 4.4 Å away, lies 1.7 V from the far atoms' median. So the alignment leaves out O36.

The point-charge model gives +3.483 eV for the images. Beyond 6.27 Å the 51 remaining far atoms' potentials differ from the model's by +0.071 V, with a scatter of 0.271 V. So E_corr = 3.483 − (+4)(0.071) = +3.199 eV.

E_defect − E_perfect = −1480.0213 − (−1484.4159) = 4.395 eV.

With the second sampling of k the same atoms gave this.

```
   1 F= -.14800034E+04 E0= -.14800034E+04  d E =-.492974E-33
```

There the difference is −1480.0034 − (−1484.3995) = 4.396 eV. The error bar is √(0.001² + 1.085² + 0.006²), which is rounded to 1.09 eV.

Against the pure elements, with E_F = 0, E_f = 4.395 + (3.199) + (−13.638) − (−8.894) + (+4)(−0.576) = 0.55 ± 1.09 eV. It becomes 0.55 + (−3.80) − (−5.33) = 2.07 eV when O-rich and 0.55 + (−2.42) − (−0.04) = −1.83 eV when O-poor.

##### Charge +3

VASP printed this energy after each step of the relaxation, in eV, and then these last iterations.

```
   1 F= -.14699366E+04 E0= -.14699308E+04  d E =-.116781E-01  mag=     0.7046
   1 F= -.14713157E+04 E0= -.14713124E+04  d E =-.147132E+04  mag=    -0.9994
   2 F= -.14711932E+04 E0= -.14711891E+04  d E =-.147119E+04  mag=    -0.9946
   3 F= -.14720784E+04 E0= -.14720751E+04  d E =-.147208E+04  mag=    -0.9978
   4 F= -.14731864E+04 E0= -.14731853E+04  d E =-.147319E+04  mag=    -0.9996
   5 F= -.14742787E+04 E0= -.14742784E+04  d E =-.147428E+04  mag=    -0.9973
   6 F= -.14751402E+04 E0= -.14751381E+04  d E =-.147514E+04  mag=    -1.0015
   7 F= -.14753810E+04 E0= -.14753785E+04  d E =-.147538E+04  mag=    -1.0012
   8 F= -.14747329E+04 E0= -.14747300E+04  d E =-.147473E+04  mag=    -0.9999
   9 F= -.14758216E+04 E0= -.14758194E+04  d E =-.147582E+04  mag=    -0.9999
  10 F= -.14761157E+04 E0= -.14761141E+04  d E =-.147612E+04  mag=    -1.0007
  11 F= -.14767841E+04 E0= -.14767821E+04  d E =-.147678E+04  mag=     1.3582
   1 F= -.14761805E+04 E0= -.14761749E+04  d E =-.112123E-01  mag=    -0.1748
   1 F= -.14770146E+04 E0= -.14770126E+04  d E =-.386220E-02  mag=    -1.0203
   1 F= -.14776500E+04 E0= -.14776492E+04  d E =-.151353E-02  mag=    -0.9998
   1 F= -.14779762E+04 E0= -.14779762E+04  d E =-.103043E-31  mag=    -1.0002
   1 F= -.14774952E+04 E0= -.14774952E+04  d E =-.127921E-18  mag=    -0.9995
   1 F= -.14782807E+04 E0= -.14782807E+04  d E =-.822218E-18  mag=    -1.0000
   1 F= -.14780300E+04 E0= -.14780300E+04  d E =-.124644E-15  mag=    -1.0001
   1 F= -.14785091E+04 E0= -.14785091E+04  d E =-.956667E-19  mag=    -1.0000
   1 F= -.14786362E+04 E0= -.14786362E+04  d E =-.218997E-38  mag=    -1.0009
   1 F= -.14776437E+04 E0= -.14776437E+04  d E =-.253540E-12  mag=    -0.9998
   1 F= -.14787801E+04 E0= -.14787801E+04  d E =-.214555E-12  mag=    -1.0000
   1 F= -.14779687E+04 E0= -.14779687E+04  d E =-.886791E-28  mag=    -1.0000
   1 F= -.14787921E+04 E0= -.14787921E+04  d E =-.598013E-33  mag=    -1.0000
   1 F= -.14785574E+04 E0= -.14785574E+04  d E =-.461548E-21  mag=    -1.0000
   1 F= -.14789034E+04 E0= -.14789034E+04  d E =-.841164E-19  mag=    -0.9998
   1 F= -.14787435E+04 E0= -.14787435E+04  d E =-.986388E-34  mag=    -1.0000
   1 F= -.14789630E+04 E0= -.14789630E+04  d E =-.216078E-18  mag=    -1.0000
   1 F= -.14789011E+04 E0= -.14789011E+04  d E =-.151733E-14  mag=    -1.0000
   1 F= -.14790029E+04 E0= -.14790029E+04  d E =-.117326E-14  mag=    -1.0000
   1 F= -.14790134E+04 E0= -.14790134E+04  d E =-.110181E-11  mag=    -1.0000
   1 F= -.14789807E+04 E0= -.14789807E+04  d E =-.165740E-12  mag=    -1.0000
   1 F= -.14790400E+04 E0= -.14790400E+04  d E =-.528383E-12  mag=    -1.0000
   1 F= -.14790233E+04 E0= -.14790233E+04  d E =-.354608E-18  mag=    -1.0000
   1 F= -.14790333E+04 E0= -.14790333E+04  d E =-.299388E-39  mag=    -1.0000
   1 F= -.14789880E+04 E0= -.14789880E+04  d E =-.526307E-16  mag=    -1.0000
   1 F= -.14790381E+04 E0= -.14790381E+04  d E =-.354171E-14  mag=    -1.0000
   1 F= -.14790290E+04 E0= -.14790290E+04  d E =-.134664E-18  mag=    -1.0000
   1 F= -.14790222E+04 E0= -.14790222E+04  d E =-.195640E-15  mag=    -1.0000
   1 F= -.14789773E+04 E0= -.14789773E+04  d E =-.915586E-11  mag=    -1.0000
   1 F= -.14790399E+04 E0= -.14790399E+04  d E =-.569186E-11  mag=    -1.0000

       N       E                     dE             d eps       ncg     rms          rms(c)
...
DAV:   8    -0.147904253061E+04    0.58450E-02   -0.50682E-02  1912   0.713E-01    0.413E-01
DAV:   9    -0.147904193960E+04    0.59102E-03   -0.33000E-02  1664   0.411E-01    0.302E-01
DAV:  10    -0.147904090754E+04    0.10321E-02   -0.46302E-03  1584   0.163E-01    0.207E-01
DAV:  11    -0.147904038897E+04    0.51857E-03   -0.22726E-03  1600   0.117E-01    0.121E-01
DAV:  12    -0.147903983292E+04    0.55605E-03   -0.18171E-03  1496   0.180E-01    0.580E-02
DAV:  13    -0.147903992749E+04   -0.94574E-04   -0.14416E-03  1520   0.746E-02
   1 F= -.14790399E+04 E0= -.14790399E+04  d E =-.569186E-11  mag=    -1.0000

  free  energy   TOTEN  =     -1479.03992749 eV
  energy  without entropy=    -1479.03992749  energy(sigma->0) =    -1479.03992749
```

It has 1 electron more than the nominal charges would give. It started from the perfect crystal's positions, with the bonds round one or two ions bent to hold the extra charge, slightly shaken. In 42 steps F fell by 9.10 eV, E0 ended at −1479.0399 eV, and the largest force ended at 0.292 eV/Å. The cell's moment is −1.00 μB. The relaxation and the second sampling of k took 296 min of wall time on 16 CPU cores.

Its atoms are O 1 to 72, P 73 to 97, K 98 to 105, Rb 106 to 112 and Tl 113 to 120. These are the relaxed atoms nearest to the defect, and any others that moved far or hold much spin, with the moments that VASP found in their spheres.

| Atom | From the defect (Å) | Offset x, y, z (Å) | Moved (Å) | Moment (μB) |
|---|---|---|---|---|
| P77 (the defect's) | 0.00 | 0.00 0.00 0.00 | 0.96 | 0.00 |
| O30 | 1.64 | −0.05 1.60 0.35 | 1.14 | 0.00 |
| O19 | 1.65 | −0.89 −0.39 1.34 | 0.96 | 0.00 |
| O18 | 1.71 | 1.50 −0.40 0.71 | 0.70 | 0.00 |
| P83 | 2.93 | 1.13 2.66 0.46 | 0.22 | 0.00 |
| P75 | 2.98 | −1.79 −1.64 1.74 | 0.54 | 0.00 |
| O2 | 3.04 | −1.33 −2.66 0.63 | 0.35 | 0.00 |
| P91 | 3.13 | 3.06 −0.49 0.44 | 0.30 | 0.00 |
| O22 | 3.29 | −3.11 −0.52 −0.91 | 0.39 | 0.00 |
| O34 | 3.41 | 1.97 2.68 −0.73 | 0.34 | 0.00 |
| O15 | 3.45 | 1.82 2.29 1.83 | 0.50 | 0.00 |
| O60 | 3.48 | 0.27 −2.09 −2.77 | 0.17 | 0.00 |
| O58 | 3.68 | 3.44 −0.92 −0.90 | 0.75 | 0.00 |
| O3 | 3.81 | −3.27 −1.26 1.50 | 0.50 | 0.00 |
| Rb107 | 3.87 | 1.20 −1.37 3.42 | 0.33 | 0.00 |
| P79 | 4.01 | −3.98 −0.41 0.28 | 0.31 | 0.00 |
| O11 | 4.05 | −1.58 −2.04 3.12 | 0.86 | 0.00 |
| O62 | 4.06 | 0.39 3.97 0.77 | 1.02 | 0.00 |
| O39 | 4.15 | 3.55 −1.42 1.61 | 0.33 | 0.00 |
| Tl116 | 4.35 | −1.34 2.31 3.43 | 0.31 | 0.00 |
| O10 | 4.87 | −1.14 −4.67 −0.80 | 0.38 | 0.00 |
| P96 | 5.48 | 0.45 5.07 2.02 | 0.37 | 0.00 |
| O67 | 5.58 | 4.23 2.93 2.17 | 0.49 | −0.06 |
| O63 | 6.02 | −1.02 5.66 1.79 | 0.35 | 0.00 |
| Tl120 | 7.58 | 6.41 2.32 3.30 | 0.24 | −0.39 |
| O45 | 8.27 | 5.37 3.97 4.89 | 0.31 | −0.11 |

VASP's levels round the last filled one were these, in eV.

```
 spin component 1
 k-point     1 :       0.2300    0.2700   -0.2500
  band No.  band energies     occupation
    376      -0.2216      1.00000
    377      -0.1186      1.00000
    378      -0.0521      1.00000
    379       0.0205      1.00000
    380       0.0975      1.00000
    381       0.1471      1.00000
    382       1.0327      0.00000
    383       4.6984      0.00000
    384       5.0106      0.00000
    385       5.4391      0.00000
    386       5.6238      0.00000
    387       5.7245      0.00000
 spin component 2
 k-point     1 :       0.2300    0.2700   -0.2500
  band No.  band energies     occupation
    377      -0.1228      1.00000
    378      -0.0562      1.00000
    379       0.0103      1.00000
    380       0.0960      1.00000
    381       0.1415      1.00000
    382       0.3560      1.00000
    383       4.6979      0.00000
    384       5.0096      0.00000
    385       5.4368      0.00000
    386       5.6107      0.00000
    387       5.7156      0.00000
    388       5.7791      0.00000
```

The mean potential at the atoms differs from the perfect cell's so that +0.031 eV is added to each, and the perfect cell's highest filled level, −0.106 eV, is taken away. The shares are from VASP's projections on the atoms.

| Spin | Band | Level (eV) | Filling | Atoms spanned | Largest shares |
|---|---|---|---|---|---|
| up | 379 | 0.16 | 1.00 | 18.6 | Tl119 15%, Tl118 7%, O65 6% |
| up | 380 | 0.23 | 1.00 | 10.4 | Tl115 24%, Tl114 10%, O20 10% |
| up | 381 | 0.28 | 1.00 | 11.8 | Tl118 19%, Tl119 14%, O60 9% |
| up | 382 | 1.17 | 0.00 | 3.6 | Tl120 49%, O45 11%, O66 9% |
| up | 383 | 4.83 | 0.00 | 4.7 | P77 42%, O19 12%, Tl115 10% |
| up | 384 | 5.15 | 0.00 | 4.2 | P77 46%, O18 12%, O30 6% |
| down | 379 | 0.15 | 1.00 | 18.8 | Tl119 16%, Tl118 6%, O65 6% |
| down | 380 | 0.23 | 1.00 | 10.3 | Tl115 24%, Tl114 10%, O20 10% |
| down | 381 | 0.28 | 1.00 | 11.7 | Tl118 20%, Tl119 13%, O60 9% |
| down | 382 | 0.49 | 1.00 | 4.7 | Tl120 42%, O45 10%, O66 9% |
| down | 383 | 4.83 | 0.00 | 4.7 | P77 42%, O19 12%, Tl115 10% |
| down | 384 | 5.15 | 0.00 | 4.3 | P77 46%, O18 12%, O30 6% |

The extra carrier sits on Tl120, 7.6 Å away, so this state is a polaron at a distance from the defect, and a nearer ion might bind it more strongly.

VASP's potentials at the atoms were these, in eV.

```
       1 -78.9065       2 -79.7298       3 -79.5634       4 -78.8767       5 -76.6723
       6 -77.0060       7 -77.0100       8 -76.9856       9 -76.9920      10 -76.9853
      11 -77.5032      12 -76.8802      13 -78.9244      14 -79.0866      15 -80.0475
      16 -78.8449      17 -76.8529      18 -80.1214      19 -80.0619      20 -76.6837
      21 -76.6278      22 -76.8064      23 -76.7942      24 -76.6781      25 -78.8746
      26 -79.2137      27 -79.2761      28 -78.9118      29 -76.8847      30 -80.1347
      31 -76.9166      32 -76.6403      33 -76.8395      34 -77.6948      35 -77.4839
      36 -76.6462      37 -78.8269      38 -79.1729      39 -79.7027      40 -79.0486
      41 -76.7157      42 -76.7918      43 -77.0579      44 -76.7632      45 -77.4423
      46 -76.8116      47 -76.9301      48 -76.6078      49 -78.8201      50 -79.9698
      51 -79.1744      52 -78.8482      53 -76.7654      54 -76.9395      55 -77.0937
      56 -76.7410      57 -76.7031      58 -77.7281      59 -77.3889      60 -76.6316
      61 -78.8221      62 -79.8439      63 -79.1551      64 -78.8223      65 -76.9149
      66 -77.4700      67 -77.7899      68 -76.6188      69 -77.0659      70 -76.9985
      71 -77.1295      72 -76.5158      73 -91.9512      74 -92.1706      75 -93.2280
      76 -91.9784      77 -92.8501      78 -91.7159      79 -92.0234      80 -91.9624
      81 -91.7768      82 -91.8788      83 -93.4625      84 -92.2493      85 -91.7440
      86 -92.1126      87 -91.9390      88 -92.1754      89 -91.7481      90 -91.7967
      91 -93.4463      92 -92.7458      93 -91.7478      94 -91.9143      95 -92.2095
      96 -92.2640      97 -91.6629      98 -14.3792      99 -14.1848     100 -13.6918
     101 -14.0195     102 -13.9344     103 -13.7183     104 -13.6683     105 -13.7937
     106 -14.3047     107 -14.3885     108 -14.7159     109 -14.2181     110 -14.5284
     111 -14.6788     112 -14.2680     113 -92.4460     114 -92.3156     115 -92.2642
     116 -92.7610     117 -92.4039     118 -92.1948     119 -92.2671     120 -93.2796
```

The point-charge model gives +1.959 eV for the images. Beyond 6.27 Å the 58 far atoms' potentials differ from the model's by +0.034 V, with a scatter of 0.250 V. So E_corr = 1.959 − (+3)(0.034) = +1.856 eV.

E_defect − E_perfect = −1479.0399 − (−1484.4159) = 5.376 eV.

With the second sampling of k the same atoms gave this.

```
   1 F= -.14790221E+04 E0= -.14790221E+04  d E =-.191322E-16  mag=    -1.0000
```

There the difference is −1479.0221 − (−1484.3995) = 5.377 eV. The error bar is √(0.002² + 0.750² + 0.006²), which is rounded to 0.75 eV.

Against the pure elements, with E_F = 0, E_f = 5.376 + (1.856) + (−13.638) − (−8.894) + (+3)(−0.576) = 0.76 ± 0.75 eV. It becomes 0.76 + (−3.80) − (−5.33) = 2.28 eV when O-rich and 0.76 + (−2.42) − (−0.04) = −1.62 eV when O-poor.

##### Charge +2

VASP printed this energy after each step of the relaxation, in eV, and then these last iterations.

```
   1 F= -.14712533E+04 E0= -.14712491E+04  d E =-.846581E-02
   1 F= -.14721149E+04 E0= -.14721149E+04  d E =-.147211E+04
   2 F= -.14733666E+04 E0= -.14733666E+04  d E =-.147337E+04
   3 F= -.14743611E+04 E0= -.14743611E+04  d E =-.147436E+04
   4 F= -.14749125E+04 E0= -.14749125E+04  d E =-.147491E+04
   5 F= -.14754292E+04 E0= -.14754292E+04  d E =-.147543E+04
   6 F= -.14754213E+04 E0= -.14754213E+04  d E =-.147542E+04
   7 F= -.14744945E+04 E0= -.14744945E+04  d E =-.147449E+04
   8 F= -.14764191E+04 E0= -.14764191E+04  d E =-.147642E+04
   9 F= -.14770502E+04 E0= -.14770502E+04  d E =-.147705E+04
  10 F= -.14762393E+04 E0= -.14762393E+04  d E =-.147624E+04
  11 F= -.14776866E+04 E0= -.14776866E+04  d E =-.147769E+04
  12 F= -.14778527E+04 E0= -.14778527E+04  d E =-.147785E+04
  13 F= -.14771744E+04 E0= -.14771744E+04  d E =-.147717E+04
  14 F= -.14783636E+04 E0= -.14783636E+04  d E =-.147836E+04
  15 F= -.14774816E+04 E0= -.14774816E+04  d E =-.147748E+04
  16 F= -.14785529E+04 E0= -.14785529E+04  d E =-.147855E+04
  17 F= -.14786991E+04 E0= -.14786991E+04  d E =-.147870E+04
  18 F= -.14779950E+04 E0= -.14779950E+04  d E =-.147800E+04
  19 F= -.14787441E+04 E0= -.14787441E+04  d E =-.147874E+04
  20 F= -.14784606E+04 E0= -.14784606E+04  d E =-.147846E+04
  21 F= -.14787552E+04 E0= -.14787552E+04  d E =-.147876E+04
  22 F= -.14786959E+04 E0= -.14786959E+04  d E =-.147870E+04
  23 F= -.14787601E+04 E0= -.14787601E+04  d E =-.147876E+04
  24 F= -.14787474E+04 E0= -.14787474E+04  d E =-.147875E+04
  25 F= -.14786501E+04 E0= -.14786501E+04  d E =-.147865E+04
  26 F= -.14788330E+04 E0= -.14788330E+04  d E =-.147883E+04
  27 F= -.14784806E+04 E0= -.14784806E+04  d E =-.147848E+04
  28 F= -.14788632E+04 E0= -.14788632E+04  d E =-.147886E+04
  29 F= -.14787637E+04 E0= -.14787637E+04  d E =-.147876E+04
  30 F= -.14788880E+04 E0= -.14788880E+04  d E =-.147889E+04
  31 F= -.14788210E+04 E0= -.14788210E+04  d E =-.147882E+04
  32 F= -.14789020E+04 E0= -.14789020E+04  d E =-.147890E+04
  33 F= -.14788588E+04 E0= -.14788588E+04  d E =-.147886E+04
  34 F= -.14789107E+04 E0= -.14789107E+04  d E =-.147891E+04
  35 F= -.14788854E+04 E0= -.14788854E+04  d E =-.147889E+04
  36 F= -.14789050E+04 E0= -.14789050E+04  d E =-.147890E+04
  37 F= -.14789020E+04 E0= -.14789020E+04  d E =-.147890E+04
  38 F= -.14788869E+04 E0= -.14788869E+04  d E =-.147889E+04
  39 F= -.14788861E+04 E0= -.14788861E+04  d E =-.147889E+04
  40 F= -.14788623E+04 E0= -.14788623E+04  d E =-.147886E+04
  41 F= -.14789036E+04 E0= -.14789036E+04  d E =-.147890E+04
   1 F= -.14789042E+04 E0= -.14789042E+04  d E =-.339476E-35

       N       E                     dE             d eps       ncg     rms          rms(c)
DAV:   1    -0.147890423940E+04   -0.14789E+04   -0.31991E-06   432   0.268E-03    0.125E-03
DAV:   2    -0.147890423951E+04   -0.11149E-06   -0.63390E-07   416   0.126E-03    0.154E-03
DAV:   3    -0.147890423954E+04   -0.31112E-07   -0.21029E-07   408   0.653E-04
   1 F= -.14789042E+04 E0= -.14789042E+04  d E =-.339476E-35

  free  energy   TOTEN  =     -1478.90423954 eV
  energy  without entropy=    -1478.90423954  energy(sigma->0) =    -1478.90423954
```

It has 2 electrons more than the nominal charges would give. It started from the perfect crystal's positions, slightly shaken. In 43 steps F fell by 7.65 eV, E0 ended at −1478.9042 eV, and the largest force ended at 0.374 eV/Å. Its electrons are even in number, and this run had no unpaired spins. The relaxation and the second sampling of k took 119 min of wall time on 16 CPU cores.

Its atoms are O 1 to 72, P 73 to 97, K 98 to 105, Rb 106 to 112 and Tl 113 to 120. These are the relaxed atoms nearest to the defect, and any others that moved far.

| Atom | From the defect (Å) | Offset x, y, z (Å) | Moved (Å) |
|---|---|---|---|
| P77 (the defect's) | 0.00 | 0.00 0.00 0.00 | 0.51 |
| O30 | 1.66 | 0.22 1.56 0.53 | 0.99 |
| O22 | 1.67 | −1.64 −0.11 −0.26 | 1.21 |
| O19 | 1.70 | −0.09 −0.57 1.60 | 0.97 |
| P83 | 2.86 | 1.68 2.21 0.69 | 0.49 |
| P75 | 2.90 | −0.95 −1.79 2.08 | 0.50 |
| O72 | 2.97 | −0.99 1.69 −2.23 | 0.25 |
| P79 | 2.99 | −2.90 −0.27 0.67 | 0.62 |
| O18 | 3.04 | 2.78 −1.05 0.67 | 0.09 |
| O2 | 3.07 | −0.60 −2.84 0.99 | 0.29 |
| O3 | 3.31 | −2.45 −1.33 1.77 | 0.49 |
| O34 | 3.31 | 2.49 2.11 −0.52 | 0.27 |
| O15 | 3.34 | 2.23 1.51 1.98 | 0.33 |
| O14 | 3.40 | −2.90 1.10 1.38 | 0.37 |
| O60 | 3.56 | 0.96 −2.44 −2.40 | 0.39 |
| O62 | 4.07 | 1.37 3.68 1.06 | 0.99 |
| O11 | 4.16 | −0.80 −2.14 3.48 | 0.79 |
| O54 | 4.20 | −4.14 −0.73 0.04 | 0.92 |
| Tl116 | 4.38 | −0.55 2.11 3.80 | 0.37 |
| O10 | 4.86 | −0.42 −4.82 −0.48 | 0.47 |
| O31 | 5.24 | −3.17 3.09 2.80 | 0.41 |
| P96 | 5.44 | 1.34 4.73 2.33 | 0.46 |
| O71 | 5.47 | 1.31 3.92 3.58 | 0.41 |
| O67 | 5.71 | 4.28 2.95 2.36 | 0.37 |

VASP's levels round the last filled one were these, in eV.

```
 k-point     1 :       0.2300    0.2700   -0.2500
  band No.  band energies     occupation
    377      -0.2103      2.00000
    378      -0.1205      2.00000
    379      -0.0442      2.00000
    380      -0.0101      2.00000
    381       0.0368      2.00000
    382       0.1158      2.00000
    383       4.8676      0.00000
    384       5.0547      0.00000
    385       5.3503      0.00000
    386       5.5244      0.00000
    387       5.6379      0.00000
    388       5.7563      0.00000
```

The mean potential at the atoms differs from the perfect cell's so that +0.005 eV is added to each, and the perfect cell's highest filled level, −0.106 eV, is taken away. The shares are from VASP's projections on the atoms.

| Band | Level (eV) | Filling | Atoms spanned | Largest shares |
|---|---|---|---|---|
| 380 | 0.10 | 1.00 | 25.7 | Tl118 10%, Tl120 7%, Tl115 6% |
| 381 | 0.15 | 1.00 | 25.6 | Tl118 9%, Tl114 8%, Tl120 7% |
| 382 | 0.23 | 1.00 | 15.2 | Tl114 17%, Tl113 10%, O8 8% |
| 383 | 4.98 | 0.00 | 3.8 | P77 50%, O19 9%, O30 5% |
| 384 | 5.17 | 0.00 | 9.3 | P77 28%, O22 9%, Tl118 6% |

VASP's potentials at the atoms were these, in eV.

```
       1 -79.0145       2 -79.8799       3 -80.4014       4 -79.0670       5 -76.8045
       6 -77.0114       7 -76.7594       8 -76.8411       9 -77.0708      10 -76.9298
      11 -77.8709      12 -76.7895      13 -78.9315      14 -80.0521      15 -79.5828
      16 -78.8983      17 -76.8236      18 -76.6418      19 -79.9915      20 -76.7828
      21 -76.7219      22 -80.1651      23 -77.1988      24 -76.8146      25 -78.9459
      26 -79.0356      27 -79.1085      28 -78.9625      29 -76.9590      30 -80.0321
      31 -77.0715      32 -76.8245      33 -76.8983      34 -77.5421      35 -76.8376
      36 -76.7050      37 -78.8055      38 -78.9990      39 -78.9369      40 -78.8900
      41 -76.7377      42 -76.7403      43 -76.9720      44 -76.9801      45 -76.7734
      46 -76.8164      47 -76.8062      48 -76.8369      49 -78.9599      50 -79.0016
      51 -79.2358      52 -78.9303      53 -76.8988      54 -78.0574      55 -76.7799
      56 -76.7753      57 -76.8117      58 -76.7355      59 -77.0511      60 -76.7006
      61 -78.8573      62 -79.6959      63 -79.0824      64 -78.8490      65 -76.8519
      66 -76.8392      67 -76.9764      68 -76.6173      69 -76.7561      70 -76.7858
      71 -77.2015      72 -76.6555      73 -92.0627      74 -92.1434      75 -93.5217
      76 -91.8774      77 -92.7575      78 -91.8413      79 -93.6975      80 -92.3060
      81 -91.8685      82 -91.9183      83 -93.2961      84 -91.9137      85 -91.8653
      86 -91.8711      87 -91.8940      88 -91.8788      89 -91.9752      90 -91.8650
      91 -91.8095      92 -92.1314      93 -91.8100      94 -91.8610      95 -91.9416
      96 -92.2440      97 -91.7303      98 -13.9644      99 -13.9520     100 -14.0476
     101 -13.8599     102 -14.2704     103 -13.8451     104 -13.8301     105 -13.7616
     106 -14.3530     107 -14.2770     108 -14.7966     109 -14.2672     110 -14.3818
     111 -14.9643     112 -14.2742     113 -92.3762     114 -92.2826     115 -92.3393
     116 -92.8317     117 -92.5488     118 -92.4086     119 -92.4944     120 -92.3714
```

The point-charge model gives +0.871 eV for the images. Beyond 6.27 Å the 53 far atoms' potentials differ from the model's by −0.063 V, with a scatter of 0.129 V. So E_corr = 0.871 − (+2)(−0.063) = +0.997 eV.

E_defect − E_perfect = −1478.9042 − (−1484.4159) = 5.512 eV.

With the second sampling of k the same atoms gave this.

```
   1 F= -.14788875E+04 E0= -.14788875E+04  d E =-.940401E-35
```

There the difference is −1478.8875 − (−1484.3995) = 5.512 eV. The error bar is √(0.000² + 0.259² + 0.013²), which is rounded to 0.26 eV.

Against the pure elements, with E_F = 0, E_f = 5.512 + (0.997) + (−13.638) − (−8.894) + (+2)(−0.576) = 0.61 ± 0.26 eV. It becomes 0.61 + (−3.80) − (−5.33) = 2.13 eV when O-rich and 0.61 + (−2.42) − (−0.04) = −1.77 eV when O-poor.

Another start, started with one P reduced by two, ended at nearly the same energy, in 86 min of wall time on 16 CPU cores.

```
1 F= -.14789043E+04 E0= -.14789043E+04  d E =-.212595E-31
```

##### Charge +1

VASP printed this energy after each step of the relaxation, in eV, and then these last iterations.

```
   1 F= -.14702772E+04 E0= -.14702749E+04  d E =-.462375E-02  mag=     1.0000
   1 F= -.14711426E+04 E0= -.14711418E+04  d E =-.147114E+04  mag=     1.0005
   2 F= -.14708940E+04 E0= -.14708940E+04  d E =-.147089E+04  mag=     1.0000
   3 F= -.14718253E+04 E0= -.14718253E+04  d E =-.147183E+04  mag=     1.0000
   4 F= -.14728723E+04 E0= -.14728723E+04  d E =-.147287E+04  mag=     1.0000
   5 F= -.14735262E+04 E0= -.14735262E+04  d E =-.147353E+04  mag=     1.0000
   6 F= -.14740339E+04 E0= -.14740339E+04  d E =-.147403E+04  mag=     1.0000
   7 F= -.14742616E+04 E0= -.14742616E+04  d E =-.147426E+04  mag=     1.0000
   8 F= -.14743119E+04 E0= -.14743119E+04  d E =-.147431E+04  mag=     1.0000
   9 F= -.14741706E+04 E0= -.14741706E+04  d E =-.147417E+04  mag=     1.0000
  10 F= -.14746892E+04 E0= -.14746892E+04  d E =-.147469E+04  mag=     1.0000
  11 F= -.14745887E+04 E0= -.14745887E+04  d E =-.147459E+04  mag=     1.0000
  12 F= -.14749810E+04 E0= -.14749810E+04  d E =-.147498E+04  mag=     1.0000
  13 F= -.14753052E+04 E0= -.14753052E+04  d E =-.147531E+04  mag=     1.0000
  14 F= -.14751836E+04 E0= -.14751836E+04  d E =-.147518E+04  mag=     1.0000
  15 F= -.14754844E+04 E0= -.14754844E+04  d E =-.147548E+04  mag=     1.0000
  16 F= -.14756468E+04 E0= -.14756468E+04  d E =-.147565E+04  mag=     1.0000
  17 F= -.14755385E+04 E0= -.14755385E+04  d E =-.147554E+04  mag=     1.0000
  18 F= -.14757133E+04 E0= -.14757133E+04  d E =-.147571E+04  mag=     1.0000
  19 F= -.14756919E+04 E0= -.14756919E+04  d E =-.147569E+04  mag=     1.0000
  20 F= -.14757672E+04 E0= -.14757672E+04  d E =-.147577E+04  mag=     1.0000
  21 F= -.14758008E+04 E0= -.14758008E+04  d E =-.147580E+04  mag=     1.0000
  22 F= -.14757327E+04 E0= -.14757327E+04  d E =-.147573E+04  mag=     1.0000
  23 F= -.14758209E+04 E0= -.14758209E+04  d E =-.147582E+04  mag=     1.0000
  24 F= -.14758206E+04 E0= -.14758206E+04  d E =-.147582E+04  mag=     1.0000
  25 F= -.14758227E+04 E0= -.14758227E+04  d E =-.147582E+04  mag=     1.0000
  26 F= -.14758130E+04 E0= -.14758130E+04  d E =-.147581E+04  mag=     1.0000
  27 F= -.14758109E+04 E0= -.14758109E+04  d E =-.147581E+04  mag=     1.0000
  28 F= -.14757984E+04 E0= -.14757984E+04  d E =-.147580E+04  mag=     1.0000
  29 F= -.14757939E+04 E0= -.14757939E+04  d E =-.147579E+04  mag=     1.0000
  30 F= -.14757784E+04 E0= -.14757784E+04  d E =-.147578E+04  mag=     1.0000
   1 F= -.14757787E+04 E0= -.14757787E+04  d E =-.168463E-18  mag=     1.0000
   1 F= -.14758230E+04 E0= -.14758230E+04  d E =-.242504E-37  mag=     1.0000

       N       E                     dE             d eps       ncg     rms          rms(c)
DAV:   1    -0.147582302741E+04   -0.14758E+04   -0.17900E-04   896   0.243E-02    0.754E-03
DAV:   2    -0.147582303227E+04   -0.48645E-05   -0.29795E-05   864   0.929E-03    0.913E-03
DAV:   3    -0.147582303293E+04   -0.65658E-06   -0.89535E-06   864   0.442E-03
   1 F= -.14758230E+04 E0= -.14758230E+04  d E =-.242504E-37  mag=     1.0000

  free  energy   TOTEN  =     -1475.82303293 eV
  energy  without entropy=    -1475.82303293  energy(sigma->0) =    -1475.82303293
```

It has 3 electrons more than the nominal charges would give. It started from the perfect crystal's positions, with the bonds round one or two ions bent to hold the extra charge, slightly shaken. In 33 steps F fell by 5.55 eV, E0 ended at −1475.8230 eV, and the largest force ended at 0.269 eV/Å. The cell's moment is 1.00 μB. The relaxation and the second sampling of k took 221 min of wall time on 16 CPU cores.

Its atoms are O 1 to 72, P 73 to 97, K 98 to 105, Rb 106 to 112 and Tl 113 to 120. These are the relaxed atoms nearest to the defect, and any others that moved far or hold much spin, with the moments that VASP found in their spheres.

| Atom | From the defect (Å) | Offset x, y, z (Å) | Moved (Å) | Moment (μB) |
|---|---|---|---|---|
| P77 (the defect's) | 0.00 | 0.00 0.00 0.00 | 1.43 | 0.38 |
| O18 | 1.69 | 1.17 −0.43 1.14 | 0.45 | 0.04 |
| O60 | 1.69 | 0.05 −1.34 −1.02 | 0.59 | 0.05 |
| P93 | 3.01 | 0.60 −1.54 −2.51 | 0.30 | 0.01 |
| P91 | 3.04 | 2.72 −0.10 1.35 | 0.29 | 0.01 |
| Tl115 | 3.15 | 2.12 1.51 −1.78 | 0.41 | 0.05 |
| O34 | 3.24 | 1.07 3.02 0.47 | 0.06 | 0.00 |
| O61 | 3.52 | −0.19 −0.61 −3.46 | 0.41 | 0.00 |
| O58 | 3.53 | 3.51 −0.25 0.13 | 0.31 | 0.00 |
| O20 | 3.56 | 2.04 −1.28 −2.62 | 0.27 | 0.00 |
| O68 | 3.57 | −0.53 2.19 −2.77 | 0.14 | 0.00 |
| O2 | 3.66 | −2.09 −2.05 2.20 | 0.10 | 0.00 |
| O50 | 3.70 | 2.86 1.33 1.93 | 0.29 | 0.00 |
| K98 | 3.70 | 1.18 −3.43 0.76 | 0.45 | 0.00 |
| O39 | 4.11 | 3.05 −1.09 2.52 | 0.39 | 0.00 |
| O52 | 4.12 | 0.14 −3.01 −2.82 | 0.40 | 0.00 |
| O57 | 6.09 | 0.66 −2.87 −5.33 | 0.40 | 0.00 |
| O55 | 6.13 | 5.24 0.07 3.19 | 0.30 | 0.00 |
| O47 | 6.54 | 4.35 −2.00 4.46 | 0.36 | 0.00 |
| O41 | 6.59 | −0.17 −5.07 −4.22 | 0.36 | 0.00 |

VASP's levels round the last filled one were these, in eV.

```
 spin component 1
 k-point     1 :       0.2300    0.2700   -0.2500
  band No.  band energies     occupation
    378      -0.1755      1.00000
    379      -0.1039      1.00000
    380      -0.0434      1.00000
    381       0.0049      1.00000
    382       0.0671      1.00000
    383       0.8469      1.00000
    384       4.7386      0.00000
    385       4.8090      0.00000
    386       5.4537      0.00000
    387       5.5804      0.00000
    388       5.6533      0.00000
    389       5.7780      0.00000
 spin component 2
 k-point     1 :       0.2300    0.2700   -0.2500
  band No.  band energies     occupation
    377      -0.2764      1.00000
    378      -0.1570      1.00000
    379      -0.1030      1.00000
    380      -0.0428      1.00000
    381       0.0074      1.00000
    382       0.0682      1.00000
    383       2.7049      0.00000
    384       4.8512      0.00000
    385       5.2578      0.00000
    386       5.4832      0.00000
    387       5.6081      0.00000
    388       5.6764      0.00000
```

The mean potential at the atoms differs from the perfect cell's so that −0.016 eV is added to each, and the perfect cell's highest filled level, −0.106 eV, is taken away. The shares are from VASP's projections on the atoms.

| Spin | Band | Level (eV) | Filling | Atoms spanned | Largest shares |
|---|---|---|---|---|---|
| up | 382 | 0.16 | 1.00 | 11.7 | Tl116 24%, O30 7%, O31 6% |
| up | 383 | 0.94 | 1.00 | 3.6 | P77 47%, Tl115 19%, O60 8% |
| up | 384 | 4.83 | 0.00 | 6.1 | P77 36%, O18 14%, O60 8% |
| up | 385 | 4.90 | 0.00 | 6.7 | P77 33%, O60 12%, Tl115 11% |
| down | 382 | 0.16 | 1.00 | 11.2 | Tl116 25%, O30 8%, O31 6% |
| down | 383 | 2.80 | 0.00 | 2.6 | P77 60%, Tl115 14%, O60 8% |
| down | 384 | 4.94 | 0.00 | 7.1 | P77 33%, O60 10%, O18 10% |

VASP's potentials at the atoms were these, in eV.

```
       1 -79.0739       2 -78.8331       3 -78.8275       4 -79.1212       5 -76.8286
       6 -76.8093       7 -76.8635       8 -77.0465       9 -76.9911      10 -76.8430
      11 -76.6203      12 -77.0112      13 -79.1290      14 -78.8431      15 -79.1377
      16 -79.0156      17 -76.9412      18 -80.1708      19 -76.5319      20 -77.7407
      21 -76.7235      22 -76.6272      23 -76.6954      24 -77.0350      25 -79.0554
      26 -79.0401      27 -78.9486      28 -79.0816      29 -77.0850      30 -76.7694
      31 -76.7501      32 -76.8342      33 -76.7751      34 -76.8494      35 -76.8994
      36 -76.9556      37 -78.9799      38 -79.1912      39 -79.7855      40 -79.0439
      41 -77.1283      42 -76.9555      43 -76.7824      44 -76.9952      45 -76.9114
      46 -76.9006      47 -77.0567      48 -76.9440      49 -79.0259      50 -79.7990
      51 -78.9825      52 -79.6900      53 -77.1197      54 -76.5861      55 -77.0834
      56 -77.0260      57 -77.0825      58 -77.7920      59 -77.0641      60 -80.0912
      61 -79.7687      62 -78.9817      63 -79.0605      64 -79.1585      65 -76.8995
      66 -76.8990      67 -77.0919      68 -76.8181      69 -76.9648      70 -76.8160
      71 -76.8656      72 -76.6785      73 -92.0972      74 -91.8949      75 -91.7013
      76 -92.0926      77 -91.8974      78 -91.8887      79 -91.7238      80 -91.8380
      81 -92.0678      82 -91.9689      83 -91.9076      84 -91.9630      85 -91.9954
      86 -91.9876      87 -92.0388      88 -92.2402      89 -92.0362      90 -92.2338
      91 -93.4611      92 -92.2423      93 -93.4232      94 -92.2090      95 -91.9463
      96 -91.9361      97 -91.8712      98 -14.4782      99 -14.0749     100 -13.9982
     101 -14.0125     102 -14.1001     103 -13.8685     104 -14.1552     105 -13.8472
     106 -14.3722     107 -14.4486     108 -14.1527     109 -14.4280     110 -14.4402
     111 -14.4312     112 -14.5169     113 -92.4618     114 -92.5887     115 -92.8119
     116 -92.2849     117 -92.5116     118 -92.6264     119 -92.4819     120 -92.4177
```

The point-charge model gives +0.218 eV for the images. Beyond 6.27 Å the 53 far atoms' potentials differ from the model's by −0.075 V, with a scatter of 0.081 V. So E_corr = 0.218 − (+1)(−0.075) = +0.293 eV.

E_defect − E_perfect = −1475.8230 − (−1484.4159) = 8.593 eV.

With the second sampling of k the same atoms gave this.

```
   1 F= -.14758052E+04 E0= -.14758052E+04  d E =-.170404E-17  mag=     1.0000
```

There the difference is −1475.8051 − (−1484.3995) = 8.594 eV. The error bar is √(0.002² + 0.081² + 0.006²), which is rounded to 0.08 eV.

Against the pure elements, with E_F = 0, E_f = 8.593 + (0.293) + (−13.638) − (−8.894) + (+1)(−0.576) = 3.57 ± 0.08 eV. It becomes 3.57 + (−3.80) − (−5.33) = 5.09 eV when O-rich and 3.57 + (−2.42) − (−0.04) = 1.19 eV when O-poor.

##### Charge 0

VASP printed this energy after each step of the relaxation, in eV, and then these last iterations.

```
   1 F= -.14721729E+04 E0= -.14721729E+04  d E =-.382921E-26
   1 F= -.14696192E+04 E0= -.14696192E+04  d E =-.146962E+04
   2 F= -.14725961E+04 E0= -.14725961E+04  d E =-.147260E+04
   3 F= -.14719541E+04 E0= -.14719541E+04  d E =-.147195E+04
   4 F= -.14727868E+04 E0= -.14727868E+04  d E =-.147279E+04
   5 F= -.14725743E+04 E0= -.14725743E+04  d E =-.147257E+04
   6 F= -.14728842E+04 E0= -.14728842E+04  d E =-.147288E+04
   7 F= -.14728486E+04 E0= -.14728486E+04  d E =-.147285E+04
   8 F= -.14729354E+04 E0= -.14729354E+04  d E =-.147294E+04
   9 F= -.14729126E+04 E0= -.14729126E+04  d E =-.147291E+04
  10 F= -.14729593E+04 E0= -.14729593E+04  d E =-.147296E+04
  11 F= -.14729658E+04 E0= -.14729658E+04  d E =-.147297E+04
  12 F= -.14729548E+04 E0= -.14729548E+04  d E =-.147295E+04
  13 F= -.14729685E+04 E0= -.14729685E+04  d E =-.147297E+04
  14 F= -.14729282E+04 E0= -.14729282E+04  d E =-.147293E+04
  15 F= -.14729869E+04 E0= -.14729869E+04  d E =-.147299E+04
  16 F= -.14729390E+04 E0= -.14729390E+04  d E =-.147294E+04
  17 F= -.14729850E+04 E0= -.14729850E+04  d E =-.147298E+04
  18 F= -.14729814E+04 E0= -.14729814E+04  d E =-.147298E+04
  19 F= -.14729778E+04 E0= -.14729778E+04  d E =-.147298E+04
  20 F= -.14729681E+04 E0= -.14729681E+04  d E =-.147297E+04
  21 F= -.14729693E+04 E0= -.14729693E+04  d E =-.147297E+04
  22 F= -.14729533E+04 E0= -.14729533E+04  d E =-.147295E+04
   1 F= -.14729532E+04 E0= -.14729532E+04  d E =-.174966E-32
   1 F= -.14729868E+04 E0= -.14729868E+04  d E =-.176689E-32

       N       E                     dE             d eps       ncg     rms          rms(c)
...
DAV:   8    -0.147298675994E+04    0.52107E-02   -0.29416E-02  1096   0.672E-01    0.182E-01
DAV:   9    -0.147298762423E+04   -0.86429E-03   -0.12782E-02   832   0.204E-01    0.218E-01
DAV:  10    -0.147298730260E+04    0.32164E-03   -0.57047E-04   472   0.615E-02    0.166E-01
DAV:  11    -0.147298724641E+04    0.56183E-04   -0.56140E-03   776   0.170E-01    0.136E-01
DAV:  12    -0.147298684650E+04    0.39991E-03   -0.87198E-04   608   0.109E-01    0.813E-02
DAV:  13    -0.147298680207E+04    0.44430E-04   -0.19806E-03   696   0.111E-01
   1 F= -.14729868E+04 E0= -.14729868E+04  d E =-.176689E-32

  free  energy   TOTEN  =     -1472.98680207 eV
  energy  without entropy=    -1472.98680207  energy(sigma->0) =    -1472.98680207
```

It has 4 electrons more than the nominal charges would give. It started from PET-MAD's structure, slightly shaken. In 25 steps F fell by 0.81 eV, E0 ended at −1472.9868 eV, and the largest force ended at 0.278 eV/Å. Its electrons are even in number, and this run had no unpaired spins. The relaxation and the second sampling of k took 58 min of wall time on 16 CPU cores.

Its atoms are O 1 to 72, P 73 to 97, K 98 to 105, Rb 106 to 112 and Tl 113 to 120. These are the relaxed atoms nearest to the defect, and any others that moved far.

| Atom | From the defect (Å) | Offset x, y, z (Å) | Moved (Å) |
|---|---|---|---|
| P77 (the defect's) | 0.00 | 0.00 0.00 0.00 | 0.94 |
| O19 | 1.78 | −0.96 −0.06 1.50 | 1.01 |
| O18 | 1.86 | 1.56 −0.61 0.81 | 0.40 |
| O2 | 2.98 | −1.57 −2.36 0.93 | 0.27 |
| P75 | 2.99 | −1.89 −1.23 1.97 | 0.52 |
| P91 | 3.14 | 3.05 −0.29 0.69 | 0.23 |
| O60 | 3.15 | 0.29 −1.76 −2.59 | 0.27 |
| O15 | 3.35 | 1.34 2.39 1.93 | 0.13 |
| O30 | 3.38 | −0.69 3.23 0.74 | 0.23 |
| P83 | 3.45 | 0.79 3.29 0.68 | 0.14 |
| O22 | 3.47 | −3.39 −0.21 −0.72 | 0.23 |
| K98 | 3.51 | 1.46 −3.16 −0.47 | 0.19 |
| O34 | 3.52 | 1.61 3.09 −0.53 | 0.21 |
| Tl115 | 3.65 | 2.31 1.11 −2.60 | 0.33 |
| O58 | 3.80 | 3.71 −0.58 −0.60 | 0.42 |
| O3 | 3.91 | −3.40 −0.86 1.74 | 0.46 |
| Tl118 | 3.98 | −2.36 −2.15 −2.38 | 0.37 |
| O11 | 4.12 | −1.72 −1.60 3.38 | 0.84 |
| O10 | 4.52 | −1.32 −4.29 −0.56 | 0.43 |
| O57 | 7.31 | −4.81 −2.35 4.98 | 0.34 |
| O41 | 7.93 | 0.69 −5.37 −5.80 | 0.36 |

VASP's levels round the last filled one were these, in eV.

```
 k-point     1 :       0.2300    0.2700   -0.2500
  band No.  band energies     occupation
    378      -0.2241      2.00000
    379      -0.1765      2.00000
    380      -0.1180      2.00000
    381      -0.0345      2.00000
    382      -0.0018      2.00000
    383       3.0391      2.00000
    384       4.9719      0.00000
    385       5.3222      0.00000
    386       5.5228      0.00000
    387       5.6271      0.00000
    388       5.6536      0.00000
    389       5.7249      0.00000
```

The mean potential at the atoms differs from the perfect cell's so that −0.017 eV is added to each, and the perfect cell's highest filled level, −0.106 eV, is taken away. The shares are from VASP's projections on the atoms.

| Band | Level (eV) | Filling | Atoms spanned | Largest shares |
|---|---|---|---|---|
| 383 | 3.13 | 1.00 | 1.9 | P77 73%, O18 6%, O19 5% |
| 384 | 5.06 | 0.00 | 6.7 | P77 29%, Tl115 22%, O19 9% |

E_defect − E_perfect = −1472.9868 − (−1484.4159) = 11.429 eV.

With the second sampling of k the same atoms gave this.

```
   1 F= -.14729716E+04 E0= -.14729716E+04  d E =-.298489E-18
```

There the difference is −1472.9716 − (−1484.3995) = 11.428 eV. The error bar is √(0.001² + 0.006²), which is rounded to 0.01 eV.

Against the pure elements, with E_F = 0, E_f = 11.429 + (−13.638) − (−8.894) = 6.69 ± 0.01 eV. It becomes 6.69 + (−3.80) − (−5.33) = 8.21 eV when O-rich and 6.69 + (−2.42) − (−0.04) = 4.31 eV when O-poor.

##### Its transition levels

Its lowest states cross where E_F = (0.61 − (0.55))/2 = 0.03 eV, from +4 to +2, E_F = (3.57 − (0.61))/1 = 2.95 eV, from +2 to +1 and E_F = (6.69 − (3.57))/1 = 3.12 eV, from +1 to 0.

#### The P-on-Tl antisite, on site Tl1

##### Charge +4, from the atoms of charge +3

VASP printed this energy after each step of the relaxation, in eV, and then these last iterations.

```
   1 F= -.14414682E+04 E0= -.14414628E+04  d E =-.107092E-01
   1 F= -.14409613E+04 E0= -.14409613E+04  d E =-.144096E+04
   2 F= -.14416851E+04 E0= -.14416825E+04  d E =-.144169E+04
   3 F= -.14419627E+04 E0= -.14419627E+04  d E =-.144196E+04
   4 F= -.14418265E+04 E0= -.14418265E+04  d E =-.144183E+04
   5 F= -.14420331E+04 E0= -.14420331E+04  d E =-.144203E+04
   6 F= -.14421201E+04 E0= -.14421201E+04  d E =-.144212E+04
   7 F= -.14418499E+04 E0= -.14418499E+04  d E =-.144185E+04
   8 F= -.14421662E+04 E0= -.14421662E+04  d E =-.144217E+04
   9 F= -.14420546E+04 E0= -.14420546E+04  d E =-.144205E+04
  10 F= -.14422086E+04 E0= -.14422086E+04  d E =-.144221E+04
  11 F= -.14421307E+04 E0= -.14421307E+04  d E =-.144213E+04
  12 F= -.14422239E+04 E0= -.14422239E+04  d E =-.144222E+04
  13 F= -.14421897E+04 E0= -.14421897E+04  d E =-.144219E+04
  14 F= -.14422558E+04 E0= -.14422558E+04  d E =-.144226E+04
  15 F= -.14421938E+04 E0= -.14421938E+04  d E =-.144219E+04
  16 F= -.14422704E+04 E0= -.14422704E+04  d E =-.144227E+04
  17 F= -.14422495E+04 E0= -.14422495E+04  d E =-.144225E+04
  18 F= -.14422755E+04 E0= -.14422755E+04  d E =-.144228E+04
  19 F= -.14422633E+04 E0= -.14422633E+04  d E =-.144226E+04
  20 F= -.14422743E+04 E0= -.14422743E+04  d E =-.144227E+04
  21 F= -.14422449E+04 E0= -.14422449E+04  d E =-.144224E+04
  22 F= -.14422751E+04 E0= -.14422751E+04  d E =-.144228E+04
  23 F= -.14422672E+04 E0= -.14422672E+04  d E =-.144227E+04
   1 F= -.14422671E+04 E0= -.14422671E+04  d E =-.310962E-33

       N       E                     dE             d eps       ncg     rms          rms(c)
DAV:   1    -0.144226716125E+04   -0.14423E+04   -0.13081E-03   672   0.107E-01    0.583E-02
DAV:   2    -0.144226707384E+04    0.87411E-04   -0.38334E-04   440   0.554E-02    0.327E-02
DAV:   3    -0.144226709162E+04   -0.17781E-04   -0.55129E-04   520   0.464E-02    0.260E-02
DAV:   4    -0.144226708648E+04    0.51437E-05   -0.83315E-05   416   0.260E-02
   1 F= -.14422671E+04 E0= -.14422671E+04  d E =-.310962E-33

  free  energy   TOTEN  =     -1442.26708648 eV
  energy  without entropy=    -1442.26708648  energy(sigma->0) =    -1442.26708648
```

At this charge every ion could keep its nominal one. It started from an earlier relaxed structure of charge +3, whose atoms had ended in other places. In 25 steps F fell by 0.80 eV, E0 ended at −1442.2671 eV, and the largest force ended at 0.285 eV/Å. Its electrons are even in number, and this run had no unpaired spins. The relaxation and the second sampling of k took 62 min of wall time on 16 CPU cores.

Its atoms are O 1 to 72, P 73 to 97, K 98 to 105, Rb 106 to 113 and Tl 114 to 120. These are the relaxed atoms nearest to the defect, and any others that moved far.

| Atom | From the defect (Å) | Offset x, y, z (Å) | Moved (Å) |
|---|---|---|---|
| P73 (the defect's) | 0.00 | 0.00 0.00 0.00 | 1.02 |
| O8 | 1.65 | −0.73 −0.71 1.30 | 1.00 |
| O5 | 1.66 | 1.48 −0.65 0.41 | 1.27 |
| O17 | 1.70 | 0.14 1.53 0.74 | 0.62 |
| P78 | 2.91 | 2.89 0.08 0.37 | 0.41 |
| P77 | 3.01 | −2.23 −1.04 1.73 | 0.58 |
| P82 | 3.12 | 0.64 3.01 0.51 | 0.21 |
| O13 | 3.12 | −3.05 −0.31 0.61 | 0.30 |
| O11 | 3.18 | −1.70 1.27 −2.37 | 0.49 |
| O21 | 3.32 | 3.08 0.91 −0.81 | 0.37 |
| O16 | 3.50 | 2.91 0.78 1.77 | 0.69 |
| O35 | 3.61 | 0.72 −2.56 −2.43 | 0.22 |
| O45 | 3.66 | −2.18 −2.78 −0.94 | 0.21 |
| O33 | 3.70 | 0.37 3.59 −0.80 | 0.53 |
| O40 | 3.88 | −2.44 −2.57 1.57 | 0.56 |
| O7 | 3.88 | 1.59 −0.39 −3.52 | 0.38 |
| P84 | 4.00 | 0.77 −1.62 −3.57 | 0.34 |
| O12 | 4.04 | −2.50 −0.64 3.11 | 0.95 |
| K100 | 4.05 | −3.07 2.58 −0.57 | 0.43 |
| Tl114 | 4.08 | −0.92 1.65 3.61 | 0.49 |
| O49 | 4.10 | 3.94 −1.06 0.48 | 0.88 |
| O27 | 4.28 | −0.75 −1.29 −4.01 | 0.36 |
| P81 | 4.35 | 2.95 2.37 2.15 | 0.48 |
| P76 | 4.47 | −1.65 1.99 −3.65 | 0.35 |

VASP's levels round the last filled one were these, in eV.

```
 k-point     1 :       0.2300    0.2700   -0.2500
  band No.  band energies     occupation
    373      -0.3710      2.00000
    374      -0.3319      2.00000
    375      -0.1740      2.00000
    376      -0.0911      2.00000
    377      -0.0741      2.00000
    378       0.0094      2.00000
    379       1.4916      0.00000
    380       4.7791      0.00000
    381       5.0919      0.00000
    382       5.2701      0.00000
    383       5.5401      0.00000
    384       5.6689      0.00000
```

The mean potential at the atoms differs from the perfect cell's so that +0.166 eV is added to each, and the perfect cell's highest filled level, −0.106 eV, is taken away. The shares are from VASP's projections on the atoms.

| Band | Level (eV) | Filling | Atoms spanned | Largest shares |
|---|---|---|---|---|
| 376 | 0.18 | 1.00 | 9.7 | Tl115 26%, Tl119 10%, O68 8% |
| 377 | 0.20 | 1.00 | 18.6 | Tl119 14%, Tl118 9%, Tl117 7% |
| 378 | 0.28 | 1.00 | 7.1 | Tl120 31%, O35 13%, O66 10% |
| 379 | 1.76 | 0.00 | 3.6 | Tl116 50%, O9 11%, O19 8% |
| 380 | 5.05 | 0.00 | 3.6 | P73 50%, O8 13%, O17 8% |

VASP's potentials at the atoms were these, in eV.

```
       1 -79.4994       2 -78.9221       3 -79.0739       4 -79.6719       5 -80.0296
       6 -76.6731       7 -76.5324       8 -80.1494       9 -78.5135      10 -76.6494
      11 -76.7987      12 -77.5906      13 -79.7119      14 -79.2482      15 -79.2882
      16 -79.8910      17 -80.0881      18 -76.7460      19 -77.9661      20 -76.8604
      21 -77.6959      22 -76.8949      23 -77.2032      24 -77.1339      25 -79.8018
      26 -78.8599      27 -78.7746      28 -79.6951      29 -77.1798      30 -78.3151
      31 -78.1883      32 -77.0992      33 -77.6805      34 -77.2449      35 -76.5917
      36 -77.1520      37 -79.0523      38 -79.0264      39 -78.9044      40 -79.5904
      41 -77.0096      42 -76.9342      43 -77.1616      44 -77.2579      45 -76.7770
      46 -77.0165      47 -76.8606      48 -77.1540      49 -79.9398      50 -79.0105
      51 -79.3012      52 -79.1408      53 -77.0462      54 -76.8380      55 -76.6199
      56 -77.2604      57 -77.0351      58 -76.8820      59 -76.8391      60 -76.8809
      61 -79.0264      62 -79.4416      63 -79.3500      64 -78.9798      65 -76.9758
      66 -76.9035      67 -76.8297      68 -76.7657      69 -76.7366      70 -76.7785
      71 -77.9754      72 -76.9136      73 -92.8387      74 -92.7217      75 -91.7811
      76 -92.2643      77 -93.2955      78 -93.4269      79 -91.9738      80 -92.5528
      81 -92.4147      82 -93.4042      83 -92.5817      84 -91.6538      85 -92.2922
      86 -92.0102      87 -92.0666      88 -91.8295      89 -92.4358      90 -92.1503
      91 -91.8816      92 -91.9434      93 -91.9414      94 -91.9365      95 -91.9250
      96 -92.4974      97 -91.9203      98 -13.9754      99 -13.7324     100 -13.8523
     101 -14.0409     102 -14.6085     103 -14.4093     104 -13.7990     105 -14.1613
     106 -14.8411     107 -14.2472     108 -14.0953     109 -14.6036     110 -14.7753
     111 -14.2183     112 -14.3128     113 -14.7302     114 -92.5974     115 -92.3001
     116 -94.5879     117 -92.5457     118 -92.5303     119 -92.3715     120 -92.3198
```

Tl116, 6.4 Å away, lies 2.1 V from the far atoms' median. So the alignment leaves out O9, Tl116, O30, O31 and O71.

The point-charge model gives +3.483 eV for the images. Beyond 6.27 Å the 51 remaining far atoms' potentials differ from the model's by +0.258 V, with a scatter of 0.234 V. So E_corr = 3.483 − (+4)(0.258) = +2.452 eV.

E_defect − E_perfect = −1442.2671 − (−1484.4159) = 42.149 eV.

With the second sampling of k the same atoms gave this.

```
   1 F= -.14422481E+04 E0= -.14422481E+04  d E =-.156745E-34
```

There the difference is −1442.2481 − (−1484.3995) = 42.151 eV. The error bar is √(0.003² + 0.934² + 0.014²), which is rounded to 0.94 eV.

Against the pure elements, with E_F = 0, E_f = 42.149 + (2.452) + (−52.815) − (−8.894) + (+4)(−0.576) = −1.62 ± 0.94 eV. It becomes −1.62 + (−1.49) − (−5.33) = 2.21 eV when O-rich and −1.62 + (−0.11) − (−0.04) = −1.69 eV when O-poor.

##### Charge +4, another start

VASP printed this energy after each step of the relaxation, in eV, and then these last iterations.

```
   1 F= -.14336172E+04 E0= -.14336090E+04  d E =-.163192E-01
   1 F= -.14347684E+04 E0= -.14347645E+04  d E =-.143477E+04
   2 F= -.14361356E+04 E0= -.14361325E+04  d E =-.143614E+04
   3 F= -.14370983E+04 E0= -.14370949E+04  d E =-.143710E+04
   4 F= -.14377931E+04 E0= -.14377908E+04  d E =-.143779E+04
   5 F= -.14383703E+04 E0= -.14383692E+04  d E =-.143837E+04
   6 F= -.14389645E+04 E0= -.14389635E+04  d E =-.143896E+04
   7 F= -.14387580E+04 E0= -.14387578E+04  d E =-.143876E+04
   8 F= -.14399517E+04 E0= -.14399512E+04  d E =-.143995E+04
   9 F= -.14410262E+04 E0= -.14410262E+04  d E =-.144103E+04
  10 F= -.14398931E+04 E0= -.14398931E+04  d E =-.143989E+04
  11 F= -.14413186E+04 E0= -.14413186E+04  d E =-.144132E+04
  12 F= -.14405023E+04 E0= -.14405023E+04  d E =-.144050E+04
  13 F= -.14415458E+04 E0= -.14415458E+04  d E =-.144155E+04
  14 F= -.14412643E+04 E0= -.14412643E+04  d E =-.144126E+04
  15 F= -.14417965E+04 E0= -.14417965E+04  d E =-.144180E+04
  16 F= -.14415154E+04 E0= -.14415154E+04  d E =-.144152E+04
  17 F= -.14419563E+04 E0= -.14419563E+04  d E =-.144196E+04
  18 F= -.14418222E+04 E0= -.14418222E+04  d E =-.144182E+04
  19 F= -.14420751E+04 E0= -.14420751E+04  d E =-.144208E+04
  20 F= -.14421015E+04 E0= -.14421015E+04  d E =-.144210E+04
  21 F= -.14418893E+04 E0= -.14418893E+04  d E =-.144189E+04
  22 F= -.14421808E+04 E0= -.14421808E+04  d E =-.144218E+04
  23 F= -.14419822E+04 E0= -.14419822E+04  d E =-.144198E+04
  24 F= -.14422339E+04 E0= -.14422339E+04  d E =-.144223E+04
  25 F= -.14422668E+04 E0= -.14422668E+04  d E =-.144227E+04
  26 F= -.14421900E+04 E0= -.14421900E+04  d E =-.144219E+04
  27 F= -.14422940E+04 E0= -.14422940E+04  d E =-.144229E+04
  28 F= -.14422738E+04 E0= -.14422738E+04  d E =-.144227E+04
  29 F= -.14423151E+04 E0= -.14423151E+04  d E =-.144232E+04
  30 F= -.14423280E+04 E0= -.14423280E+04  d E =-.144233E+04
  31 F= -.14422980E+04 E0= -.14422980E+04  d E =-.144230E+04
  32 F= -.14423393E+04 E0= -.14423393E+04  d E =-.144234E+04
  33 F= -.14423136E+04 E0= -.14423136E+04  d E =-.144231E+04
  34 F= -.14423443E+04 E0= -.14423443E+04  d E =-.144234E+04
  35 F= -.14423413E+04 E0= -.14423413E+04  d E =-.144234E+04
  36 F= -.14423352E+04 E0= -.14423352E+04  d E =-.144234E+04
  37 F= -.14423360E+04 E0= -.14423360E+04  d E =-.144234E+04
  38 F= -.14423192E+04 E0= -.14423192E+04  d E =-.144232E+04
  39 F= -.14423265E+04 E0= -.14423265E+04  d E =-.144233E+04
   1 F= -.14423265E+04 E0= -.14423265E+04  d E =-.105732E-29
   1 F= -.14423446E+04 E0= -.14423446E+04  d E =-.173317E-28

       N       E                     dE             d eps       ncg     rms          rms(c)
...
DAV:   6    -0.144236360224E+04    0.13354E-01   -0.11232E-01   808   0.713E-01    0.875E-01
DAV:   7    -0.144234950727E+04    0.14095E-01   -0.55279E-02   832   0.639E-01    0.335E-01
DAV:   8    -0.144234460904E+04    0.48982E-02   -0.26240E-02   992   0.608E-01    0.265E-01
DAV:   9    -0.144234518563E+04   -0.57659E-03   -0.20291E-02   816   0.305E-01    0.234E-01
DAV:  10    -0.144234462017E+04    0.56546E-03   -0.23548E-03   784   0.117E-01    0.162E-01
DAV:  11    -0.144234456670E+04    0.53472E-04   -0.18669E-03   776   0.993E-02
   1 F= -.14423446E+04 E0= -.14423446E+04  d E =-.173317E-28

  free  energy   TOTEN  =     -1442.34456670 eV
  energy  without entropy=    -1442.34456670  energy(sigma->0) =    -1442.34456670
```

At this charge every ion could keep its nominal one. It started from the perfect crystal's positions, slightly shaken. In 42 steps F fell by 8.73 eV, E0 ended at −1442.3446 eV, and the largest force ended at 0.244 eV/Å. Its electrons are even in number, and this run had no unpaired spins. The relaxation and the second sampling of k took 64 min of wall time on 16 CPU cores.

Its atoms are O 1 to 72, P 73 to 97, K 98 to 105, Rb 106 to 113 and Tl 114 to 120. These are the relaxed atoms nearest to the defect, and any others that moved far.

| Atom | From the defect (Å) | Offset x, y, z (Å) | Moved (Å) |
|---|---|---|---|
| P73 (the defect's) | 0.00 | 0.00 0.00 0.00 | 0.32 |
| O45 | 1.66 | −0.80 −1.43 −0.31 | 1.54 |
| O5 | 1.70 | 1.54 −0.45 0.55 | 1.01 |
| O8 | 1.70 | −0.57 0.14 1.60 | 1.11 |
| P78 | 2.83 | 2.69 0.67 0.55 | 0.54 |
| P77 | 2.92 | −2.03 −0.22 2.08 | 0.66 |
| O17 | 2.99 | −0.19 2.95 0.47 | 0.46 |
| P86 | 3.00 | −1.46 −2.55 0.59 | 0.87 |
| O35 | 3.04 | 1.24 −1.66 −2.22 | 0.54 |
| O13 | 3.11 | −2.90 0.47 1.00 | 0.31 |
| O21 | 3.26 | 2.88 1.35 −0.72 | 0.43 |
| O16 | 3.27 | 2.27 1.55 1.78 | 0.41 |
| O11 | 3.28 | −1.90 1.71 −2.06 | 0.36 |
| O40 | 3.31 | −2.14 −1.78 1.80 | 0.74 |
| O37 | 3.43 | −0.18 −3.22 1.18 | 0.49 |
| P84 | 3.73 | 1.10 −0.85 −3.46 | 0.38 |
| O27 | 3.85 | −0.47 −0.65 −3.77 | 0.30 |
| O7 | 4.08 | 1.83 0.42 −3.62 | 0.40 |
| O49 | 4.12 | 4.01 −0.06 0.93 | 0.75 |
| O12 | 4.18 | −2.29 0.05 3.49 | 0.97 |
| O65 | 4.19 | −2.42 −3.42 −0.09 | 1.29 |
| P82 | 4.28 | 0.57 4.21 0.54 | 0.41 |
| K100 | 4.37 | −2.79 3.37 −0.14 | 0.30 |
| Tl114 | 4.45 | −0.62 2.54 3.60 | 0.40 |

VASP's levels round the last filled one were these, in eV.

```
 k-point     1 :       0.2300    0.2700   -0.2500
  band No.  band energies     occupation
    373      -0.4627      2.00000
    374      -0.4329      2.00000
    375      -0.3715      2.00000
    376      -0.1926      2.00000
    377      -0.1456      2.00000
    378      -0.0673      2.00000
    379       1.6164      0.00000
    380       4.8778      0.00000
    381       5.0233      0.00000
    382       5.2495      0.00000
    383       5.3662      0.00000
    384       5.4387      0.00000
```

The mean potential at the atoms differs from the perfect cell's so that +0.157 eV is added to each, and the perfect cell's highest filled level, −0.106 eV, is taken away. The shares are from VASP's projections on the atoms.

| Band | Level (eV) | Filling | Atoms spanned | Largest shares |
|---|---|---|---|---|
| 377 | 0.12 | 1.00 | 16.1 | Tl118 16%, Tl120 9%, O10 8% |
| 378 | 0.20 | 1.00 | 7.5 | Tl115 31%, O20 10%, O58 9% |
| 379 | 1.88 | 0.00 | 3.6 | Tl116 50%, O9 8%, O31 8% |
| 380 | 5.14 | 0.00 | 3.4 | P73 53%, O8 9%, O45 6% |
| 381 | 5.29 | 0.00 | 6.2 | Tl119 39%, P73 5%, O65 3% |

VASP's potentials at the atoms were these, in eV.

```
       1 -79.1507       2 -78.7916       3 -78.9843       4 -79.4979       5 -79.9210
       6 -76.6199       7 -76.3361       8 -80.0402       9 -78.0304      10 -76.5683
      11 -76.5134      12 -77.9384      13 -79.8927      14 -79.2054      15 -79.2828
      16 -79.6702      17 -76.8565      18 -76.6509      19 -77.3498      20 -76.9804
      21 -77.4116      22 -76.9767      23 -77.0764      24 -77.0500      25 -79.1822
      26 -78.8262      27 -78.6976      28 -79.0988      29 -77.1149      30 -78.0901
      31 -78.0510      32 -76.8145      33 -77.9128      34 -77.1710      35 -76.6010
      36 -76.8485      37 -80.0326      38 -78.9722      39 -78.9012      40 -80.4020
      41 -77.0572      42 -76.7335      43 -77.0606      44 -77.2197      45 -80.1744
      46 -76.9618      47 -76.8175      48 -77.2709      49 -79.8940      50 -79.0047
      51 -79.2439      52 -79.2286      53 -77.0962      54 -76.8349      55 -76.8178
      56 -77.0723      57 -76.9868      58 -76.9073      59 -76.7803      60 -76.9031
      61 -79.1593      62 -79.3563      63 -79.1732      64 -79.3403      65 -77.9417
      66 -76.8815      67 -76.9202      68 -77.1202      69 -76.9365      70 -76.8679
      71 -77.7866      72 -77.2871      73 -92.7002      74 -92.4859      75 -91.6952
      76 -91.9532      77 -93.5595      78 -93.2676      79 -91.9709      80 -92.4492
      81 -92.2147      82 -92.3291      83 -92.4795      84 -91.5944      85 -91.9273
      86 -93.6170      87 -91.9449      88 -91.8855      89 -92.4295      90 -92.1792
      91 -91.8549      92 -91.9549      93 -92.0242      94 -92.0980      95 -91.9601
      96 -92.3582      97 -92.3419      98 -13.7725      99 -14.0630     100 -13.6073
     101 -14.0445     102 -14.6484     103 -14.0654     104 -13.8841     105 -14.5123
     106 -15.0484     107 -14.1981     108 -14.0548     109 -14.7755     110 -14.7808
     111 -14.1020     112 -14.1906     113 -14.7424     114 -92.5934     115 -92.3112
     116 -94.3614     117 -92.5582     118 -92.5000     119 -92.9327     120 -92.5100
```

Tl116, 6.7 Å away, lies 1.8 V from the far atoms' median. So the alignment leaves out Tl116, O30, O31 and O71.

The point-charge model gives +3.483 eV for the images. Beyond 6.27 Å the 51 remaining far atoms' potentials differ from the model's by +0.231 V, with a scatter of 0.209 V. So E_corr = 3.483 − (+4)(0.231) = +2.560 eV.

E_defect − E_perfect = −1442.3446 − (−1484.4159) = 42.071 eV.

With the second sampling of k the same atoms gave this.

```
   1 F= -.14423236E+04 E0= -.14423236E+04  d E =-.139253E-25
```

There the difference is −1442.3236 − (−1484.3995) = 42.076 eV. The error bar is √(0.005² + 0.838² + 0.006²), which is rounded to 0.84 eV.

Against the pure elements, with E_F = 0, E_f = 42.071 + (2.560) + (−52.815) − (−8.894) + (+4)(−0.576) = −1.59 ± 0.84 eV. It becomes −1.59 + (−1.49) − (−5.33) = 2.24 eV when O-rich and −1.59 + (−0.11) − (−0.04) = −1.66 eV when O-poor. The first start shown for this charge has a formation energy lower by 0.030 eV, and that one counts.

##### Charge +3

VASP printed this energy after each step of the relaxation, in eV, and then these last iterations.

```
   1 F= -.14330257E+04 E0= -.14330198E+04  d E =-.118644E-01  mag=     1.2936
   1 F= -.14344056E+04 E0= -.14344035E+04  d E =-.143441E+04  mag=     1.0404
   2 F= -.14345333E+04 E0= -.14345329E+04  d E =-.143453E+04  mag=     0.9684
   3 F= -.14360026E+04 E0= -.14360017E+04  d E =-.143600E+04  mag=     0.9452
   4 F= -.14374270E+04 E0= -.14374223E+04  d E =-.143743E+04  mag=     0.5379
   5 F= -.14378448E+04 E0= -.14378432E+04  d E =-.143784E+04  mag=     0.5573
   1 F= -.14374175E+04 E0= -.14374152E+04  d E =-.444542E-02  mag=     0.8104
   1 F= -.14386762E+04 E0= -.14386738E+04  d E =-.474599E-02  mag=     1.0274
   1 F= -.14382925E+04 E0= -.14382925E+04  d E =-.769366E-13  mag=     1.0001
   1 F= -.14395368E+04 E0= -.14395362E+04  d E =-.118080E-02  mag=     0.9959
   1 F= -.14404454E+04 E0= -.14404454E+04  d E =-.561769E-11  mag=     0.9996
   1 F= -.14394293E+04 E0= -.14394293E+04  d E =-.585276E-25  mag=     0.9996
   1 F= -.14408178E+04 E0= -.14408178E+04  d E =-.278828E-32  mag=     1.0000
   1 F= -.14406018E+04 E0= -.14406018E+04  d E =-.379321E-17  mag=     0.9999
   1 F= -.14411077E+04 E0= -.14411077E+04  d E =-.703362E-17  mag=     1.0000
   1 F= -.14405344E+04 E0= -.14405344E+04  d E =-.203972E-29  mag=     0.9999
   1 F= -.14411836E+04 E0= -.14411836E+04  d E =-.248362E-11  mag=     0.9999
   1 F= -.14409486E+04 E0= -.14409486E+04  d E =-.106782E-24  mag=     0.9999
   1 F= -.14413460E+04 E0= -.14413460E+04  d E =-.253604E-13  mag=     1.0000
   1 F= -.14414258E+04 E0= -.14414258E+04  d E =-.429281E-13  mag=     1.0000
   1 F= -.14411246E+04 E0= -.14411246E+04  d E =-.225827E-12  mag=     1.0000
   1 F= -.14414637E+04 E0= -.14414637E+04  d E =-.348041E-13  mag=     1.0000
   1 F= -.14414243E+04 E0= -.14414243E+04  d E =-.138025E-31  mag=     1.0000
   1 F= -.14414966E+04 E0= -.14414966E+04  d E =-.112563E-17  mag=     1.0000
   1 F= -.14414468E+04 E0= -.14414468E+04  d E =-.357017E-27  mag=     1.0000
   1 F= -.14415169E+04 E0= -.14415169E+04  d E =-.246900E-14  mag=     1.0000
   1 F= -.14415010E+04 E0= -.14415010E+04  d E =-.328064E-26  mag=     1.0000
   1 F= -.14415061E+04 E0= -.14415061E+04  d E =-.150658E-12  mag=     1.0000
   1 F= -.14414531E+04 E0= -.14414531E+04  d E =-.722380E-18  mag=     1.0000
   1 F= -.14415283E+04 E0= -.14415283E+04  d E =-.618536E-34  mag=     1.0000
   1 F= -.14414724E+04 E0= -.14414724E+04  d E =-.444884E-36  mag=     1.0000
   1 F= -.14415379E+04 E0= -.14415379E+04  d E =-.122213E-12  mag=     1.0000
   1 F= -.14415144E+04 E0= -.14415144E+04  d E =-.100253E-33  mag=     1.0000
   1 F= -.14415324E+04 E0= -.14415324E+04  d E =-.160991E-36  mag=     1.0000
   1 F= -.14415238E+04 E0= -.14415238E+04  d E =-.615144E-11  mag=     1.0000
   1 F= -.14415186E+04 E0= -.14415186E+04  d E =-.316674E-35  mag=     1.0000
   1 F= -.14415083E+04 E0= -.14415083E+04  d E =-.481058E-39  mag=     1.0000
   1 F= -.14414971E+04 E0= -.14414971E+04  d E =-.127593E-13  mag=     1.0000
   1 F= -.14414888E+04 E0= -.14414888E+04  d E =-.174136E-34  mag=     1.0000
   1 F= -.14415378E+04 E0= -.14415378E+04  d E =-.272398E-12  mag=     1.0000

       N       E                     dE             d eps       ncg     rms          rms(c)
...
DAV:   8    -0.144153800680E+04    0.30232E-02   -0.12910E-02  2160   0.483E-01    0.137E-01
DAV:   9    -0.144153847125E+04   -0.46445E-03   -0.76538E-03  1632   0.165E-01    0.168E-01
DAV:  10    -0.144153816989E+04    0.30136E-03   -0.55794E-04   920   0.626E-02    0.122E-01
DAV:  11    -0.144153817731E+04   -0.74165E-05   -0.33165E-03  1576   0.133E-01    0.108E-01
DAV:  12    -0.144153778540E+04    0.39191E-03   -0.85201E-04  1160   0.127E-01    0.600E-02
DAV:  13    -0.144153781927E+04   -0.33873E-04   -0.13523E-03  1400   0.835E-02
   1 F= -.14415378E+04 E0= -.14415378E+04  d E =-.272398E-12  mag=     1.0000

  free  energy   TOTEN  =     -1441.53781927 eV
  energy  without entropy=    -1441.53781927  energy(sigma->0) =    -1441.53781927
```

It has 1 electron more than the nominal charges would give. It started from the perfect crystal's positions, with the bonds round one or two ions bent to hold the extra charge, slightly shaken. In 40 steps F fell by 8.51 eV, E0 ended at −1441.5378 eV, and the largest force ended at 0.367 eV/Å. The cell's moment is 1.00 μB. The relaxation and the second sampling of k took 165 min of wall time on 16 CPU cores.

Its atoms are O 1 to 72, P 73 to 97, K 98 to 105, Rb 106 to 113 and Tl 114 to 120. These are the relaxed atoms nearest to the defect, and any others that moved far or hold much spin, with the moments that VASP found in their spheres.

| Atom | From the defect (Å) | Offset x, y, z (Å) | Moved (Å) | Moment (μB) |
|---|---|---|---|---|
| P73 (the defect's) | 0.00 | 0.00 0.00 0.00 | 0.98 | 0.00 |
| O8 | 1.66 | −0.71 −0.73 1.31 | 0.93 | 0.00 |
| O5 | 1.66 | 1.48 −0.65 0.37 | 1.24 | 0.00 |
| O17 | 1.70 | 0.17 1.52 0.76 | 0.68 | 0.00 |
| P78 | 2.91 | 2.88 0.10 0.39 | 0.39 | 0.00 |
| P77 | 2.99 | −2.22 −1.02 1.71 | 0.53 | 0.00 |
| O13 | 3.06 | −3.00 −0.28 0.58 | 0.29 | 0.00 |
| P82 | 3.12 | 0.64 3.01 0.48 | 0.26 | 0.00 |
| O11 | 3.26 | −1.70 1.12 −2.54 | 0.24 | 0.00 |
| O21 | 3.34 | 3.11 0.92 −0.80 | 0.33 | 0.00 |
| O16 | 3.42 | 2.81 0.81 1.78 | 0.56 | 0.00 |
| O45 | 3.62 | −2.16 −2.74 −0.97 | 0.19 | 0.00 |
| O33 | 3.65 | 0.35 3.53 −0.85 | 0.66 | 0.01 |
| O35 | 3.66 | 0.79 −2.58 −2.47 | 0.17 | 0.00 |
| O40 | 3.86 | −2.45 −2.55 1.54 | 0.49 | 0.00 |
| O12 | 4.03 | −2.50 −0.62 3.10 | 0.89 | 0.00 |
| Tl114 | 4.07 | −0.91 1.68 3.59 | 0.49 | 0.00 |
| O49 | 4.11 | 3.94 −1.02 0.58 | 0.87 | 0.00 |
| O28 | 4.16 | −0.05 3.82 1.65 | 0.31 | 0.00 |
| P81 | 4.35 | 2.94 2.40 2.14 | 0.42 | 0.00 |
| O24 | 4.77 | 2.17 2.59 3.37 | 0.41 | 0.00 |
| O72 | 5.34 | −0.72 −4.27 3.12 | 0.31 | 0.00 |
| O48 | 5.37 | 4.16 −1.36 3.11 | 0.42 | 0.00 |
| P89 | 5.42 | 4.84 −1.64 1.83 | 0.47 | 0.00 |
| Tl116 | 6.39 | −0.86 5.62 −2.91 | 0.22 | 0.38 |

VASP's levels round the last filled one were these, in eV.

```
 spin component 1
 k-point     1 :       0.2300    0.2700   -0.2500
  band No.  band energies     occupation
    374      -0.4013      1.00000
    375      -0.2486      1.00000
    376      -0.1970      1.00000
    377      -0.1157      1.00000
    378      -0.0145      1.00000
    379       0.1246      1.00000
    380       4.6713      0.00000
    381       4.9507      0.00000
    382       5.2457      0.00000
    383       5.5110      0.00000
    384       5.6130      0.00000
    385       5.6859      0.00000
 spin component 2
 k-point     1 :       0.2300    0.2700   -0.2500
  band No.  band energies     occupation
    373      -0.4682      1.00000
    374      -0.3992      1.00000
    375      -0.2452      1.00000
    376      -0.1901      1.00000
    377      -0.1141      1.00000
    378      -0.0137      1.00000
    379       0.8300      0.00000
    380       4.6718      0.00000
    381       4.9516      0.00000
    382       5.2503      0.00000
    383       5.5243      0.00000
    384       5.6190      0.00000
```

The mean potential at the atoms differs from the perfect cell's so that +0.140 eV is added to each, and the perfect cell's highest filled level, −0.106 eV, is taken away. The shares are from VASP's projections on the atoms.

| Spin | Band | Level (eV) | Filling | Atoms spanned | Largest shares |
|---|---|---|---|---|---|
| up | 377 | 0.13 | 1.00 | 11.8 | Tl119 19%, Tl118 15%, O22 10% |
| up | 378 | 0.23 | 1.00 | 6.5 | Tl120 32%, O35 13%, O66 11% |
| up | 379 | 0.37 | 1.00 | 4.7 | Tl116 42%, O9 10%, O30 8% |
| up | 380 | 4.92 | 0.00 | 3.7 | P73 49%, O8 13%, O17 9% |
| up | 381 | 5.20 | 0.00 | 3.9 | P73 48%, O17 11%, O5 8% |
| down | 377 | 0.13 | 1.00 | 11.9 | Tl119 18%, Tl118 15%, O22 10% |
| down | 378 | 0.23 | 1.00 | 6.5 | Tl120 32%, O35 13%, O66 11% |
| down | 379 | 1.08 | 0.00 | 3.6 | Tl116 49%, O9 9%, O31 9% |
| down | 380 | 4.92 | 0.00 | 3.7 | P73 49%, O8 13%, O17 9% |
| down | 381 | 5.20 | 0.00 | 3.8 | P73 48%, O17 11%, O5 8% |

The extra carrier sits on Tl116, 6.4 Å away, so this state is a polaron at a distance from the defect, and a nearer ion might bind it more strongly.

VASP's potentials at the atoms were these, in eV.

```
       1 -79.3856       2 -78.8304       3 -78.9300       4 -79.5051       5 -80.1412
       6 -76.6786       7 -76.5843       8 -80.2497       9 -77.6017      10 -76.6847
      11 -76.5603      12 -77.7587      13 -79.7834      14 -79.1165      15 -79.1805
      16 -79.9298      17 -80.1731      18 -76.7815      19 -77.0457      20 -77.0073
      21 -77.7790      22 -76.8909      23 -77.0092      24 -77.2265      25 -79.8936
      26 -78.8573      27 -78.7999      28 -79.7831      29 -77.1003      30 -77.7470
      31 -77.6743      32 -77.0869      33 -77.7239      34 -77.1042      35 -76.6422
      36 -77.2043      37 -79.0945      38 -79.0437      39 -78.9846      40 -79.6775
      41 -77.1209      42 -76.9383      43 -77.0273      44 -77.3537      45 -76.8854
      46 -77.0362      47 -76.8659      48 -77.2518      49 -80.0114      50 -79.0412
      51 -79.1481      52 -79.2768      53 -77.0378      54 -76.7457      55 -76.7277
      56 -77.3367      57 -77.0805      58 -77.0054      59 -76.8746      60 -76.9013
      61 -79.0573      62 -79.2755      63 -79.2064      64 -79.0611      65 -77.0742
      66 -76.8883      67 -76.8481      68 -76.9259      69 -76.8276      70 -76.8414
      71 -77.4425      72 -76.9673      73 -92.9544      74 -92.3890      75 -91.7817
      76 -91.8528      77 -93.4189      78 -93.5143      79 -91.9072      80 -92.2975
      81 -92.4906      82 -93.4854      83 -92.3374      84 -91.7054      85 -92.3155
      86 -92.1084      87 -92.0631      88 -91.8961      89 -92.4908      90 -92.2356
      91 -91.9613      92 -91.9697      93 -92.0366      94 -91.9964      95 -91.9260
      96 -92.2358      97 -92.0171      98 -14.1169      99 -13.7152     100 -14.0005
     101 -14.1093     102 -14.4953     103 -14.2822     104 -13.9055     105 -14.1045
     106 -14.9990     107 -14.2457     108 -14.0974     109 -14.6173     110 -14.8644
     111 -14.2494     112 -14.2287     113 -14.6515     114 -92.7176     115 -92.4465
     116 -93.4500     117 -92.6795     118 -92.5593     119 -92.4775     120 -92.3736
```

The point-charge model gives +1.959 eV for the images. Beyond 6.27 Å the 55 far atoms' potentials differ from the model's by +0.220 V, with a scatter of 0.241 V. So E_corr = 1.959 − (+3)(0.220) = +1.300 eV.

E_defect − E_perfect = −1441.5378 − (−1484.4159) = 42.878 eV.

With the second sampling of k the same atoms gave this.

```
   1 F= -.14415197E+04 E0= -.14415197E+04  d E =-.336425E-11  mag=     1.0000
```

There the difference is −1441.5197 − (−1484.3995) = 42.880 eV. The error bar is √(0.002² + 0.724² + 0.006²), which is rounded to 0.73 eV.

Against the pure elements, with E_F = 0, E_f = 42.878 + (1.300) + (−52.815) − (−8.894) + (+3)(−0.576) = −1.47 ± 0.73 eV. It becomes −1.47 + (−1.49) − (−5.33) = 2.37 eV when O-rich and −1.47 + (−0.11) − (−0.04) = −1.54 eV when O-poor.

##### Charge +3, another start, from the atoms of charge +4

VASP printed this energy after each step of the relaxation, in eV, and then these last iterations.

```
   1 F= -.14401991E+04 E0= -.14401991E+04  d E =-.251744E-16  mag=     1.0000
   1 F= -.14408675E+04 E0= -.14408675E+04  d E =-.144087E+04  mag=     1.0002
   2 F= -.14402669E+04 E0= -.14402669E+04  d E =-.144027E+04  mag=     1.0001
   3 F= -.14412224E+04 E0= -.14412224E+04  d E =-.144122E+04  mag=     1.0004
   4 F= -.14401861E+04 E0= -.14401861E+04  d E =-.144019E+04  mag=     0.9997
   5 F= -.14413604E+04 E0= -.14413604E+04  d E =-.144136E+04  mag=     0.9999
   6 F= -.14410406E+04 E0= -.14410406E+04  d E =-.144104E+04  mag=     1.0000
   7 F= -.14414365E+04 E0= -.14414365E+04  d E =-.144144E+04  mag=     1.0002
   8 F= -.14413199E+04 E0= -.14413199E+04  d E =-.144132E+04  mag=     1.0000
   9 F= -.14414725E+04 E0= -.14414725E+04  d E =-.144147E+04  mag=     0.9999
  10 F= -.14414380E+04 E0= -.14414380E+04  d E =-.144144E+04  mag=     1.0002
  11 F= -.14414926E+04 E0= -.14414926E+04  d E =-.144149E+04  mag=     1.0000
  12 F= -.14414833E+04 E0= -.14414833E+04  d E =-.144148E+04  mag=     1.0001
  13 F= -.14414916E+04 E0= -.14414916E+04  d E =-.144149E+04  mag=     1.0000
  14 F= -.14414567E+04 E0= -.14414567E+04  d E =-.144146E+04  mag=     1.0000
  15 F= -.14415054E+04 E0= -.14415054E+04  d E =-.144151E+04  mag=     1.0000
  16 F= -.14414773E+04 E0= -.14414773E+04  d E =-.144148E+04  mag=     1.0000
  17 F= -.14415137E+04 E0= -.14415137E+04  d E =-.144151E+04  mag=     1.0000
  18 F= -.14414959E+04 E0= -.14414959E+04  d E =-.144150E+04  mag=     1.0000
  19 F= -.14415130E+04 E0= -.14415130E+04  d E =-.144151E+04  mag=     1.0000
  20 F= -.14414671E+04 E0= -.14414671E+04  d E =-.144147E+04  mag=     1.0000
  21 F= -.14415108E+04 E0= -.14415108E+04  d E =-.144151E+04  mag=     1.0000
  22 F= -.14415044E+04 E0= -.14415044E+04  d E =-.144150E+04  mag=     1.0000
  23 F= -.14415026E+04 E0= -.14415026E+04  d E =-.144150E+04  mag=     1.0000
  24 F= -.14414981E+04 E0= -.14414981E+04  d E =-.144150E+04  mag=     1.0000
   1 F= -.14414981E+04 E0= -.14414981E+04  d E =-.778955E-30  mag=     1.0000
   1 F= -.14415136E+04 E0= -.14415136E+04  d E =-.850427E-28  mag=     1.0000

       N       E                     dE             d eps       ncg     rms          rms(c)
...
DAV:   6    -0.144152691097E+04    0.94483E-02   -0.79361E-02  1632   0.562E-01    0.760E-01
DAV:   7    -0.144151701979E+04    0.98912E-02   -0.48104E-02  1680   0.568E-01    0.322E-01
DAV:   8    -0.144151383788E+04    0.31819E-02   -0.22346E-02  2088   0.554E-01    0.193E-01
DAV:   9    -0.144151421365E+04   -0.37577E-03   -0.89317E-03  1632   0.181E-01    0.163E-01
DAV:  10    -0.144151385406E+04    0.35959E-03   -0.14171E-03  1480   0.864E-02    0.123E-01
DAV:  11    -0.144151362587E+04    0.22819E-03   -0.63050E-04   992   0.795E-02
   1 F= -.14415136E+04 E0= -.14415136E+04  d E =-.850427E-28  mag=     1.0000

  free  energy   TOTEN  =     -1441.51362587 eV
  energy  without entropy=    -1441.51362587  energy(sigma->0) =    -1441.51362587
```

It has 1 electron more than the nominal charges would give. It started from an earlier relaxed structure of charge +4, whose atoms had ended in other places. In 27 steps F fell by 1.31 eV, E0 ended at −1441.5136 eV, and the largest force ended at 0.247 eV/Å. The cell's moment is 1.00 μB. The relaxation and the second sampling of k took 61 min of wall time on 16 CPU cores.

Its atoms are O 1 to 72, P 73 to 97, K 98 to 105, Rb 106 to 113 and Tl 114 to 120. These are the relaxed atoms nearest to the defect, and any others that moved far or hold much spin, with the moments that VASP found in their spheres.

| Atom | From the defect (Å) | Offset x, y, z (Å) | Moved (Å) | Moment (μB) |
|---|---|---|---|---|
| P73 (the defect's) | 0.00 | 0.00 0.00 0.00 | 0.37 | 0.00 |
| O45 | 1.66 | −0.80 −1.42 −0.35 | 1.53 | 0.00 |
| O5 | 1.69 | 1.53 −0.50 0.53 | 1.02 | 0.00 |
| O8 | 1.71 | −0.57 0.08 1.61 | 1.03 | 0.00 |
| P78 | 2.84 | 2.71 0.59 0.60 | 0.49 | 0.00 |
| O17 | 2.87 | −0.04 2.79 0.64 | 0.18 | 0.00 |
| P77 | 2.90 | −2.04 −0.27 2.05 | 0.61 | 0.00 |
| P86 | 3.00 | −1.48 −2.57 0.51 | 0.84 | 0.00 |
| O13 | 3.06 | −2.88 0.43 0.94 | 0.29 | 0.00 |
| O35 | 3.15 | 1.21 −1.82 −2.27 | 0.43 | 0.00 |
| O21 | 3.27 | 2.92 1.34 −0.63 | 0.36 | 0.00 |
| O16 | 3.28 | 2.30 1.39 1.89 | 0.26 | 0.00 |
| O11 | 3.31 | −1.88 1.58 −2.21 | 0.30 | 0.00 |
| O40 | 3.32 | −2.15 −1.83 1.75 | 0.70 | 0.00 |
| O37 | 3.46 | −0.23 −3.28 1.08 | 0.43 | 0.00 |
| O49 | 4.10 | 3.98 −0.21 0.97 | 0.83 | 0.00 |
| O12 | 4.17 | −2.35 0.00 3.45 | 0.89 | 0.00 |
| O65 | 4.18 | −2.45 −3.37 −0.22 | 1.35 | 0.00 |
| Tl114 | 4.40 | −0.60 2.46 3.59 | 0.36 | 0.00 |
| O57 | 4.84 | −4.65 1.22 −0.57 | 0.34 | 0.00 |
| O68 | 5.08 | 1.60 −4.18 2.42 | 0.36 | 0.00 |
| O24 | 5.28 | 2.19 3.19 3.59 | 0.32 | 0.00 |
| P89 | 5.40 | 4.86 −0.80 2.23 | 0.41 | 0.00 |
| O48 | 5.45 | 4.14 −0.54 3.50 | 0.35 | 0.00 |
| Tl116 | 6.78 | −0.68 6.31 −2.39 | 0.11 | 0.39 |

VASP's levels round the last filled one were these, in eV.

```
 spin component 1
 k-point     1 :       0.2300    0.2700   -0.2500
  band No.  band energies     occupation
    374      -0.4762      1.00000
    375      -0.3741      1.00000
    376      -0.2117      1.00000
    377      -0.1583      1.00000
    378      -0.1128      1.00000
    379       0.2434      1.00000
    380       4.7611      0.00000
    381       4.9680      0.00000
    382       5.1877      0.00000
    383       5.3343      0.00000
    384       5.4622      0.00000
    385       5.5142      0.00000
 spin component 2
 k-point     1 :       0.2300    0.2700   -0.2500
  band No.  band energies     occupation
    373      -0.4929      1.00000
    374      -0.4622      1.00000
    375      -0.3672      1.00000
    376      -0.2099      1.00000
    377      -0.1532      1.00000
    378      -0.1046      1.00000
    379       0.8959      0.00000
    380       4.7614      0.00000
    381       4.9685      0.00000
    382       5.1893      0.00000
    383       5.3383      0.00000
    384       5.4658      0.00000
```

The mean potential at the atoms differs from the perfect cell's so that +0.133 eV is added to each, and the perfect cell's highest filled level, −0.106 eV, is taken away. The shares are from VASP's projections on the atoms.

| Spin | Band | Level (eV) | Filling | Atoms spanned | Largest shares |
|---|---|---|---|---|---|
| up | 378 | 0.13 | 1.00 | 11.9 | Tl115 23%, O20 9%, O58 8% |
| up | 379 | 0.48 | 1.00 | 4.7 | Tl116 43%, O31 9%, O30 8% |
| up | 380 | 5.00 | 0.00 | 3.1 | P73 55%, O8 11%, O5 6% |
| up | 381 | 5.21 | 0.00 | 5.9 | Tl119 40%, P73 4%, O65 3% |
| down | 378 | 0.13 | 1.00 | 10.4 | Tl115 25%, O20 9%, O58 8% |
| down | 379 | 1.14 | 0.00 | 3.7 | Tl116 49%, O31 10%, O30 8% |
| down | 380 | 5.00 | 0.00 | 3.1 | P73 55%, O8 11%, O5 6% |
| down | 381 | 5.21 | 0.00 | 6 | Tl119 40%, P73 4%, O65 3% |

The extra carrier sits on Tl116, 6.8 Å away, so this state is a polaron at a distance from the defect, and a nearer ion might bind it more strongly.

VASP's potentials at the atoms were these, in eV.

```
       1 -79.0840       2 -78.7400       3 -78.9172       4 -79.3170       5 -80.0438
       6 -76.6577       7 -76.4582       8 -80.1027       9 -77.4311      10 -76.6043
      11 -76.5132      12 -78.0529      13 -79.9701      14 -79.1215      15 -79.1753
      16 -79.7368      17 -76.8487      18 -76.7407      19 -76.8238      20 -77.0233
      21 -77.6661      22 -76.9817      23 -76.9414      24 -77.0851      25 -79.1382
      26 -78.8662      27 -78.7271      28 -79.0557      29 -77.0425      30 -77.6032
      31 -77.5338      32 -76.8047      33 -77.1107      34 -77.0889      35 -76.6280
      36 -76.8650      37 -80.0864      38 -79.0507      39 -78.9425      40 -80.4625
      41 -77.1494      42 -76.7852      43 -77.0458      44 -77.3213      45 -80.2022
      46 -77.0076      47 -76.9486      48 -77.2815      49 -79.8662      50 -79.0446
      51 -79.1458      52 -79.3020      53 -77.0862      54 -76.8011      55 -76.8945
      56 -77.1416      57 -77.0267      58 -76.9454      59 -76.7972      60 -76.9253
      61 -79.1482      62 -79.2105      63 -79.1586      64 -79.3874      65 -77.9666
      66 -76.8766      67 -76.8947      68 -77.2009      69 -76.9638      70 -76.9693
      71 -77.4339      72 -77.3543      73 -92.7987      74 -92.2431      75 -91.7134
      76 -91.7463      77 -93.6580      78 -93.3936      79 -91.9509      80 -92.2241
      81 -92.2390      82 -92.0329      83 -92.2839      84 -91.6583      85 -91.9288
      86 -93.6803      87 -91.9887      88 -91.9746      89 -92.4316      90 -92.2519
      91 -91.9137      92 -91.9569      93 -92.0647      94 -92.1177      95 -91.9811
      96 -92.2212      97 -92.4280      98 -13.9539      99 -14.0976     100 -13.7928
     101 -13.9640     102 -14.4708     103 -14.0710     104 -14.1186     105 -14.4178
     106 -15.1290     107 -14.2650     108 -14.0478     109 -14.7144     110 -14.7633
     111 -14.2052     112 -14.2050     113 -14.6139     114 -92.6598     115 -92.4100
     116 -93.3316     117 -92.6205     118 -92.5002     119 -93.0040     120 -92.5415
```

The point-charge model gives +1.959 eV for the images. Beyond 6.27 Å the 57 far atoms' potentials differ from the model's by +0.192 V, with a scatter of 0.221 V. So E_corr = 1.959 − (+3)(0.192) = +1.383 eV.

E_defect − E_perfect = −1441.5136 − (−1484.4159) = 42.902 eV.

With the second sampling of k the same atoms gave this.

```
   1 F= -.14414951E+04 E0= -.14414951E+04  d E =-.753717E-25  mag=     1.0000
```

There the difference is −1441.4951 − (−1484.3995) = 42.904 eV. The error bar is √(0.002² + 0.664² + 0.006²), which is rounded to 0.67 eV.

Against the pure elements, with E_F = 0, E_f = 42.902 + (1.383) + (−52.815) − (−8.894) + (+3)(−0.576) = −1.36 ± 0.67 eV. It becomes −1.36 + (−1.49) − (−5.33) = 2.47 eV when O-rich and −1.36 + (−0.11) − (−0.04) = −1.43 eV when O-poor. The first start shown for this charge has a formation energy lower by 0.107 eV, and that one counts.

##### Charge +2, started with one P reduced by two

VASP printed this energy after each step of the relaxation, in eV, and then these last iterations.

```
   1 F= -.14335023E+04 E0= -.14334978E+04  d E =-.898255E-02
   1 F= -.14397003E+04 E0= -.14397003E+04  d E =-.143970E+04
   2 F= -.14402115E+04 E0= -.14402115E+04  d E =-.144021E+04
   3 F= -.14403655E+04 E0= -.14403655E+04  d E =-.144037E+04
   4 F= -.14406013E+04 E0= -.14406013E+04  d E =-.144060E+04
   5 F= -.14395408E+04 E0= -.14395408E+04  d E =-.143954E+04
   6 F= -.14409313E+04 E0= -.14409313E+04  d E =-.144093E+04
   7 F= -.14407568E+04 E0= -.14407568E+04  d E =-.144076E+04
   8 F= -.14408361E+04 E0= -.14408361E+04  d E =-.144084E+04
   9 F= -.14410598E+04 E0= -.14410598E+04  d E =-.144106E+04
  10 F= -.14410155E+04 E0= -.14410155E+04  d E =-.144102E+04
  11 F= -.14411478E+04 E0= -.14411478E+04  d E =-.144115E+04
  12 F= -.14411104E+04 E0= -.14411104E+04  d E =-.144111E+04
  13 F= -.14411896E+04 E0= -.14411896E+04  d E =-.144119E+04
  14 F= -.14411295E+04 E0= -.14411295E+04  d E =-.144113E+04
  15 F= -.14412058E+04 E0= -.14412058E+04  d E =-.144121E+04
  16 F= -.14411857E+04 E0= -.14411857E+04  d E =-.144119E+04
  17 F= -.14412156E+04 E0= -.14412156E+04  d E =-.144122E+04
  18 F= -.14411980E+04 E0= -.14411980E+04  d E =-.144120E+04
  19 F= -.14412127E+04 E0= -.14412127E+04  d E =-.144121E+04
  20 F= -.14411606E+04 E0= -.14411606E+04  d E =-.144116E+04
  21 F= -.14412128E+04 E0= -.14412128E+04  d E =-.144121E+04
  22 F= -.14412045E+04 E0= -.14412045E+04  d E =-.144120E+04
  23 F= -.14412060E+04 E0= -.14412060E+04  d E =-.144121E+04
  24 F= -.14411913E+04 E0= -.14411913E+04  d E =-.144119E+04
   1 F= -.14411912E+04 E0= -.14411912E+04  d E =-.105970E-26
   1 F= -.14412155E+04 E0= -.14412155E+04  d E =-.118989E-19

       N       E                     dE             d eps       ncg     rms          rms(c)
...
DAV:   5    -0.144124030334E+04    0.31294E-01   -0.22967E-01   848   0.102E+00    0.161E+00
DAV:   6    -0.144122791374E+04    0.12390E-01   -0.62922E-02   816   0.528E-01    0.939E-01
DAV:   7    -0.144121689309E+04    0.11021E-01   -0.57879E-02   832   0.644E-01    0.326E-01
DAV:   8    -0.144121551767E+04    0.13754E-02   -0.20900E-02   936   0.458E-01    0.187E-01
DAV:   9    -0.144121573805E+04   -0.22037E-03   -0.55403E-03   816   0.158E-01    0.120E-01
DAV:  10    -0.144121552317E+04    0.21488E-03   -0.96206E-04   696   0.735E-02
   1 F= -.14412155E+04 E0= -.14412155E+04  d E =-.118989E-19

  free  energy   TOTEN  =     -1441.21552317 eV
  energy  without entropy=    -1441.21552317  energy(sigma->0) =    -1441.21552317
```

It has 2 electrons more than the nominal charges would give. It started from the atoms of charge +3, with that cation's neighbours pushed out. In 27 steps F fell by 7.71 eV, E0 ended at −1441.2155 eV, and the largest force ended at 0.223 eV/Å. Its electrons are even in number, and this run had no unpaired spins. The relaxation and the second sampling of k took 74 min of wall time on 16 CPU cores.

Its atoms are O 1 to 72, P 73 to 97, K 98 to 105, Rb 106 to 113 and Tl 114 to 120. These are the relaxed atoms nearest to the defect, and any others that moved far.

| Atom | From the defect (Å) | Offset x, y, z (Å) | Moved (Å) |
|---|---|---|---|
| P73 (the defect's) | 0.00 | 0.00 0.00 0.00 | 1.01 |
| O8 | 1.65 | −0.71 −0.76 1.28 | 0.86 |
| O5 | 1.66 | 1.48 −0.67 0.35 | 1.25 |
| O17 | 1.69 | 0.17 1.49 0.79 | 0.75 |
| P78 | 2.92 | 2.89 0.08 0.38 | 0.39 |
| P77 | 2.97 | −2.23 −1.05 1.66 | 0.47 |
| O13 | 3.03 | −2.98 −0.29 0.52 | 0.27 |
| P82 | 3.07 | 0.62 2.97 0.45 | 0.32 |
| O11 | 3.34 | −1.71 1.02 −2.68 | 0.14 |
| O21 | 3.36 | 3.14 0.87 −0.82 | 0.29 |
| O16 | 3.40 | 2.79 0.83 1.75 | 0.54 |
| O33 | 3.54 | 0.29 3.41 −0.91 | 0.84 |
| O45 | 3.61 | −2.14 −2.72 −1.04 | 0.18 |
| O35 | 3.73 | 0.78 −2.61 −2.55 | 0.13 |
| O40 | 3.85 | −2.47 −2.57 1.46 | 0.43 |
| O12 | 4.01 | −2.53 −0.66 3.04 | 0.80 |
| Tl114 | 4.03 | −0.92 1.67 3.55 | 0.53 |
| O49 | 4.10 | 3.92 −1.04 0.63 | 0.91 |
| O28 | 4.14 | −0.04 3.82 1.59 | 0.33 |
| P81 | 4.34 | 2.95 2.42 2.06 | 0.41 |
| O24 | 4.76 | 2.19 2.65 3.30 | 0.44 |
| O48 | 5.39 | 4.18 −1.25 3.16 | 0.30 |
| P89 | 5.44 | 4.86 −1.58 1.89 | 0.40 |
| O56 | 5.51 | 4.37 2.78 1.88 | 0.52 |

VASP's levels round the last filled one were these, in eV.

```
 k-point     1 :       0.2300    0.2700   -0.2500
  band No.  band energies     occupation
    374      -0.4383      2.00000
    375      -0.2999      2.00000
    376      -0.2239      2.00000
    377      -0.1607      2.00000
    378      -0.0225      2.00000
    379       0.0008      2.00000
    380       4.5771      0.00000
    381       4.8720      0.00000
    382       5.2003      0.00000
    383       5.4547      0.00000
    384       5.5457      0.00000
    385       5.6603      0.00000
```

The mean potential at the atoms differs from the perfect cell's so that +0.118 eV is added to each, and the perfect cell's highest filled level, −0.106 eV, is taken away. The shares are from VASP's projections on the atoms.

| Band | Level (eV) | Filling | Atoms spanned | Largest shares |
|---|---|---|---|---|
| 378 | 0.20 | 1.00 | 6.2 | Tl120 33%, O35 14%, O66 11% |
| 379 | 0.23 | 1.00 | 6 | Tl116 35%, O71 10%, O30 9% |
| 380 | 4.80 | 0.00 | 3.8 | P73 48%, O8 13%, O17 8% |
| 381 | 5.10 | 0.00 | 3.9 | P73 48%, O17 11%, O5 8% |

VASP's potentials at the atoms were these, in eV.

```
       1 -79.4013       2 -78.7845       3 -78.8386       4 -79.4282       5 -80.2080
       6 -76.6988       7 -76.6415       8 -80.3956       9 -77.1059      10 -76.7345
      11 -76.4964      12 -77.8537      13 -79.8666      14 -78.9505      15 -79.0171
      16 -80.0246      17 -80.3568      18 -76.8415      19 -76.6241      20 -77.0509
      21 -77.8578      22 -76.8947      23 -76.8377      24 -77.2963      25 -79.9700
      26 -78.8575      27 -78.8167      28 -79.9020      29 -77.0585      30 -76.9312
      31 -76.8921      32 -77.1714      33 -77.8421      34 -76.8522      35 -76.6807
      36 -77.2427      37 -79.2175      38 -79.0475      39 -79.0307      40 -79.7666
      41 -77.2214      42 -76.9220      43 -76.7616      44 -77.4646      45 -76.9613
      46 -77.0308      47 -76.9146      48 -77.3003      49 -80.0752      50 -79.0684
      51 -78.9699      52 -79.3179      53 -77.0626      54 -76.6948      55 -76.8139
      56 -77.4892      57 -77.1303      58 -77.1120      59 -76.8676      60 -77.0500
      61 -79.1609      62 -78.9700      63 -79.0386      64 -79.1721      65 -77.1577
      66 -76.8694      67 -76.8273      68 -76.9904      69 -76.8903      70 -76.8351
      71 -76.8465      72 -77.0433      73 -93.0521      74 -92.2143      75 -91.7935
      76 -91.6667      77 -93.5222      78 -93.5898      79 -91.8626      80 -91.9432
      81 -92.5979      82 -93.5903      83 -91.9534      84 -91.7493      85 -92.3962
      86 -92.2076      87 -92.0381      88 -91.9520      89 -92.5498      90 -92.3185
      91 -92.0309      92 -91.9488      93 -92.1379      94 -92.0665      95 -91.9051
      96 -91.8959      97 -92.1171      98 -14.3012      99 -13.7064     100 -14.1816
     101 -14.1288     102 -14.2693     103 -14.1656     104 -14.0735     105 -14.1062
     106 -15.0603     107 -14.2664     108 -14.1531     109 -14.4942     110 -14.9529
     111 -14.3100     112 -14.1918     113 -14.5114     114 -92.8521     115 -92.5310
     116 -92.3437     117 -92.7069     118 -92.6904     119 -92.5586     120 -92.4252
```

The point-charge model gives +0.871 eV for the images. Beyond 6.27 Å the 54 far atoms' potentials differ from the model's by +0.057 V, with a scatter of 0.119 V. So E_corr = 0.871 − (+2)(0.057) = +0.756 eV.

E_defect − E_perfect = −1441.2155 − (−1484.4159) = 43.200 eV.

With the second sampling of k the same atoms gave this.

```
   1 F= -.14411973E+04 E0= -.14411973E+04  d E =-.109622E-19
```

There the difference is −1441.1973 − (−1484.3995) = 43.202 eV. The error bar is √(0.002² + 0.239² + 0.006²), which is rounded to 0.24 eV.

Against the pure elements, with E_F = 0, E_f = 43.200 + (0.756) + (−52.815) − (−8.894) + (+2)(−0.576) = −1.12 ± 0.24 eV. It becomes −1.12 + (−1.49) − (−5.33) = 2.72 eV when O-rich and −1.12 + (−0.11) − (−0.04) = −1.18 eV when O-poor.

##### Charge +2, another start

VASP printed this energy after each step of the relaxation, in eV, and then these last iterations.

```
   1 F= -.14342239E+04 E0= -.14342161E+04  d E =-.156443E-01
   1 F= -.14349692E+04 E0= -.14349661E+04  d E =-.143497E+04
   2 F= -.14361741E+04 E0= -.14361741E+04  d E =-.143617E+04
   3 F= -.14370891E+04 E0= -.14370891E+04  d E =-.143709E+04
   4 F= -.14376807E+04 E0= -.14376807E+04  d E =-.143768E+04
   5 F= -.14381401E+04 E0= -.14381401E+04  d E =-.143814E+04
   6 F= -.14387143E+04 E0= -.14387143E+04  d E =-.143871E+04
   7 F= -.14385586E+04 E0= -.14385586E+04  d E =-.143856E+04
   8 F= -.14394583E+04 E0= -.14394583E+04  d E =-.143946E+04
   9 F= -.14395649E+04 E0= -.14395649E+04  d E =-.143956E+04
  10 F= -.14397062E+04 E0= -.14397062E+04  d E =-.143971E+04
  11 F= -.14382346E+04 E0= -.14382346E+04  d E =-.143823E+04
  12 F= -.14402471E+04 E0= -.14402471E+04  d E =-.144025E+04
  13 F= -.14396208E+04 E0= -.14396208E+04  d E =-.143962E+04
  14 F= -.14405038E+04 E0= -.14405038E+04  d E =-.144050E+04
  15 F= -.14404068E+04 E0= -.14404068E+04  d E =-.144041E+04
  16 F= -.14406829E+04 E0= -.14406829E+04  d E =-.144068E+04
  17 F= -.14405103E+04 E0= -.14405103E+04  d E =-.144051E+04
  18 F= -.14408093E+04 E0= -.14408093E+04  d E =-.144081E+04
  19 F= -.14407681E+04 E0= -.14407681E+04  d E =-.144077E+04
  20 F= -.14408865E+04 E0= -.14408865E+04  d E =-.144089E+04
  21 F= -.14409351E+04 E0= -.14409351E+04  d E =-.144094E+04
  22 F= -.14406137E+04 E0= -.14406137E+04  d E =-.144061E+04
  23 F= -.14409485E+04 E0= -.14409485E+04  d E =-.144095E+04
  24 F= -.14408277E+04 E0= -.14408277E+04  d E =-.144083E+04
  25 F= -.14410029E+04 E0= -.14410029E+04  d E =-.144100E+04
  26 F= -.14410389E+04 E0= -.14410389E+04  d E =-.144104E+04
  27 F= -.14409535E+04 E0= -.14409535E+04  d E =-.144095E+04
  28 F= -.14410713E+04 E0= -.14410713E+04  d E =-.144107E+04
  29 F= -.14410330E+04 E0= -.14410330E+04  d E =-.144103E+04
  30 F= -.14410945E+04 E0= -.14410945E+04  d E =-.144109E+04
  31 F= -.14410991E+04 E0= -.14410991E+04  d E =-.144110E+04
  32 F= -.14410904E+04 E0= -.14410904E+04  d E =-.144109E+04
  33 F= -.14410964E+04 E0= -.14410964E+04  d E =-.144110E+04
  34 F= -.14410739E+04 E0= -.14410739E+04  d E =-.144107E+04
  35 F= -.14411186E+04 E0= -.14411186E+04  d E =-.144112E+04
  36 F= -.14411233E+04 E0= -.14411233E+04  d E =-.144112E+04
  37 F= -.14411108E+04 E0= -.14411108E+04  d E =-.144111E+04
  38 F= -.14411227E+04 E0= -.14411227E+04  d E =-.144112E+04
  39 F= -.14410689E+04 E0= -.14410689E+04  d E =-.144107E+04
  40 F= -.14411262E+04 E0= -.14411262E+04  d E =-.144113E+04
  41 F= -.14411102E+04 E0= -.14411102E+04  d E =-.144111E+04
  42 F= -.14411228E+04 E0= -.14411228E+04  d E =-.144112E+04
  43 F= -.14410764E+04 E0= -.14410764E+04  d E =-.144108E+04
   1 F= -.14411228E+04 E0= -.14411228E+04  d E =-.416270E-11

       N       E                     dE             d eps       ncg     rms          rms(c)
...
DAV:   7    -0.144112848164E+04    0.73218E-02   -0.27043E-02   816   0.467E-01    0.280E-01
DAV:   8    -0.144112256795E+04    0.59137E-02   -0.22840E-02  1120   0.658E-01    0.170E-01
DAV:   9    -0.144112361600E+04   -0.10481E-02   -0.14790E-02   816   0.222E-01    0.235E-01
DAV:  10    -0.144112318545E+04    0.43055E-03   -0.83031E-04   648   0.692E-02    0.178E-01
DAV:  11    -0.144112304133E+04    0.14412E-03   -0.43233E-03   792   0.157E-01    0.113E-01
DAV:  12    -0.144112280909E+04    0.23224E-03   -0.72106E-04   536   0.101E-01
   1 F= -.14411228E+04 E0= -.14411228E+04  d E =-.416270E-11

  free  energy   TOTEN  =     -1441.12280909 eV
  energy  without entropy=    -1441.12280909  energy(sigma->0) =    -1441.12280909
```

It has 2 electrons more than the nominal charges would give. It started from the perfect crystal's positions, slightly shaken. In 45 steps F fell by 6.90 eV, E0 ended at −1441.1228 eV, and the largest force ended at 0.304 eV/Å. Its electrons are even in number, and this run had no unpaired spins. The relaxation and the second sampling of k took 93 min of wall time on 16 CPU cores.

Its atoms are O 1 to 72, P 73 to 97, K 98 to 105, Rb 106 to 113 and Tl 114 to 120. These are the relaxed atoms nearest to the defect, and any others that moved far.

| Atom | From the defect (Å) | Offset x, y, z (Å) | Moved (Å) |
|---|---|---|---|
| P73 (the defect's) | 0.00 | 0.00 0.00 0.00 | 0.40 |
| O45 | 1.67 | −0.81 −1.41 −0.38 | 1.43 |
| O5 | 1.67 | 1.50 −0.53 0.50 | 1.13 |
| O8 | 1.70 | −0.56 0.04 1.61 | 0.91 |
| O17 | 2.80 | 0.10 2.71 0.70 | 0.09 |
| P78 | 2.85 | 2.74 0.49 0.63 | 0.55 |
| P77 | 2.89 | −2.05 −0.30 2.02 | 0.50 |
| P86 | 2.99 | −1.43 −2.59 0.47 | 0.77 |
| O13 | 3.00 | −2.84 0.41 0.89 | 0.26 |
| O11 | 3.26 | −1.78 1.48 −2.31 | 0.30 |
| O35 | 3.29 | 1.22 −1.96 −2.35 | 0.28 |
| O16 | 3.30 | 2.35 1.29 1.93 | 0.30 |
| O21 | 3.30 | 2.99 1.28 −0.57 | 0.39 |
| O40 | 3.31 | −2.15 −1.86 1.70 | 0.58 |
| O37 | 3.40 | −0.15 −3.23 1.06 | 0.40 |
| O49 | 4.08 | 3.93 −0.41 1.00 | 1.06 |
| O12 | 4.17 | −2.39 −0.05 3.41 | 0.73 |
| O65 | 4.19 | −2.37 −3.45 −0.24 | 1.26 |
| Rb106 | 4.22 | 1.58 −1.39 3.65 | 0.35 |
| Tl114 | 4.33 | −0.53 2.40 3.57 | 0.31 |
| O57 | 4.77 | −4.57 1.23 −0.66 | 0.37 |
| O68 | 5.06 | 1.69 −4.13 2.39 | 0.34 |
| P89 | 5.48 | 4.94 −0.82 2.24 | 0.42 |
| O48 | 5.56 | 4.27 −0.54 3.53 | 0.32 |

VASP's levels round the last filled one were these, in eV.

```
 k-point     1 :       0.2300    0.2700   -0.2500
  band No.  band energies     occupation
    374      -0.4439      2.00000
    375      -0.3476      2.00000
    376      -0.1922      2.00000
    377      -0.1583      2.00000
    378      -0.1062      2.00000
    379       0.0376      2.00000
    380       4.6588      0.00000
    381       4.8952      0.00000
    382       5.1445      0.00000
    383       5.2695      0.00000
    384       5.4200      0.00000
    385       5.5046      0.00000
```

The mean potential at the atoms differs from the perfect cell's so that +0.111 eV is added to each, and the perfect cell's highest filled level, −0.106 eV, is taken away. The shares are from VASP's projections on the atoms.

| Band | Level (eV) | Filling | Atoms spanned | Largest shares |
|---|---|---|---|---|
| 378 | 0.11 | 1.00 | 16.1 | Tl115 15%, Tl117 13%, O29 6% |
| 379 | 0.26 | 1.00 | 6.1 | Tl116 35%, O31 10%, O71 10% |
| 380 | 4.88 | 0.00 | 3.2 | P73 54%, O8 12%, O5 6% |
| 381 | 5.11 | 0.00 | 6.5 | Tl119 38%, P73 6%, O65 4% |

VASP's potentials at the atoms were these, in eV.

```
       1 -79.1978       2 -78.7614       3 -78.9127       4 -79.2770       5 -80.1728
       6 -76.6827       7 -76.5500       8 -80.2096       9 -77.0146      10 -76.7060
      11 -76.5177      12 -78.2222      13 -80.0961      14 -78.9979      15 -79.0180
      16 -79.8510      17 -76.9325      18 -76.7656      19 -76.6527      20 -77.0204
      21 -77.7075      22 -76.9957      23 -76.8150      24 -77.2276      25 -79.2346
      26 -78.9171      27 -78.7714      28 -79.1197      29 -76.9826      30 -76.9035
      31 -76.8198      32 -76.8856      33 -76.8470      34 -76.8268      35 -76.6590
      36 -76.9042      37 -80.1711      38 -79.0139      39 -78.9942      40 -80.5509
      41 -77.2553      42 -76.7900      43 -76.7491      44 -77.3347      45 -80.2553
      46 -76.9971      47 -76.9555      48 -77.2251      49 -79.9011      50 -79.0121
      51 -78.9328      52 -79.3695      53 -77.0993      54 -76.7529      55 -76.9307
      56 -77.2504      57 -77.1252      58 -77.0145      59 -76.7820      60 -76.9731
      61 -79.2152      62 -78.9465      63 -78.9841      64 -79.4261      65 -78.1109
      66 -76.8629      67 -76.8720      68 -77.2798      69 -76.9933      70 -76.9984
      71 -76.8416      72 -77.4006      73 -92.8728      74 -92.1077      75 -91.7693
      76 -91.6985      77 -93.7933      78 -93.4918      79 -91.9304      80 -91.9067
      81 -92.3509      82 -91.9931      83 -91.9348      84 -91.7314      85 -92.0059
      86 -93.7996      87 -91.9647      88 -91.9959      89 -92.4303      90 -92.3587
      91 -91.9579      92 -91.9295      93 -92.1144      94 -92.1556      95 -91.9687
      96 -91.8853      97 -92.4939      98 -14.1493      99 -14.1450     100 -13.9934
     101 -13.9616     102 -14.1626     103 -13.9917     104 -14.3162     105 -14.4070
     106 -15.2053     107 -14.2988     108 -14.1148     109 -14.5769     110 -14.9010
     111 -14.3278     112 -14.2024     113 -14.4096     114 -92.7760     115 -92.4645
     116 -92.2760     117 -92.5426     118 -92.5561     119 -93.0897     120 -92.5270
```

The point-charge model gives +0.871 eV for the images. Beyond 6.27 Å the 58 far atoms' potentials differ from the model's by +0.031 V, with a scatter of 0.124 V. So E_corr = 0.871 − (+2)(0.031) = +0.808 eV.

E_defect − E_perfect = −1441.1228 − (−1484.4159) = 43.293 eV.

With the second sampling of k the same atoms gave this.

```
   1 F= -.14411048E+04 E0= -.14411048E+04  d E =-.160009E-23
```

There the difference is −1441.1048 − (−1484.3995) = 43.295 eV. The error bar is √(0.002² + 0.249² + 0.009²), which is rounded to 0.25 eV.

Against the pure elements, with E_F = 0, E_f = 43.293 + (0.808) + (−52.815) − (−8.894) + (+2)(−0.576) = −0.97 ± 0.25 eV. It becomes −0.97 + (−1.49) − (−5.33) = 2.86 eV when O-rich and −0.97 + (−0.11) − (−0.04) = −1.04 eV when O-poor. The first start shown for this charge has a formation energy lower by 0.144 eV, and that one counts.

##### Charge +1

VASP printed this energy after each step of the relaxation, in eV, and then these last iterations.

```
   1 F= -.14336314E+04 E0= -.14336267E+04  d E =-.943614E-02  mag=     1.0000
   1 F= -.14343724E+04 E0= -.14343691E+04  d E =-.143437E+04  mag=     1.0000
   2 F= -.14348726E+04 E0= -.14348726E+04  d E =-.143487E+04  mag=     1.0000
   3 F= -.14358167E+04 E0= -.14358167E+04  d E =-.143582E+04  mag=     1.0000
   4 F= -.14365594E+04 E0= -.14365594E+04  d E =-.143656E+04  mag=     1.0000
   5 F= -.14377082E+04 E0= -.14377082E+04  d E =-.143771E+04  mag=     1.0000
   6 F= -.14371690E+04 E0= -.14371690E+04  d E =-.143717E+04  mag=     1.0000
   7 F= -.14382401E+04 E0= -.14382401E+04  d E =-.143824E+04  mag=     1.0000
   8 F= -.14385601E+04 E0= -.14385601E+04  d E =-.143856E+04  mag=     1.0000
   9 F= -.14376834E+04 E0= -.14376834E+04  d E =-.143768E+04  mag=     1.0000
  10 F= -.14386871E+04 E0= -.14386871E+04  d E =-.143869E+04  mag=     1.0000
  11 F= -.14386223E+04 E0= -.14386223E+04  d E =-.143862E+04  mag=     1.0000
  12 F= -.14388342E+04 E0= -.14388342E+04  d E =-.143883E+04  mag=     1.0000
  13 F= -.14389310E+04 E0= -.14389310E+04  d E =-.143893E+04  mag=     1.0000
  14 F= -.14387651E+04 E0= -.14387651E+04  d E =-.143877E+04  mag=     1.0000
  15 F= -.14390086E+04 E0= -.14390086E+04  d E =-.143901E+04  mag=     1.0000
  16 F= -.14390195E+04 E0= -.14390195E+04  d E =-.143902E+04  mag=     1.0000
  17 F= -.14390144E+04 E0= -.14390144E+04  d E =-.143901E+04  mag=     1.0000
  18 F= -.14389788E+04 E0= -.14389788E+04  d E =-.143898E+04  mag=     1.0000
  19 F= -.14390481E+04 E0= -.14390481E+04  d E =-.143905E+04  mag=     1.0000
  20 F= -.14389565E+04 E0= -.14389565E+04  d E =-.143896E+04  mag=     1.0000
  21 F= -.14390711E+04 E0= -.14390711E+04  d E =-.143907E+04  mag=     1.0000
  22 F= -.14390853E+04 E0= -.14390853E+04  d E =-.143909E+04  mag=     1.0000
  23 F= -.14390668E+04 E0= -.14390668E+04  d E =-.143907E+04  mag=     1.0000
  24 F= -.14390826E+04 E0= -.14390826E+04  d E =-.143908E+04  mag=     1.0000
  25 F= -.14390508E+04 E0= -.14390508E+04  d E =-.143905E+04  mag=     1.0000
  26 F= -.14390881E+04 E0= -.14390881E+04  d E =-.143909E+04  mag=     1.0000
  27 F= -.14390810E+04 E0= -.14390810E+04  d E =-.143908E+04  mag=     1.0000
  28 F= -.14390839E+04 E0= -.14390839E+04  d E =-.143908E+04  mag=     1.0000
  29 F= -.14390746E+04 E0= -.14390746E+04  d E =-.143907E+04  mag=     1.0000
   1 F= -.14390749E+04 E0= -.14390749E+04  d E =-.235015E-28  mag=     1.0000

       N       E                     dE             d eps       ncg     rms          rms(c)
DAV:   1    -0.143907486680E+04   -0.14391E+04   -0.62504E-06   840   0.388E-03    0.198E-03
DAV:   2    -0.143907486692E+04   -0.11328E-06   -0.11420E-06   832   0.179E-03    0.209E-03
DAV:   3    -0.143907486694E+04   -0.25255E-07   -0.35718E-07   832   0.878E-04
   1 F= -.14390749E+04 E0= -.14390749E+04  d E =-.235015E-28  mag=     1.0000

  free  energy   TOTEN  =     -1439.07486694 eV
  energy  without entropy=    -1439.07486694  energy(sigma->0) =    -1439.07486694
```

It has 3 electrons more than the nominal charges would give. It started from the perfect crystal's positions, with the bonds round one or two ions bent to hold the extra charge, slightly shaken. In 31 steps F fell by 5.44 eV, E0 ended at −1439.0749 eV, and the largest force ended at 0.308 eV/Å. The cell's moment is 1.00 μB. The relaxation and the second sampling of k took 339 min of wall time on 16 CPU cores.

Its atoms are O 1 to 72, P 73 to 97, K 98 to 105, Rb 106 to 113 and Tl 114 to 120. These are the relaxed atoms nearest to the defect, and any others that moved far or hold much spin, with the moments that VASP found in their spheres.

| Atom | From the defect (Å) | Offset x, y, z (Å) | Moved (Å) | Moment (μB) |
|---|---|---|---|---|
| P73 (the defect's) | 0.00 | 0.00 0.00 0.00 | 0.87 | 0.41 |
| O35 | 1.71 | 0.42 −0.90 −1.39 | 0.68 | 0.04 |
| O5 | 1.71 | 1.52 −0.10 0.77 | 0.57 | 0.04 |
| P84 | 2.92 | 0.42 −0.32 −2.87 | 0.31 | 0.01 |
| P78 | 2.92 | 2.50 1.14 1.01 | 0.24 | 0.01 |
| O8 | 3.07 | −1.32 0.16 2.76 | 0.15 | 0.01 |
| O45 | 3.13 | −2.66 −1.64 −0.13 | 0.15 | 0.01 |
| O37 | 3.31 | −1.12 −2.73 1.50 | 0.10 | 0.01 |
| O21 | 3.33 | 2.68 1.97 −0.18 | 0.18 | 0.00 |
| O7 | 3.38 | 1.26 0.87 −3.01 | 0.23 | 0.00 |
| O27 | 3.40 | −1.10 −0.18 −3.21 | 0.26 | 0.00 |
| O16 | 3.47 | 1.88 1.82 2.28 | 0.12 | 0.00 |
| O17 | 3.52 | −0.47 3.26 1.25 | 0.10 | 0.00 |
| O11 | 3.54 | −2.13 2.16 −1.82 | 0.09 | 0.00 |
| K105 | 3.72 | 1.68 −3.32 0.12 | 0.41 | 0.00 |
| O26 | 4.15 | 0.98 −1.47 −3.75 | 0.52 | 0.00 |
| O49 | 4.16 | 3.86 0.53 1.48 | 0.43 | 0.00 |
| O70 | 6.58 | 1.31 −2.97 −5.73 | 0.35 | 0.00 |

VASP's levels round the last filled one were these, in eV.

```
 spin component 1
 k-point     1 :       0.2300    0.2700   -0.2500
  band No.  band energies     occupation
    375      -0.3215      1.00000
    376      -0.2493      1.00000
    377      -0.1831      1.00000
    378      -0.1389      1.00000
    379      -0.0688      1.00000
    380       0.6284      1.00000
    381       4.9635      0.00000
    382       5.0095      0.00000
    383       5.3198      0.00000
    384       5.3931      0.00000
    385       5.5523      0.00000
    386       5.6071      0.00000
 spin component 2
 k-point     1 :       0.2300    0.2700   -0.2500
  band No.  band energies     occupation
    374      -0.3962      1.00000
    375      -0.3188      1.00000
    376      -0.2473      1.00000
    377      -0.1809      1.00000
    378      -0.1348      1.00000
    379      -0.0684      1.00000
    380       2.9888      0.00000
    381       5.0785      0.00000
    382       5.2280      0.00000
    383       5.3631      0.00000
    384       5.4233      0.00000
    385       5.5661      0.00000
```

The mean potential at the atoms differs from the perfect cell's so that +0.095 eV is added to each, and the perfect cell's highest filled level, −0.106 eV, is taken away. The shares are from VASP's projections on the atoms.

| Spin | Band | Level (eV) | Filling | Atoms spanned | Largest shares |
|---|---|---|---|---|---|
| up | 379 | 0.13 | 1.00 | 7 | Tl116 33%, O71 11%, O30 9% |
| up | 380 | 0.83 | 1.00 | 2.3 | P73 64%, O35 9%, O5 9% |
| up | 381 | 5.17 | 0.00 | 4.8 | P73 42%, O5 15%, O35 8% |
| up | 382 | 5.21 | 0.00 | 8.7 | P73 28%, Tl120 13%, O35 10% |
| down | 379 | 0.13 | 1.00 | 7.1 | Tl116 32%, O71 11%, O30 9% |
| down | 380 | 3.19 | 0.00 | 1.9 | P73 73%, O35 7%, O5 7% |
| down | 381 | 5.28 | 0.00 | 6.7 | P73 35%, O35 10%, O5 9% |

VASP's potentials at the atoms were these, in eV.

```
       1 -79.1951       2 -79.1846       3 -79.0567       4 -79.4117       5 -80.0538
       6 -77.1642       7 -77.7288       8 -76.8806       9 -77.1612      10 -77.1610
      11 -76.7156      12 -76.8395      13 -78.9520      14 -79.1547      15 -79.1321
      16 -79.8375      17 -76.9076      18 -76.8605      19 -76.8652      20 -77.0701
      21 -77.7674      22 -76.9909      23 -77.0500      24 -77.2052      25 -79.2958
      26 -79.8078      27 -79.7237      28 -79.1310      29 -77.1456      30 -76.9947
      31 -77.1158      32 -76.9623      33 -76.8916      34 -76.9302      35 -80.0238
      36 -77.0143      37 -79.1507      38 -79.0537      39 -79.0527      40 -79.0709
      41 -76.9049      42 -76.9177      43 -76.8793      44 -77.4183      45 -76.9041
      46 -76.9561      47 -76.9532      48 -77.2986      49 -79.9014      50 -79.0685
      51 -79.2636      52 -79.1109      53 -77.1544      54 -76.8572      55 -76.9571
      56 -77.2742      57 -76.7772      58 -76.9364      59 -76.9347      60 -77.0057
      61 -79.1674      62 -79.0891      63 -79.0717      64 -79.2069      65 -77.0417
      66 -77.2686      67 -76.9853      68 -76.9868      69 -77.0488      70 -77.1269
      71 -76.9493      72 -77.0166      73 -91.7421      74 -92.2460      75 -92.2979
      76 -91.9217      77 -91.9633      78 -93.4672      79 -92.0302      80 -92.1765
      81 -92.3772      82 -92.0234      83 -92.0485      84 -93.4117      85 -92.0830
      86 -92.0606      87 -92.0233      88 -92.0354      89 -92.4998      90 -91.9369
      91 -91.9998      92 -92.0597      93 -92.0970      94 -92.1630      95 -92.3510
      96 -92.0107      97 -92.0988      98 -14.3217      99 -13.9367     100 -13.9312
     101 -13.8937     102 -14.2834     103 -14.4141     104 -14.2073     105 -14.6975
     106 -14.7335     107 -14.3878     108 -14.3245     109 -14.5328     110 -14.6395
     111 -14.5188     112 -14.3296     113 -14.5744     114 -92.5360     115 -92.6459
     116 -92.4418     117 -92.6780     118 -92.7363     119 -92.8307     120 -92.6534
```

The point-charge model gives +0.218 eV for the images. Beyond 6.27 Å the 48 far atoms' potentials differ from the model's by +0.044 V, with a scatter of 0.073 V. So E_corr = 0.218 − (+1)(0.044) = +0.174 eV.

E_defect − E_perfect = −1439.0749 − (−1484.4159) = 45.341 eV.

With the second sampling of k the same atoms gave this.

```
   1 F= -.14390558E+04 E0= -.14390558E+04  d E =-.477020E-18  mag=     1.0000
```

There the difference is −1439.0558 − (−1484.3995) = 45.344 eV. The error bar is √(0.003² + 0.073² + 0.019²), which is rounded to 0.08 eV.

Against the pure elements, with E_F = 0, E_f = 45.341 + (0.174) + (−52.815) − (−8.894) + (+1)(−0.576) = 1.02 ± 0.08 eV. It becomes 1.02 + (−1.49) − (−5.33) = 4.85 eV when O-rich and 1.02 + (−0.11) − (−0.04) = 0.95 eV when O-poor.

##### Charge 0

VASP printed this energy after each step of the relaxation, in eV, and then these last iterations.

```
   1 F= -.14358089E+04 E0= -.14358089E+04  d E =-.375852E-39
   1 F= -.14332414E+04 E0= -.14332414E+04  d E =-.143324E+04
   2 F= -.14361594E+04 E0= -.14361594E+04  d E =-.143616E+04
   3 F= -.14355014E+04 E0= -.14355014E+04  d E =-.143550E+04
   4 F= -.14363053E+04 E0= -.14363053E+04  d E =-.143631E+04
   5 F= -.14361700E+04 E0= -.14361700E+04  d E =-.143617E+04
   6 F= -.14363882E+04 E0= -.14363882E+04  d E =-.143639E+04
   7 F= -.14363206E+04 E0= -.14363206E+04  d E =-.143632E+04
   8 F= -.14364269E+04 E0= -.14364269E+04  d E =-.143643E+04
   9 F= -.14363975E+04 E0= -.14363975E+04  d E =-.143640E+04
  10 F= -.14364451E+04 E0= -.14364451E+04  d E =-.143645E+04
  11 F= -.14364394E+04 E0= -.14364394E+04  d E =-.143644E+04
  12 F= -.14364454E+04 E0= -.14364454E+04  d E =-.143645E+04
  13 F= -.14364245E+04 E0= -.14364245E+04  d E =-.143642E+04
  14 F= -.14364519E+04 E0= -.14364519E+04  d E =-.143645E+04
  15 F= -.14364368E+04 E0= -.14364368E+04  d E =-.143644E+04
  16 F= -.14364471E+04 E0= -.14364471E+04  d E =-.143645E+04
  17 F= -.14364151E+04 E0= -.14364151E+04  d E =-.143642E+04
  18 F= -.14364541E+04 E0= -.14364541E+04  d E =-.143645E+04
  19 F= -.14364396E+04 E0= -.14364396E+04  d E =-.143644E+04
  20 F= -.14364530E+04 E0= -.14364530E+04  d E =-.143645E+04
  21 F= -.14364101E+04 E0= -.14364101E+04  d E =-.143641E+04
   1 F= -.14364530E+04 E0= -.14364530E+04  d E =-.356801E-29

       N       E                     dE             d eps       ncg     rms          rms(c)
...
DAV:   5    -0.143646531448E+04    0.17749E-01   -0.15521E-01   816   0.912E-01    0.748E-01
DAV:   6    -0.143645805835E+04    0.72561E-02   -0.53602E-02   816   0.520E-01    0.340E-01
DAV:   7    -0.143645467154E+04    0.33868E-02   -0.12723E-02   824   0.311E-01    0.164E-01
DAV:   8    -0.143645287573E+04    0.17958E-02   -0.84929E-03  1040   0.368E-01    0.108E-01
DAV:   9    -0.143645313879E+04   -0.26306E-03   -0.47193E-03   816   0.131E-01    0.126E-01
DAV:  10    -0.143645303995E+04    0.98844E-04   -0.22651E-04   440   0.373E-02
   1 F= -.14364530E+04 E0= -.14364530E+04  d E =-.356801E-29

  free  energy   TOTEN  =     -1436.45303995 eV
  energy  without entropy=    -1436.45303995  energy(sigma->0) =    -1436.45303995
```

It has 4 electrons more than the nominal charges would give. It started from PET-MAD's structure, slightly shaken. In 23 steps F fell by 0.64 eV, E0 ended at −1436.4530 eV, and the largest force ended at 0.236 eV/Å. Its electrons are even in number, and this run had no unpaired spins. The relaxation and the second sampling of k took 191 min of wall time on 16 CPU cores.

Its atoms are O 1 to 72, P 73 to 97, K 98 to 105, Rb 106 to 113 and Tl 114 to 120. These are the relaxed atoms nearest to the defect, and any others that moved far.

| Atom | From the defect (Å) | Offset x, y, z (Å) | Moved (Å) |
|---|---|---|---|
| P73 (the defect's) | 0.00 | 0.00 0.00 0.00 | 1.21 |
| O5 | 1.84 | 1.67 −0.07 0.77 | 0.42 |
| O35 | 1.84 | 0.44 −0.94 −1.52 | 0.55 |
| P84 | 2.91 | 0.33 −0.22 −2.89 | 0.31 |
| P78 | 2.92 | 2.44 1.25 1.02 | 0.24 |
| K105 | 3.30 | 1.28 −3.03 0.25 | 0.29 |
| O27 | 3.36 | −1.22 −0.01 −3.13 | 0.31 |
| O16 | 3.40 | 1.68 1.93 2.24 | 0.20 |
| O21 | 3.43 | 2.68 2.13 −0.12 | 0.29 |
| O7 | 3.43 | 1.16 0.97 −3.08 | 0.34 |
| O37 | 3.50 | −1.55 −2.65 1.68 | 0.19 |
| O8 | 3.55 | −1.74 0.22 3.09 | 0.12 |
| O45 | 3.55 | −3.16 −1.61 0.06 | 0.33 |
| O11 | 3.77 | −2.45 2.33 −1.65 | 0.10 |

VASP's levels round the last filled one were these, in eV.

```
 k-point     1 :       0.2300    0.2700   -0.2500
  band No.  band energies     occupation
    375      -0.3468      2.00000
    376      -0.2879      2.00000
    377      -0.2446      2.00000
    378      -0.1686      2.00000
    379      -0.1295      2.00000
    380       2.5803      2.00000
    381       5.0132      0.00000
    382       5.2167      0.00000
    383       5.3738      0.00000
    384       5.4855      0.00000
    385       5.5207      0.00000
    386       5.5920      0.00000
```

The mean potential at the atoms differs from the perfect cell's so that +0.110 eV is added to each, and the perfect cell's highest filled level, −0.106 eV, is taken away. The shares are from VASP's projections on the atoms.

| Band | Level (eV) | Filling | Atoms spanned | Largest shares |
|---|---|---|---|---|
| 380 | 2.80 | 1.00 | 1.8 | P73 75%, O5 7%, O35 6% |
| 381 | 5.23 | 0.00 | 6.9 | P73 29%, Tl120 21%, O35 10% |

E_defect − E_perfect = −1436.4530 − (−1484.4159) = 47.963 eV.

With the second sampling of k the same atoms gave this.

```
   1 F= -.14364344E+04 E0= -.14364344E+04  d E =-.249238E-30
```

There the difference is −1436.4344 − (−1484.3995) = 47.965 eV. The error bar is √(0.002² + 0.007²), which is rounded to 0.01 eV.

Against the pure elements, with E_F = 0, E_f = 47.963 + (−52.815) − (−8.894) = 4.04 ± 0.01 eV. It becomes 4.04 + (−1.49) − (−5.33) = 7.88 eV when O-rich and 4.04 + (−0.11) − (−0.04) = 3.98 eV when O-poor.

##### Its transition levels

Its lowest states cross where E_F = (−1.47 − (−1.62))/1 = 0.15 eV, from +4 to +3, E_F = (−1.12 − (−1.47))/1 = 0.35 eV, from +3 to +2, E_F = (1.02 − (−1.12))/1 = 2.13 eV, from +2 to +1 and E_F = (4.04 − (1.02))/1 = 3.02 eV, from +1 to 0.

#### The O vacancy, on site O26

##### Charge +2

VASP printed this energy after each step of the relaxation, in eV, and then these last iterations.

```
   1 F= -.14733042E+04 E0= -.14733017E+04  d E =-.499949E-02
   1 F= -.14738336E+04 E0= -.14738318E+04  d E =-.147383E+04
   2 F= -.14740042E+04 E0= -.14740042E+04  d E =-.147400E+04
   3 F= -.14740856E+04 E0= -.14740856E+04  d E =-.147409E+04
   4 F= -.14741290E+04 E0= -.14741290E+04  d E =-.147413E+04
   5 F= -.14743487E+04 E0= -.14743487E+04  d E =-.147435E+04
   6 F= -.14739978E+04 E0= -.14739978E+04  d E =-.147400E+04
   7 F= -.14746021E+04 E0= -.14746021E+04  d E =-.147460E+04
   8 F= -.14747748E+04 E0= -.14747748E+04  d E =-.147477E+04
   9 F= -.14741992E+04 E0= -.14741992E+04  d E =-.147420E+04
  10 F= -.14750408E+04 E0= -.14750408E+04  d E =-.147504E+04
  11 F= -.14748393E+04 E0= -.14748393E+04  d E =-.147484E+04
  12 F= -.14750981E+04 E0= -.14750981E+04  d E =-.147510E+04
  13 F= -.14749123E+04 E0= -.14749123E+04  d E =-.147491E+04
  14 F= -.14752054E+04 E0= -.14752054E+04  d E =-.147521E+04
  15 F= -.14750231E+04 E0= -.14750231E+04  d E =-.147502E+04
  16 F= -.14752516E+04 E0= -.14752516E+04  d E =-.147525E+04
  17 F= -.14752701E+04 E0= -.14752701E+04  d E =-.147527E+04
  18 F= -.14752601E+04 E0= -.14752601E+04  d E =-.147526E+04
  19 F= -.14752732E+04 E0= -.14752732E+04  d E =-.147527E+04
  20 F= -.14752144E+04 E0= -.14752144E+04  d E =-.147521E+04
  21 F= -.14753158E+04 E0= -.14753158E+04  d E =-.147532E+04
  22 F= -.14753328E+04 E0= -.14753328E+04  d E =-.147533E+04
  23 F= -.14753136E+04 E0= -.14753136E+04  d E =-.147531E+04
  24 F= -.14753355E+04 E0= -.14753355E+04  d E =-.147534E+04
  25 F= -.14752791E+04 E0= -.14752791E+04  d E =-.147528E+04
  26 F= -.14753671E+04 E0= -.14753671E+04  d E =-.147537E+04
  27 F= -.14753785E+04 E0= -.14753785E+04  d E =-.147538E+04
  28 F= -.14753592E+04 E0= -.14753592E+04  d E =-.147536E+04
  29 F= -.14753879E+04 E0= -.14753879E+04  d E =-.147539E+04
  30 F= -.14753235E+04 E0= -.14753235E+04  d E =-.147532E+04
  31 F= -.14753978E+04 E0= -.14753978E+04  d E =-.147540E+04
  32 F= -.14754041E+04 E0= -.14754041E+04  d E =-.147540E+04
  33 F= -.14753993E+04 E0= -.14753993E+04  d E =-.147540E+04
  34 F= -.14754073E+04 E0= -.14754073E+04  d E =-.147541E+04
  35 F= -.14753783E+04 E0= -.14753783E+04  d E =-.147538E+04
  36 F= -.14754152E+04 E0= -.14754152E+04  d E =-.147542E+04
  37 F= -.14754203E+04 E0= -.14754203E+04  d E =-.147542E+04
  38 F= -.14754196E+04 E0= -.14754196E+04  d E =-.147542E+04
  39 F= -.14754285E+04 E0= -.14754285E+04  d E =-.147543E+04
  40 F= -.14754512E+04 E0= -.14754512E+04  d E =-.147545E+04
  41 F= -.14755164E+04 E0= -.14755164E+04  d E =-.147552E+04
  42 F= -.14755677E+04 E0= -.14755677E+04  d E =-.147557E+04
  43 F= -.14755901E+04 E0= -.14755901E+04  d E =-.147559E+04
  44 F= -.14756587E+04 E0= -.14756587E+04  d E =-.147566E+04
  45 F= -.14755298E+04 E0= -.14755298E+04  d E =-.147553E+04
  46 F= -.14757630E+04 E0= -.14757630E+04  d E =-.147576E+04
  47 F= -.14758950E+04 E0= -.14758950E+04  d E =-.147590E+04
  48 F= -.14759749E+04 E0= -.14759749E+04  d E =-.147597E+04
  49 F= -.14759809E+04 E0= -.14759809E+04  d E =-.147598E+04
  50 F= -.14759443E+04 E0= -.14759443E+04  d E =-.147594E+04
  51 F= -.14761282E+04 E0= -.14761282E+04  d E =-.147613E+04
  52 F= -.14758957E+04 E0= -.14758957E+04  d E =-.147590E+04
  53 F= -.14762110E+04 E0= -.14762110E+04  d E =-.147621E+04
  54 F= -.14760049E+04 E0= -.14760049E+04  d E =-.147600E+04
  55 F= -.14762075E+04 E0= -.14762075E+04  d E =-.147621E+04
  56 F= -.14761726E+04 E0= -.14761726E+04  d E =-.147617E+04
  57 F= -.14762620E+04 E0= -.14762620E+04  d E =-.147626E+04
  58 F= -.14761722E+04 E0= -.14761722E+04  d E =-.147617E+04
  59 F= -.14762748E+04 E0= -.14762748E+04  d E =-.147627E+04
   1 F= -.14762748E+04 E0= -.14762748E+04  d E =-.104434E-32

       N       E                     dE             d eps       ncg     rms          rms(c)
DAV:   1    -0.147627479827E+04   -0.14763E+04   -0.78628E-04   576   0.964E-02    0.419E-02
DAV:   2    -0.147627475543E+04    0.42833E-04   -0.26063E-04   416   0.441E-02    0.289E-02
DAV:   3    -0.147627476392E+04   -0.84873E-05   -0.37677E-04   472   0.386E-02    0.207E-02
DAV:   4    -0.147627475721E+04    0.67056E-05   -0.68330E-05   416   0.232E-02
   1 F= -.14762748E+04 E0= -.14762748E+04  d E =-.104434E-32

  free  energy   TOTEN  =     -1476.27475721 eV
  energy  without entropy=    -1476.27475721  energy(sigma->0) =    -1476.27475721
```

At this charge every ion could keep its nominal one. It started from the perfect crystal's positions, slightly shaken. In 61 steps F fell by 2.97 eV, E0 ended at −1476.2748 eV, and the largest force ended at 0.495 eV/Å. The relaxation hadn't ended, with about 0.18 eV still to gain, so the energy is an upper bound. Its electrons are even in number, and this run had no unpaired spins. The relaxation and the second sampling of k took 166 min of wall time on 16 CPU cores.

Its atoms are O 1 to 71, P 72 to 95, K 96 to 103, Rb 104 to 111 and Tl 112 to 119. These are the relaxed atoms nearest to the defect, and any others that moved far.

| Atom | From the defect (Å) | Offset x, y, z (Å) | Moved (Å) |
|---|---|---|---|
| O69 | 0.80 | 0.45 −0.31 −0.58 | 1.89 |
| P93 | 1.20 | −0.42 −1.08 0.32 | 0.89 |
| O34 | 1.90 | −0.53 −0.22 1.82 | 0.66 |
| O65 | 2.31 | −1.80 −1.44 −0.08 | 0.43 |
| P82 | 2.41 | −0.91 1.30 1.82 | 0.84 |
| O50 | 2.59 | 0.23 −2.40 0.94 | 0.17 |
| O7 | 2.61 | 0.14 2.22 1.37 | 0.23 |
| O26 | 2.84 | −2.28 1.30 1.07 | 0.37 |
| O10 | 2.85 | −1.82 1.65 −1.43 | 0.24 |
| K96 | 2.97 | 0.94 2.45 −1.39 | 0.15 |
| O30 | 3.15 | 2.48 −1.31 1.42 | 0.17 |
| P73 | 3.45 | −2.73 2.09 −0.34 | 0.14 |
| P78 | 3.46 | 1.80 −2.63 1.34 | 0.14 |
| Rb107 | 3.64 | 3.21 −0.88 −1.46 | 0.09 |
| Tl119 | 4.37 | −2.82 −2.38 2.35 | 0.34 |
| O12 | 4.50 | 2.45 1.02 −3.64 | 0.68 |
| O44 | 5.24 | −3.26 0.05 4.11 | 0.40 |
| O5 | 5.43 | 0.70 1.26 5.23 | 0.35 |
| P75 | 5.81 | 2.84 0.70 −5.02 | 0.43 |
| O39 | 5.90 | 2.47 −0.83 −5.29 | 0.32 |
| O8 | 6.97 | 4.31 0.92 −5.41 | 0.78 |

These pairs are much closer than any of their kind in the perfect crystal: Tl–P at 2.62 Å.

VASP's levels round the last filled one were these, in eV.

```
 k-point     1 :       0.2300    0.2700   -0.2500
  band No.  band energies     occupation
    375      -0.3697      2.00000
    376      -0.2671      2.00000
    377      -0.1931      2.00000
    378      -0.1417      2.00000
    379      -0.0220      2.00000
    380       0.0980      2.00000
    381       1.9380      0.00000
    382       4.7873      0.00000
    383       5.0588      0.00000
    384       5.3148      0.00000
    385       5.4962      0.00000
    386       5.5786      0.00000
```

The mean potential at the atoms differs from the perfect cell's so that +0.072 eV is added to each, and the perfect cell's highest filled level, −0.106 eV, is taken away. The shares are from VASP's projections on the atoms.

| Band | Level (eV) | Filling | Atoms spanned | Largest shares |
|---|---|---|---|---|
| 379 | 0.16 | 1.00 | 8.4 | Tl114 29%, O20 9%, O28 8% |
| 380 | 0.28 | 1.00 | 5.8 | Tl115 36%, O70 11%, O29 10% |
| 381 | 2.12 | 0.00 | 4.8 | Tl112 38%, P82 21%, O8 10% |
| 382 | 4.96 | 0.00 | 3.8 | Tl118 50%, Rb108 5%, O55 5% |
| 383 | 5.24 | 0.00 | 6.8 | Tl112 36%, P82 6%, O7 5% |

VASP's potentials at the atoms were these, in eV.

```
       1 -79.0596       2 -79.2480       3 -79.1324       4 -79.1007       5 -77.7425
       6 -77.1344       7 -78.2720       8 -78.4887       9 -76.9408      10 -77.1707
      11 -77.1092      12 -77.4576      13 -79.4719      14 -79.1840      15 -79.0135
      16 -79.2785      17 -77.2079      18 -76.7895      19 -76.9067      20 -76.9194
      21 -77.0581      22 -77.0284      23 -76.9435      24 -77.0159      25 -79.1677
      26 -79.9591      27 -79.0879      28 -76.9252      29 -76.8051      30 -77.0421
      31 -76.8809      32 -76.8518      33 -76.7450      34 -79.9641      35 -76.9312
      36 -79.3833      37 -78.9752      38 -78.9739      39 -79.5589      40 -77.0151
      41 -76.7879      42 -76.7269      43 -77.1144      44 -77.6912      45 -76.8806
      46 -76.8842      47 -76.9629      48 -79.2871      49 -78.9822      50 -79.3575
      51 -79.1951      52 -77.0231      53 -76.8617      54 -76.9733      55 -77.2324
      56 -76.9269      57 -76.8748      58 -76.8760      59 -76.9382      60 -79.1023
      61 -78.9180      62 -78.9688      63 -79.2141      64 -77.3616      65 -77.2225
      66 -76.8853      67 -76.9872      68 -76.9481      69 -77.2222      70 -76.8538
      71 -77.0921      72 -92.0219      73 -92.3047      74 -92.0964      75 -92.7818
      76 -92.4015      77 -92.0529      78 -92.1068      79 -92.1864      80 -92.1093
      81 -91.8683      82 -93.3444      83 -92.0145      84 -92.5303      85 -91.9172
      86 -91.9739      87 -92.1340      88 -92.0999      89 -91.9217      90 -91.9686
      91 -92.0296      92 -92.0689      93 -92.4110      94 -91.8733      95 -92.1407
      96 -14.2333      97 -14.1365      98 -14.0538      99 -13.9481     100 -14.0718
     101 -14.1541     102 -14.1800     103 -14.4932     104 -14.6622     105 -14.3007
     106 -14.3136     107 -14.5207     108 -15.1545     109 -14.4822     110 -14.1472
     111 -14.5515     112 -94.5371     113 -92.5098     114 -92.3663     115 -92.2373
     116 -92.5170     117 -92.6060     118 -93.0902     119 -92.6001
```

Tl112, 4.9 Å away, lies 1.8 V from the far atoms' median. So the alignment leaves out O8.

The point-charge model gives +0.871 eV for the images. Beyond 6.27 Å the 53 remaining far atoms' potentials differ from the model's by +0.071 V, with a scatter of 0.136 V. So E_corr = 0.871 − (+2)(0.071) = +0.729 eV.

E_defect − E_perfect = −1476.2748 − (−1484.4159) = 8.141 eV.

With the second sampling of k the same atoms gave this.

```
   1 F= -.14762579E+04 E0= -.14762579E+04  d E =-.123287E-32
```

There the difference is −1476.2579 − (−1484.3995) = 8.142 eV. The error bar is √(0.001² + 0.273² + 0.178²), which is rounded to 0.33 eV.

Against the pure elements, with E_F = 0, E_f = 8.141 + (0.729) + (−5.676) + (+2)(−0.576) = 2.04 ± 0.33 eV. It becomes 2.04 + (−1.17) = 0.87 eV when O-rich and 2.04 + (−3.40) = −1.35 eV when O-poor.

##### Charge +2, another start, from the atoms of charge +1

VASP printed this energy after each step of the relaxation, in eV, and then these last iterations.

```
   1 F= -.14747792E+04 E0= -.14747780E+04  d E =-.249145E-02
   1 F= -.14742360E+04 E0= -.14742360E+04  d E =-.147424E+04
   2 F= -.14749015E+04 E0= -.14749007E+04  d E =-.147490E+04
   3 F= -.14751034E+04 E0= -.14751034E+04  d E =-.147510E+04
   4 F= -.14747565E+04 E0= -.14747565E+04  d E =-.147476E+04
   5 F= -.14751480E+04 E0= -.14751480E+04  d E =-.147515E+04
   6 F= -.14750732E+04 E0= -.14750732E+04  d E =-.147507E+04
   7 F= -.14751835E+04 E0= -.14751835E+04  d E =-.147518E+04
   8 F= -.14751257E+04 E0= -.14751257E+04  d E =-.147513E+04
   9 F= -.14752007E+04 E0= -.14752007E+04  d E =-.147520E+04
  10 F= -.14751644E+04 E0= -.14751644E+04  d E =-.147516E+04
  11 F= -.14752193E+04 E0= -.14752193E+04  d E =-.147522E+04
  12 F= -.14752096E+04 E0= -.14752096E+04  d E =-.147521E+04
  13 F= -.14752164E+04 E0= -.14752164E+04  d E =-.147522E+04
  14 F= -.14751894E+04 E0= -.14751894E+04  d E =-.147519E+04
  15 F= -.14752466E+04 E0= -.14752466E+04  d E =-.147525E+04
  16 F= -.14751896E+04 E0= -.14751896E+04  d E =-.147519E+04
  17 F= -.14752576E+04 E0= -.14752576E+04  d E =-.147526E+04
  18 F= -.14752649E+04 E0= -.14752649E+04  d E =-.147526E+04
  19 F= -.14752547E+04 E0= -.14752547E+04  d E =-.147525E+04
  20 F= -.14752643E+04 E0= -.14752643E+04  d E =-.147526E+04
  21 F= -.14752326E+04 E0= -.14752326E+04  d E =-.147523E+04
  22 F= -.14752662E+04 E0= -.14752662E+04  d E =-.147527E+04
  23 F= -.14752595E+04 E0= -.14752595E+04  d E =-.147526E+04
  24 F= -.14752627E+04 E0= -.14752627E+04  d E =-.147526E+04
  25 F= -.14752466E+04 E0= -.14752466E+04  d E =-.147525E+04
   1 F= -.14752462E+04 E0= -.14752462E+04  d E =-.652406E-27
   1 F= -.14752662E+04 E0= -.14752662E+04  d E =-.144988E-29

       N       E                     dE             d eps       ncg     rms          rms(c)
...
DAV:   6    -0.147527442829E+04    0.10587E-01   -0.63060E-02   816   0.525E-01    0.409E-01
DAV:   7    -0.147526968374E+04    0.47446E-02   -0.16661E-02   824   0.343E-01    0.230E-01
DAV:   8    -0.147526602137E+04    0.36624E-02   -0.16604E-02  1104   0.529E-01    0.143E-01
DAV:   9    -0.147526665668E+04   -0.63531E-03   -0.81878E-03   816   0.158E-01    0.188E-01
DAV:  10    -0.147526634368E+04    0.31300E-03   -0.91330E-04   656   0.696E-02    0.115E-01
DAV:  11    -0.147526624138E+04    0.10230E-03   -0.18575E-03   752   0.986E-02
   1 F= -.14752662E+04 E0= -.14752662E+04  d E =-.144988E-29

  free  energy   TOTEN  =     -1475.26624138 eV
  energy  without entropy=    -1475.26624138  energy(sigma->0) =    -1475.26624138
```

At this charge every ion could keep its nominal one. It started from an earlier relaxed structure of charge +1, whose atoms had ended in other places. In 28 steps F fell by 0.49 eV, E0 ended at −1475.2662 eV, and the largest force ended at 0.128 eV/Å. Its electrons are even in number, and this run had no unpaired spins. The relaxation and the second sampling of k took 85 min of wall time on 16 CPU cores.

Its atoms are O 1 to 71, P 72 to 95, K 96 to 103, Rb 104 to 111 and Tl 112 to 119. These are the relaxed atoms nearest to the defect, and any others that moved far.

| Atom | From the defect (Å) | Offset x, y, z (Å) | Moved (Å) |
|---|---|---|---|
| P93 | 1.09 | −0.43 −1.01 0.00 | 0.69 |
| O69 | 1.35 | 0.51 −0.61 −1.09 | 1.38 |
| P82 | 1.70 | −0.67 0.81 1.33 | 0.16 |
| O7 | 2.16 | 0.28 1.90 0.99 | 0.29 |
| O65 | 2.34 | −1.81 −1.45 −0.36 | 0.27 |
| O50 | 2.40 | 0.16 −2.21 0.92 | 0.24 |
| O26 | 2.65 | −2.19 1.16 0.94 | 0.17 |
| O10 | 2.91 | −1.81 1.70 −1.53 | 0.13 |
| O34 | 2.98 | −0.76 0.49 2.84 | 0.65 |
| O30 | 3.07 | 2.42 −1.24 1.42 | 0.16 |
| K96 | 3.07 | 0.99 2.45 −1.57 | 0.14 |
| P78 | 3.33 | 1.68 −2.53 1.38 | 0.15 |
| P73 | 3.37 | −2.68 2.01 −0.37 | 0.08 |
| Rb107 | 3.66 | 3.28 −0.85 −1.41 | 0.17 |
| O12 | 4.41 | 2.40 1.04 −3.55 | 0.63 |
| O44 | 5.29 | −3.20 0.27 4.20 | 0.56 |
| O5 | 5.50 | 0.54 1.38 5.30 | 0.55 |
| P75 | 5.73 | 2.82 0.75 −4.93 | 0.39 |
| O39 | 5.83 | 2.45 −0.78 −5.23 | 0.31 |
| O35 | 5.87 | −3.54 −2.96 −3.62 | 0.37 |
| P84 | 6.36 | −3.43 −0.74 5.31 | 0.33 |
| O48 | 6.82 | 2.97 1.99 5.80 | 0.33 |
| O8 | 6.88 | 4.29 0.97 −5.29 | 0.69 |
| O64 | 6.92 | −4.31 −1.90 5.07 | 0.48 |

These pairs are much closer than any of their kind in the perfect crystal: P–P at 2.27 Å.

VASP's levels round the last filled one were these, in eV.

```
 k-point     1 :       0.2300    0.2700   -0.2500
  band No.  band energies     occupation
    375      -0.4122      2.00000
    376      -0.3463      2.00000
    377      -0.3137      2.00000
    378      -0.1888      2.00000
    379      -0.0585      2.00000
    380       0.0294      2.00000
    381       0.9249      0.00000
    382       4.7798      0.00000
    383       5.2741      0.00000
    384       5.4158      0.00000
    385       5.5042      0.00000
    386       5.6469      0.00000
```

The mean potential at the atoms differs from the perfect cell's so that +0.064 eV is added to each, and the perfect cell's highest filled level, −0.106 eV, is taken away. The shares are from VASP's projections on the atoms.

| Band | Level (eV) | Filling | Atoms spanned | Largest shares |
|---|---|---|---|---|
| 379 | 0.11 | 1.00 | 7.4 | Tl114 32%, O20 10%, O35 9% |
| 380 | 0.20 | 1.00 | 6.2 | Tl115 35%, O29 11%, O70 11% |
| 381 | 1.10 | 0.00 | 3.9 | Tl112 48%, O34 11%, O8 8% |
| 382 | 4.95 | 0.00 | 3 | Tl118 57%, Tl117 6%, Rb109 5% |

VASP's potentials at the atoms were these, in eV.

```
       1 -79.1071       2 -79.1368       3 -79.1920       4 -79.1469       5 -78.1639
       6 -76.9156       7 -77.2348       8 -78.4013       9 -76.9634      10 -76.9507
      11 -77.5749      12 -77.4565      13 -79.4854      14 -79.1592      15 -79.0158
      16 -79.4207      17 -77.6849      18 -76.8211      19 -76.9547      20 -76.9695
      21 -77.1963      22 -77.0658      23 -76.8774      24 -77.1344      25 -79.2697
      26 -79.2221      27 -79.1852      28 -76.9502      29 -76.8516      30 -76.9748
      31 -76.8864      32 -76.9626      33 -76.7728      34 -78.4667      35 -76.9337
      36 -79.4764      37 -78.9843      38 -79.0164      39 -79.5547      40 -77.0349
      41 -76.7496      42 -76.7312      43 -77.2065      44 -78.0453      45 -76.9145
      46 -76.9052      47 -77.0521      48 -79.4564      49 -78.9984      50 -79.2235
      51 -79.1900      52 -77.0338      53 -76.9022      54 -76.9853      55 -77.3245
      56 -76.9534      57 -76.9246      58 -76.8364      59 -76.9639      60 -79.1306
      61 -78.9273      62 -78.9814      63 -79.2917      64 -77.4356      65 -77.1103
      66 -76.9062      67 -77.0708      68 -76.9710      69 -77.0943      70 -76.8678
      71 -77.1895      72 -92.0451      73 -92.0470      74 -92.3048      75 -92.7618
      76 -92.6231      77 -92.1239      78 -92.0560      79 -92.2896      80 -92.3504
      81 -91.8886      82 -92.0438      83 -92.0350      84 -92.6714      85 -91.9167
      86 -91.9947      87 -92.2275      88 -92.1199      89 -91.9530      90 -91.9570
      91 -92.0593      92 -92.0937      93 -91.7351      94 -91.8772      95 -92.2365
      96 -13.9894      97 -14.0934      98 -14.2429      99 -14.0044     100 -14.1221
     101 -14.1045     102 -14.1304     103 -14.3298     104 -14.7465     105 -14.3873
     106 -14.3628     107 -14.3940     108 -15.0156     109 -14.4601     110 -14.1590
     111 -14.5598     112 -94.7283     113 -92.6045     114 -92.3832     115 -92.3088
     116 -92.6052     117 -92.6253     118 -93.2230     119 -92.6865
```

Tl112, 5.0 Å away, lies 2.0 V from the far atoms' median. So the alignment leaves out O8 and O17.

The point-charge model gives +0.871 eV for the images. Beyond 6.27 Å the 53 remaining far atoms' potentials differ from the model's by +0.125 V, with a scatter of 0.162 V. So E_corr = 0.871 − (+2)(0.125) = +0.622 eV.

E_defect − E_perfect = −1475.2662 − (−1484.4159) = 9.150 eV.

With the second sampling of k the same atoms gave this.

```
   1 F= -.14752431E+04 E0= -.14752431E+04  d E =-.769879E-21
```

There the difference is −1475.2431 − (−1484.3995) = 9.156 eV. The error bar is √(0.007² + 0.324² + 0.006²), which is rounded to 0.33 eV.

Against the pure elements, with E_F = 0, E_f = 9.150 + (0.622) + (−5.676) + (+2)(−0.576) = 2.94 ± 0.33 eV. It becomes 2.94 + (−1.17) = 1.77 eV when O-rich and 2.94 + (−3.40) = −0.45 eV when O-poor. The first start shown for this charge has a formation energy lower by 0.901 eV, and that one counts.

##### Charge +1, from the atoms of charge +2

VASP printed this energy after each step of the relaxation, in eV, and then these last iterations.

```
   1 F= -.14738898E+04 E0= -.14738898E+04  d E =-.146820E-13  mag=     1.0000
   1 F= -.14746233E+04 E0= -.14746233E+04  d E =-.147462E+04  mag=     0.9999
   2 F= -.14748144E+04 E0= -.14748144E+04  d E =-.147481E+04  mag=     1.0000
   3 F= -.14746912E+04 E0= -.14746912E+04  d E =-.147469E+04  mag=     1.0000
   4 F= -.14750476E+04 E0= -.14750476E+04  d E =-.147505E+04  mag=     1.0000
   5 F= -.14748933E+04 E0= -.14748933E+04  d E =-.147489E+04  mag=     1.0000
   6 F= -.14751257E+04 E0= -.14751257E+04  d E =-.147513E+04  mag=     0.9999
   7 F= -.14749656E+04 E0= -.14749656E+04  d E =-.147497E+04  mag=     1.0000
   8 F= -.14751801E+04 E0= -.14751801E+04  d E =-.147518E+04  mag=     1.0001
   9 F= -.14751333E+04 E0= -.14751333E+04  d E =-.147513E+04  mag=     1.0000
  10 F= -.14751998E+04 E0= -.14751998E+04  d E =-.147520E+04  mag=     1.0000
  11 F= -.14752054E+04 E0= -.14752054E+04  d E =-.147521E+04  mag=     1.0000
  12 F= -.14751932E+04 E0= -.14751932E+04  d E =-.147519E+04  mag=     1.0000
  13 F= -.14752067E+04 E0= -.14752067E+04  d E =-.147521E+04  mag=     1.0000
  14 F= -.14751772E+04 E0= -.14751772E+04  d E =-.147518E+04  mag=     1.0000
  15 F= -.14752051E+04 E0= -.14752051E+04  d E =-.147521E+04  mag=     1.0000
  16 F= -.14751967E+04 E0= -.14751967E+04  d E =-.147520E+04  mag=     1.0000
  17 F= -.14752041E+04 E0= -.14752041E+04  d E =-.147520E+04  mag=     1.0000
  18 F= -.14751782E+04 E0= -.14751782E+04  d E =-.147518E+04  mag=     1.0000
   1 F= -.14752042E+04 E0= -.14752042E+04  d E =-.515300E-12  mag=     1.0000

       N       E                     dE             d eps       ncg     rms          rms(c)
...
DAV:   5    -0.147521465470E+04    0.59919E-02   -0.12685E-01  1664   0.794E-01    0.609E-01
DAV:   6    -0.147520916240E+04    0.54923E-02   -0.35860E-02  1664   0.458E-01    0.292E-01
DAV:   7    -0.147520578159E+04    0.33808E-02   -0.92069E-03  1672   0.288E-01    0.134E-01
DAV:   8    -0.147520438619E+04    0.13954E-02   -0.57635E-03  1888   0.302E-01    0.123E-01
DAV:   9    -0.147520439455E+04   -0.83558E-05   -0.61606E-03  1664   0.191E-01    0.124E-01
DAV:  10    -0.147520422357E+04    0.17098E-03   -0.65817E-04  1080   0.602E-02
   1 F= -.14752042E+04 E0= -.14752042E+04  d E =-.515300E-12  mag=     1.0000

  free  energy   TOTEN  =     -1475.20422357 eV
  energy  without entropy=    -1475.20422357  energy(sigma->0) =    -1475.20422357
```

It has 1 electron more than the nominal charges would give. It started from an earlier relaxed structure of charge +2, whose atoms had ended in other places. In 20 steps F fell by 1.31 eV, E0 ended at −1475.2042 eV, and the largest force ended at 0.296 eV/Å. The cell's moment is 1.00 μB. The relaxation and the second sampling of k took 91 min of wall time on 16 CPU cores.

Its atoms are O 1 to 71, P 72 to 95, K 96 to 103, Rb 104 to 111 and Tl 112 to 119. These are the relaxed atoms nearest to the defect, and any others that moved far or hold much spin, with the moments that VASP found in their spheres.

| Atom | From the defect (Å) | Offset x, y, z (Å) | Moved (Å) | Moment (μB) |
|---|---|---|---|---|
| O69 | 1.07 | 0.41 −0.53 −0.84 | 1.54 | 0.01 |
| P93 | 1.30 | −0.46 −1.20 0.14 | 0.65 | 0.01 |
| O34 | 1.66 | −0.49 −0.31 1.55 | 0.96 | 0.05 |
| P82 | 2.29 | −0.91 1.21 1.71 | 0.70 | 0.24 |
| O65 | 2.44 | −1.85 −1.58 −0.21 | 0.21 | 0.00 |
| O7 | 2.49 | 0.13 2.16 1.24 | 0.12 | 0.14 |
| O50 | 2.63 | 0.21 −2.49 0.81 | 0.10 | 0.01 |
| O26 | 2.78 | −2.30 1.25 0.94 | 0.27 | 0.05 |
| O10 | 2.95 | −1.85 1.71 −1.53 | 0.12 | 0.01 |
| K96 | 2.97 | 0.93 2.43 −1.43 | 0.15 | 0.00 |
| O30 | 3.06 | 2.41 −1.31 1.35 | 0.06 | 0.00 |
| P78 | 3.42 | 1.76 −2.64 1.27 | 0.07 | 0.00 |
| P73 | 3.46 | −2.72 2.10 −0.40 | 0.12 | 0.00 |
| Rb107 | 3.66 | 3.23 −0.89 −1.48 | 0.05 | 0.00 |
| Tl112 | 5.24 | −1.62 2.13 4.51 | 0.18 | 0.13 |

VASP's levels round the last filled one were these, in eV.

```
 spin component 1
 k-point     1 :       0.2300    0.2700   -0.2500
  band No.  band energies     occupation
    376      -0.3248      1.00000
    377      -0.2794      1.00000
    378      -0.1912      1.00000
    379      -0.1436      1.00000
    380      -0.0410      1.00000
    381       0.3860      1.00000
    382       4.9705      0.00000
    383       5.2137      0.00000
    384       5.3053      0.00000
    385       5.4499      0.00000
    386       5.5664      0.00000
    387       5.5906      0.00000
 spin component 2
 k-point     1 :       0.2300    0.2700   -0.2500
  band No.  band energies     occupation
    375      -0.4212      1.00000
    376      -0.3097      1.00000
    377      -0.2736      1.00000
    378      -0.1853      1.00000
    379      -0.1407      1.00000
    380      -0.0389      1.00000
    381       1.8056      0.00000
    382       4.9773      0.00000
    383       5.2953      0.00000
    384       5.4445      0.00000
    385       5.4820      0.00000
    386       5.5949      0.00000
```

The mean potential at the atoms differs from the perfect cell's so that +0.044 eV is added to each, and the perfect cell's highest filled level, −0.106 eV, is taken away. The shares are from VASP's projections on the atoms.

| Spin | Band | Level (eV) | Filling | Atoms spanned | Largest shares |
|---|---|---|---|---|---|
| up | 380 | 0.11 | 1.00 | 8.1 | Tl115 29%, O70 10%, O9 9% |
| up | 381 | 0.54 | 1.00 | 6.5 | Tl112 31%, P82 18%, O7 10% |
| up | 382 | 5.12 | 0.00 | 4.2 | Tl118 48%, Tl117 6%, Rb109 4% |
| down | 380 | 0.11 | 1.00 | 8.3 | Tl115 28%, O70 10%, O9 9% |
| down | 381 | 1.96 | 0.00 | 5.5 | P82 30%, Tl112 23%, O7 17% |
| down | 382 | 5.13 | 0.00 | 4 | Tl118 49%, Tl117 6%, Rb109 4% |

VASP's potentials at the atoms were these, in eV.

```
       1 -79.1489       2 -79.2306       3 -79.1168       4 -79.1436       5 -77.1494
       6 -77.0436       7 -77.9678       8 -77.3300       9 -77.0521      10 -77.1257
      11 -77.1075      12 -77.0578      13 -79.1493      14 -79.1974      15 -79.1280
      16 -79.1908      17 -77.2332      18 -76.8467      19 -76.9719      20 -76.9617
      21 -77.0010      22 -77.0541      23 -77.0300      24 -77.0745      25 -79.2265
      26 -79.7171      27 -79.1642      28 -77.0570      29 -76.9206      30 -77.0634
      31 -76.9606      32 -76.9924      33 -76.8938      34 -79.6932      35 -76.9788
      36 -79.2248      37 -79.1094      38 -79.0890      39 -79.1987      40 -76.9254
      41 -76.8917      42 -76.8627      43 -77.1005      44 -77.2090      45 -76.9462
      46 -76.9803      47 -76.9896      48 -79.1866      49 -79.0623      50 -79.3215
      51 -79.1129      52 -77.0998      53 -76.9321      54 -77.0904      55 -77.2048
      56 -76.9588      57 -76.9390      58 -77.0248      59 -77.0310      60 -79.1398
      61 -79.0615      62 -79.0673      63 -79.1971      64 -77.2106      65 -77.2113
      66 -77.0127      67 -77.0026      68 -77.0286      69 -77.0942      70 -76.9651
      71 -77.0278      72 -92.1303      73 -92.2385      74 -92.1108      75 -92.2055
      76 -92.1566      77 -92.0869      78 -92.1569      79 -92.1989      80 -92.1717
      81 -92.0093      82 -92.4731      83 -92.0732      84 -92.2439      85 -92.0198
      86 -92.0913      87 -92.1259      88 -92.0248      89 -92.0008      90 -92.0954
      91 -92.0724      92 -92.1285      93 -92.3006      94 -92.0082      95 -92.1098
      96 -14.2037      97 -14.1533      98 -14.1406      99 -14.0420     100 -14.1401
     101 -14.2389     102 -14.2361     103 -14.5324     104 -14.5557     105 -14.3713
     106 -14.5121     107 -14.4707     108 -14.7126     109 -14.5439     110 -14.4056
     111 -14.5650     112 -93.1106     113 -92.5719     114 -92.5872     115 -92.4223
     116 -92.5786     117 -92.6480     118 -92.9912     119 -92.7620
```

The point-charge model gives +0.218 eV for the images. Beyond 6.27 Å the 53 far atoms' potentials differ from the model's by +0.041 V, with a scatter of 0.066 V. So E_corr = 0.218 − (+1)(0.041) = +0.177 eV.

E_defect − E_perfect = −1475.2042 − (−1484.4159) = 9.212 eV.

With the second sampling of k the same atoms gave this.

```
   1 F= -.14751882E+04 E0= -.14751882E+04  d E =-.602868E-14  mag=     1.0000
```

There the difference is −1475.1882 − (−1484.3995) = 9.211 eV. The error bar is √(0.000² + 0.066² + 0.009²), which is rounded to 0.07 eV.

Against the pure elements, with E_F = 0, E_f = 9.212 + (0.177) + (−5.676) + (+1)(−0.576) = 3.14 ± 0.07 eV. It becomes 3.14 + (−1.17) = 1.96 eV when O-rich and 3.14 + (−3.40) = −0.26 eV when O-poor.

##### Charge +1, another start

VASP printed this energy after each step of the relaxation, in eV, and then these last iterations.

```
   1 F= -.14735889E+04 E0= -.14735889E+04  d E =-.207950E-09  mag=     1.0000
   1 F= -.14739845E+04 E0= -.14739845E+04  d E =-.147398E+04  mag=     1.0000
   2 F= -.14742757E+04 E0= -.14742757E+04  d E =-.147428E+04  mag=     1.0000
   3 F= -.14741815E+04 E0= -.14741813E+04  d E =-.147418E+04  mag=     1.0000
   4 F= -.14744837E+04 E0= -.14744837E+04  d E =-.147448E+04  mag=     1.0058
   5 F= -.14745195E+04 E0= -.14745195E+04  d E =-.147452E+04  mag=     0.9841
   6 F= -.14743446E+04 E0= -.14743446E+04  d E =-.147434E+04  mag=     1.0031
   7 F= -.14746211E+04 E0= -.14746211E+04  d E =-.147462E+04  mag=     0.9942
   8 F= -.14741951E+04 E0= -.14741951E+04  d E =-.147420E+04  mag=     0.9944
   9 F= -.14746867E+04 E0= -.14746867E+04  d E =-.147469E+04  mag=     0.9955
  10 F= -.14747006E+04 E0= -.14747006E+04  d E =-.147470E+04  mag=     0.9964
  11 F= -.14746839E+04 E0= -.14746839E+04  d E =-.147468E+04  mag=     1.0024
  12 F= -.14747313E+04 E0= -.14747313E+04  d E =-.147473E+04  mag=     0.9982
  13 F= -.14746121E+04 E0= -.14746121E+04  d E =-.147461E+04  mag=     1.0002
  14 F= -.14748210E+04 E0= -.14748210E+04  d E =-.147482E+04  mag=     1.0012
  15 F= -.14747895E+04 E0= -.14747895E+04  d E =-.147479E+04  mag=     1.0002
  16 F= -.14748658E+04 E0= -.14748658E+04  d E =-.147487E+04  mag=     0.9998
  17 F= -.14748295E+04 E0= -.14748295E+04  d E =-.147483E+04  mag=     0.9996
  18 F= -.14748878E+04 E0= -.14748878E+04  d E =-.147489E+04  mag=     1.0001
  19 F= -.14748742E+04 E0= -.14748742E+04  d E =-.147487E+04  mag=     0.9991
  20 F= -.14748858E+04 E0= -.14748858E+04  d E =-.147489E+04  mag=     1.0004
  21 F= -.14748600E+04 E0= -.14748600E+04  d E =-.147486E+04  mag=     1.0001
  22 F= -.14749007E+04 E0= -.14749007E+04  d E =-.147490E+04  mag=     1.0003
  23 F= -.14748786E+04 E0= -.14748786E+04  d E =-.147488E+04  mag=     1.0001
  24 F= -.14749038E+04 E0= -.14749038E+04  d E =-.147490E+04  mag=     1.0000
  25 F= -.14748938E+04 E0= -.14748938E+04  d E =-.147489E+04  mag=     1.0001
  26 F= -.14748971E+04 E0= -.14748971E+04  d E =-.147490E+04  mag=     1.0001
  27 F= -.14748809E+04 E0= -.14748809E+04  d E =-.147488E+04  mag=     0.9998
  28 F= -.14748940E+04 E0= -.14748940E+04  d E =-.147489E+04  mag=     1.0000
  29 F= -.14748522E+04 E0= -.14748522E+04  d E =-.147485E+04  mag=     0.9997
   1 F= -.14748942E+04 E0= -.14748942E+04  d E =-.527228E-36  mag=     1.0000

       N       E                     dE             d eps       ncg     rms          rms(c)
...
DAV:   5    -0.147490322490E+04    0.11582E-01   -0.18604E-01  1664   0.984E-01    0.800E-01
DAV:   6    -0.147489954882E+04    0.36761E-02   -0.40990E-02  1664   0.471E-01    0.399E-01
DAV:   7    -0.147489582971E+04    0.37191E-02   -0.90035E-03  1664   0.292E-01    0.159E-01
DAV:   8    -0.147489421772E+04    0.16120E-02   -0.61635E-03  1968   0.299E-01    0.116E-01
DAV:   9    -0.147489427657E+04   -0.58851E-04   -0.42411E-03  1648   0.141E-01    0.115E-01
DAV:  10    -0.147489415920E+04    0.11737E-03   -0.28963E-04   896   0.392E-02
   1 F= -.14748942E+04 E0= -.14748942E+04  d E =-.527228E-36  mag=     1.0000

  free  energy   TOTEN  =     -1474.89415920 eV
  energy  without entropy=    -1474.89415920  energy(sigma->0) =    -1474.89415920
```

It has 1 electron more than the nominal charges would give. It started from the perfect crystal's positions, slightly shaken. In 31 steps F fell by 1.31 eV, E0 ended at −1474.8942 eV, and the largest force ended at 0.277 eV/Å. The cell's moment is 1.00 μB. The relaxation and the second sampling of k took 104 min of wall time on 16 CPU cores.

Its atoms are O 1 to 71, P 72 to 95, K 96 to 103, Rb 104 to 111 and Tl 112 to 119. These are the relaxed atoms nearest to the defect, and any others that moved far or hold much spin, with the moments that VASP found in their spheres.

| Atom | From the defect (Å) | Offset x, y, z (Å) | Moved (Å) | Moment (μB) |
|---|---|---|---|---|
| P93 | 1.17 | −0.48 −1.06 −0.07 | 0.59 | 0.01 |
| O69 | 1.45 | 0.46 −0.72 −1.18 | 1.21 | 0.03 |
| P82 | 1.61 | −0.66 0.69 1.30 | 0.19 | 0.00 |
| O7 | 2.09 | 0.31 1.79 1.04 | 0.36 | 0.01 |
| O50 | 2.41 | 0.12 −2.24 0.88 | 0.18 | 0.00 |
| O65 | 2.43 | −1.87 −1.51 −0.38 | 0.18 | 0.02 |
| O26 | 2.64 | −2.17 1.16 0.95 | 0.16 | 0.01 |
| O34 | 2.82 | −0.74 0.15 2.72 | 0.33 | 0.15 |
| O10 | 2.86 | −1.78 1.66 −1.50 | 0.17 | 0.00 |
| O30 | 2.99 | 2.37 −1.21 1.36 | 0.11 | 0.00 |
| K96 | 3.05 | 0.98 2.45 −1.51 | 0.13 | 0.00 |
| P78 | 3.28 | 1.66 −2.51 1.31 | 0.11 | 0.00 |
| P73 | 3.35 | −2.66 2.01 −0.35 | 0.07 | 0.00 |
| Rb107 | 3.68 | 3.26 −0.87 −1.47 | 0.10 | 0.00 |
| O12 | 4.27 | 2.17 0.97 −3.55 | 0.37 | 0.01 |
| Tl112 | 5.00 | −1.53 1.85 4.39 | 0.15 | 0.31 |
| O8 | 6.66 | 4.24 0.81 −5.08 | 0.44 | 0.08 |

These pairs are much closer than any of their kind in the perfect crystal: P–P at 2.24 Å.

VASP's levels round the last filled one were these, in eV.

```
 spin component 1
 k-point     1 :       0.2300    0.2700   -0.2500
  band No.  band energies     occupation
    376      -0.3761      1.00000
    377      -0.3444      1.00000
    378      -0.2558      1.00000
    379      -0.1701      1.00000
    380      -0.0695      1.00000
    381      -0.0229      1.00000
    382       4.9951      0.00000
    383       5.2985      0.00000
    384       5.4411      0.00000
    385       5.5315      0.00000
    386       5.6253      0.00000
    387       5.6721      0.00000
 spin component 2
 k-point     1 :       0.2300    0.2700   -0.2500
  band No.  band energies     occupation
    375      -0.4568      1.00000
    376      -0.3594      1.00000
    377      -0.3233      1.00000
    378      -0.2488      1.00000
    379      -0.1677      1.00000
    380      -0.0587      1.00000
    381       0.5172      0.00000
    382       5.0036      0.00000
    383       5.3295      0.00000
    384       5.4654      0.00000
    385       5.5399      0.00000
    386       5.6325      0.00000
```

The mean potential at the atoms differs from the perfect cell's so that +0.044 eV is added to each, and the perfect cell's highest filled level, −0.106 eV, is taken away. The shares are from VASP's projections on the atoms.

| Spin | Band | Level (eV) | Filling | Atoms spanned | Largest shares |
|---|---|---|---|---|---|
| up | 381 | 0.13 | 1.00 | 11.2 | Tl112 25%, O34 10%, Tl115 6% |
| up | 382 | 5.15 | 0.00 | 3.9 | Tl118 50%, Tl117 6%, Rb109 4% |
| down | 380 | 0.09 | 1.00 | 7.2 | Tl115 31%, O70 10%, O29 9% |
| down | 381 | 0.67 | 0.00 | 4.7 | Tl112 42%, O34 15%, O8 8% |
| down | 382 | 5.15 | 0.00 | 3.7 | Tl118 51%, Tl117 7%, Rb109 4% |

But the nominal charges don't describe this state. The lowest empty orbital is led by Tl112, where an electron's potential energy has changed by −0.8 eV, so that ion has been oxidised.

VASP's potentials at the atoms were these, in eV.

```
       1 -79.1501       2 -79.1612       3 -79.1672       4 -79.1734       5 -77.5794
       6 -76.9489       7 -77.2085       8 -77.8207       9 -77.0311      10 -76.9728
      11 -77.0763      12 -77.3596      13 -79.3540      14 -79.1793      15 -79.1115
      16 -79.2767      17 -77.1343      18 -76.9132      19 -76.8928      20 -77.0768
      21 -77.1240      22 -77.0745      23 -76.9616      24 -77.0785      25 -79.1885
      26 -79.1986      27 -79.1470      28 -77.0477      29 -76.9825      30 -77.0126
      31 -76.9606      32 -76.9390      33 -76.9031      34 -77.9044      35 -76.9919
      36 -79.3883      37 -79.0762      38 -79.0828      39 -79.4340      40 -77.0353
      41 -76.8810      42 -76.8654      43 -77.1896      44 -77.5745      45 -76.9708
      46 -76.9817      47 -77.0728      48 -79.2907      49 -79.0858      50 -79.2034
      51 -79.2503      52 -77.1120      53 -76.9269      54 -76.9996      55 -77.2376
      56 -76.9630      57 -76.9864      58 -76.9105      59 -77.0847      60 -79.1939
      61 -79.0815      62 -79.0626      63 -79.3238      64 -77.4135      65 -77.1330
      66 -76.9952      67 -77.0517      68 -77.0422      69 -77.0593      70 -76.9752
      71 -77.1785      72 -92.1233      73 -92.0887      74 -92.0969      75 -92.5250
      76 -92.3622      77 -92.1238      78 -92.1268      79 -92.2193      80 -92.1136
      81 -92.0287      82 -91.8714      83 -92.0749      84 -92.4895      85 -92.0208
      86 -92.0626      87 -92.2066      88 -92.1287      89 -92.0400      90 -92.0529
      91 -92.1642      92 -92.1685      93 -91.6781      94 -92.0128      95 -92.2210
      96 -14.1157      97 -14.1453      98 -14.1869      99 -14.0773     100 -14.2360
     101 -14.0772     102 -14.2033     103 -14.2666     104 -14.6676     105 -14.4641
     106 -14.5439     107 -14.4704     108 -14.7878     109 -14.4747     110 -14.3832
     111 -14.5266     112 -93.5747     113 -92.6821     114 -92.5844     115 -92.4273
     116 -92.6304     117 -92.7282     118 -93.0667     119 -92.7078
```

The point-charge model gives +0.218 eV for the images. Beyond 6.27 Å the 54 far atoms' potentials differ from the model's by +0.086 V, with a scatter of 0.122 V. So E_corr = 0.218 − (+1)(0.086) = +0.131 eV.

E_defect − E_perfect = −1474.8942 − (−1484.4159) = 9.522 eV.

With the second sampling of k the same atoms gave this.

```
   1 F= -.14748744E+04 E0= -.14748744E+04  d E =-.875343E-12  mag=     1.0000
```

There the difference is −1474.8744 − (−1484.3995) = 9.525 eV. The error bar is √(0.003² + 0.122² + 0.016²), which is rounded to 0.12 eV.

Against the pure elements, with E_F = 0, E_f = 9.522 + (0.131) + (−5.676) + (+1)(−0.576) = 3.40 ± 0.12 eV. It becomes 3.40 + (−1.17) = 2.23 eV when O-rich and 3.40 + (−3.40) = 0.00 eV when O-poor. The first start shown for this charge has a formation energy lower by 0.265 eV, and that one counts.

##### Charge 0

VASP printed this energy after each step of the relaxation, in eV, and then these last iterations.

```
   1 F= -.14745596E+04 E0= -.14745596E+04  d E =-.221863E-32
   1 F= -.14735979E+04 E0= -.14735979E+04  d E =-.147360E+04
   2 F= -.14744532E+04 E0= -.14744532E+04  d E =-.147445E+04
   3 F= -.14746528E+04 E0= -.14746528E+04  d E =-.147465E+04
   4 F= -.14746148E+04 E0= -.14746148E+04  d E =-.147461E+04
   5 F= -.14746892E+04 E0= -.14746892E+04  d E =-.147469E+04
   6 F= -.14746083E+04 E0= -.14746083E+04  d E =-.147461E+04
   7 F= -.14747047E+04 E0= -.14747047E+04  d E =-.147470E+04
   8 F= -.14746860E+04 E0= -.14746860E+04  d E =-.147469E+04
   9 F= -.14747039E+04 E0= -.14747039E+04  d E =-.147470E+04
  10 F= -.14746577E+04 E0= -.14746577E+04  d E =-.147466E+04
  11 F= -.14747056E+04 E0= -.14747056E+04  d E =-.147471E+04
  12 F= -.14746990E+04 E0= -.14746990E+04  d E =-.147470E+04
  13 F= -.14747010E+04 E0= -.14747010E+04  d E =-.147470E+04
  14 F= -.14746904E+04 E0= -.14746904E+04  d E =-.147469E+04
   1 F= -.14746903E+04 E0= -.14746903E+04  d E =-.320412E-17
   1 F= -.14747057E+04 E0= -.14747057E+04  d E =-.824242E-31

       N       E                     dE             d eps       ncg     rms          rms(c)
...
DAV:   5    -0.147471478286E+04    0.80621E-02   -0.88701E-02   832   0.656E-01    0.643E-01
DAV:   6    -0.147471070369E+04    0.40792E-02   -0.21589E-02   832   0.348E-01    0.330E-01
DAV:   7    -0.147470706406E+04    0.36396E-02   -0.82177E-03   832   0.303E-01    0.129E-01
DAV:   8    -0.147470558494E+04    0.14791E-02   -0.69993E-03   968   0.345E-01    0.123E-01
DAV:   9    -0.147470581793E+04   -0.23299E-03   -0.46612E-03   824   0.130E-01    0.132E-01
DAV:  10    -0.147470573658E+04    0.81347E-04   -0.18127E-04   440   0.318E-02
   1 F= -.14747057E+04 E0= -.14747057E+04  d E =-.824242E-31

  free  energy   TOTEN  =     -1474.70573658 eV
  energy  without entropy=    -1474.70573658  energy(sigma->0) =    -1474.70573658
```

It has 2 electrons more than the nominal charges would give. It started from PET-MAD's structure, slightly shaken. In 17 steps F fell by 0.15 eV, E0 ended at −1474.7057 eV, and the largest force ended at 0.453 eV/Å. Its electrons are even in number, and this run had no unpaired spins. The relaxation and the second sampling of k took 72 min of wall time on 16 CPU cores.

Its atoms are O 1 to 71, P 72 to 95, K 96 to 103, Rb 104 to 111 and Tl 112 to 119. These are the relaxed atoms nearest to the defect, and any others that moved far.

| Atom | From the defect (Å) | Offset x, y, z (Å) | Moved (Å) |
|---|---|---|---|
| P93 | 1.23 | −0.49 −1.12 −0.15 | 0.48 |
| P82 | 1.51 | −0.63 0.58 1.24 | 0.28 |
| O69 | 1.62 | 0.45 −0.88 −1.28 | 1.01 |
| O7 | 2.00 | 0.33 1.70 1.00 | 0.48 |
| O50 | 2.45 | 0.11 −2.30 0.83 | 0.11 |
| O65 | 2.50 | −1.90 −1.58 −0.41 | 0.11 |
| O26 | 2.60 | −2.15 1.14 0.93 | 0.11 |
| O34 | 2.72 | −0.72 −0.01 2.62 | 0.19 |
| O10 | 2.89 | −1.77 1.70 −1.53 | 0.12 |
| O30 | 2.96 | 2.35 −1.22 1.30 | 0.07 |
| K96 | 3.06 | 0.96 2.50 −1.49 | 0.09 |
| P78 | 3.27 | 1.64 −2.53 1.26 | 0.09 |
| P73 | 3.32 | −2.63 2.00 −0.35 | 0.07 |
| Rb107 | 3.67 | 3.23 −0.86 −1.50 | 0.06 |

These pairs are much closer than any of their kind in the perfect crystal: P–P at 2.21 Å.

VASP's levels round the last filled one were these, in eV.

```
 k-point     1 :       0.2300    0.2700   -0.2500
  band No.  band energies     occupation
    376      -0.3724      2.00000
    377      -0.3149      2.00000
    378      -0.2673      2.00000
    379      -0.1928      2.00000
    380      -0.1429      2.00000
    381       0.0541      2.00000
    382       5.1868      0.00000
    383       5.3020      0.00000
    384       5.4282      0.00000
    385       5.4880      0.00000
    386       5.5720      0.00000
    387       5.7348      0.00000
```

The mean potential at the atoms differs from the perfect cell's so that +0.021 eV is added to each, and the perfect cell's highest filled level, −0.106 eV, is taken away. The shares are from VASP's projections on the atoms.

| Band | Level (eV) | Filling | Atoms spanned | Largest shares |
|---|---|---|---|---|
| 381 | 0.18 | 1.00 | 9.7 | O34 21%, Tl112 19%, O65 8% |
| 382 | 5.31 | 0.00 | 13.5 | Tl118 23%, Tl117 9%, Tl112 6% |

E_defect − E_perfect = −1474.7057 − (−1484.4159) = 9.710 eV.

With the second sampling of k the same atoms gave this.

```
   1 F= -.14746883E+04 E0= -.14746883E+04  d E =-.741817E-35
```

There the difference is −1474.6883 − (−1484.3995) = 9.711 eV. The error bar is √(0.001² + 0.006²), which is rounded to 0.01 eV.

Against the pure elements, with E_F = 0, E_f = 9.710 + (−5.676) = 4.03 ± 0.01 eV. It becomes 4.03 + (−1.17) = 2.86 eV when O-rich and 4.03 + (−3.40) = 0.64 eV when O-poor.

##### Its transition levels

Its lowest states cross where E_F = (4.03 − (2.04))/2 = 1.00 eV, from +2 to 0.

#### The O interstitial, from void 2

##### Charge 0

VASP printed this energy after each step of the relaxation, in eV, and then these last iterations.

```
   1 F= -.14878944E+04 E0= -.14878944E+04  d E =-.789389E-37  mag=    -0.0001
   1 F= -.14872256E+04 E0= -.14872256E+04  d E =-.148723E+04  mag=    -0.0000
   2 F= -.14879634E+04 E0= -.14879634E+04  d E =-.148796E+04  mag=     0.0000
   3 F= -.14878752E+04 E0= -.14878752E+04  d E =-.148788E+04  mag=     0.0000
   4 F= -.14880143E+04 E0= -.14880143E+04  d E =-.148801E+04  mag=     0.0000
   5 F= -.14879979E+04 E0= -.14879979E+04  d E =-.148800E+04  mag=    -0.0000
   6 F= -.14879722E+04 E0= -.14879722E+04  d E =-.148797E+04  mag=    -0.0000
   7 F= -.14880357E+04 E0= -.14880357E+04  d E =-.148804E+04  mag=     0.0000
   8 F= -.14879932E+04 E0= -.14879932E+04  d E =-.148799E+04  mag=    -0.0000
   9 F= -.14880455E+04 E0= -.14880455E+04  d E =-.148805E+04  mag=     0.0000
  10 F= -.14880130E+04 E0= -.14880130E+04  d E =-.148801E+04  mag=     0.0000
  11 F= -.14880429E+04 E0= -.14880429E+04  d E =-.148804E+04  mag=     0.0000
  12 F= -.14880456E+04 E0= -.14880456E+04  d E =-.148805E+04  mag=    -0.0000
  13 F= -.14880410E+04 E0= -.14880410E+04  d E =-.148804E+04  mag=     0.0000
  14 F= -.14880391E+04 E0= -.14880391E+04  d E =-.148804E+04  mag=    -0.0000
  15 F= -.14880269E+04 E0= -.14880269E+04  d E =-.148803E+04  mag=     0.0000
  16 F= -.14880366E+04 E0= -.14880366E+04  d E =-.148804E+04  mag=    -0.0000
   1 F= -.14880365E+04 E0= -.14880365E+04  d E =-.532395E-14  mag=     0.0000

       N       E                     dE             d eps       ncg     rms          rms(c)
DAV:   1    -0.148803659859E+04   -0.14880E+04   -0.12153E-03  1232   0.124E-01    0.493E-02
DAV:   2    -0.148803654728E+04    0.51310E-04   -0.41380E-04   880   0.512E-02    0.363E-02
DAV:   3    -0.148803654661E+04    0.66350E-06   -0.45220E-04   992   0.425E-02    0.221E-02
DAV:   4    -0.148803654342E+04    0.31944E-05   -0.82339E-05   848   0.248E-02
   1 F= -.14880365E+04 E0= -.14880365E+04  d E =-.532395E-14  mag=     0.0000

  free  energy   TOTEN  =     -1488.03654342 eV
  energy  without entropy=    -1488.03654342  energy(sigma->0) =    -1488.03654342
```

It has 2 holes more than the nominal charges would give. It started from PET-MAD's structure, slightly shaken. In 18 steps F fell by 0.14 eV, E0 ended at −1488.0365 eV, and the largest force ended at 0.234 eV/Å. The cell's moment is 0.00 μB. The relaxation and the second sampling of k took 38 min of wall time on 16 CPU cores.

Its atoms are O 1 to 73, P 74 to 97, K 98 to 105, Rb 106 to 113 and Tl 114 to 121. These are the relaxed atoms nearest to the defect, and any others that moved far or hold much spin, with the moments that VASP found in their spheres.

| Atom | From the defect (Å) | Offset x, y, z (Å) | Moved (Å) | Moment (μB) |
|---|---|---|---|---|
| O73 (the defect's) | 0.00 | 0.00 0.00 0.00 |  | 0.00 |
| O6 | 1.55 | 0.01 −1.00 1.18 | 0.47 | 0.00 |
| P75 | 1.77 | 1.48 −0.46 0.85 | 0.05 | 0.00 |
| O2 | 2.49 | 1.79 1.01 1.40 | 0.06 | 0.00 |
| O10 | 2.52 | 2.37 −0.81 −0.28 | 0.14 | 0.00 |
| Tl119 | 2.67 | 0.77 0.88 −2.40 | 0.06 | 0.00 |
| K102 | 2.72 | −2.70 0.16 −0.26 | 0.18 | 0.00 |
| O22 | 2.90 | −0.05 2.88 −0.39 | 0.09 | 0.00 |
| O3 | 2.95 | −0.41 2.09 2.03 | 0.04 | 0.00 |
| O48 | 3.25 | −1.74 −1.66 −2.19 | 0.08 | 0.00 |
| P79 | 3.26 | −0.91 3.02 0.81 | 0.04 | 0.00 |
| O27 | 3.26 | 2.07 −1.32 2.15 | 0.09 | 0.00 |
| P76 | 3.36 | 1.08 1.86 2.59 | 0.06 | 0.00 |
| Rb113 | 3.46 | −0.32 −3.44 −0.27 | 0.09 | 0.00 |

These pairs are much closer than any of their kind in the perfect crystal: O–O at 1.55 Å.

VASP's levels round the last filled one were these, in eV. The second spin's were the same.

```
 spin component 1
 k-point     1 :       0.2300    0.2700   -0.2500
  band No.  band energies     occupation
    382      -0.2953      1.00000
    383      -0.2172      1.00000
    384      -0.1817      1.00000
    385      -0.1033      1.00000
    386      -0.0722      1.00000
    387      -0.0101      1.00000
    388       3.7011      0.00000
    389       5.3420      0.00000
    390       5.5232      0.00000
    391       5.5878      0.00000
    392       5.6584      0.00000
    393       5.7103      0.00000
```

The mean potential at the atoms differs from the perfect cell's so that −0.020 eV is added to each, and the perfect cell's highest filled level, −0.106 eV, is taken away. The shares are from VASP's projections on the atoms.

| Band | Level (eV) | Filling | Atoms spanned | Largest shares |
|---|---|---|---|---|
| 387 | 0.08 | 1.00 | 13 | O73 20%, Tl119 12%, O6 7% |
| 388 | 3.79 | 0.00 | 2.5 | O73 46%, O6 42%, Tl119 6% |

E_defect − E_perfect = −1488.0365 − (−1484.4159) = −3.621 eV.

With the second sampling of k the same atoms gave this.

```
   1 F= -.14880197E+04 E0= -.14880197E+04  d E =-.260496E-19  mag=    -0.0000
```

There the difference is −1488.0197 − (−1484.3995) = −3.620 eV. The error bar is √(0.000² + 0.015²), which is rounded to 0.02 eV.

Against the pure elements, with E_F = 0, E_f = −3.621 − (−5.676) = 2.06 ± 0.02 eV. It becomes 2.06 − (−1.17) = 3.23 eV when O-rich and 2.06 − (−3.40) = 5.45 eV when O-poor.

##### Charge −1

VASP printed this energy after each step of the relaxation, in eV, and then these last iterations.

```
   1 F= -.14830772E+04 E0= -.14830772E+04  d E =-.219524E-12  mag=     1.0000
   1 F= -.14857595E+04 E0= -.14857595E+04  d E =-.148576E+04  mag=     1.0000
   2 F= -.14859413E+04 E0= -.14859413E+04  d E =-.148594E+04  mag=     1.0000
   3 F= -.14860815E+04 E0= -.14860815E+04  d E =-.148608E+04  mag=     1.0000
   4 F= -.14859660E+04 E0= -.14859660E+04  d E =-.148597E+04  mag=     1.0000
   5 F= -.14864387E+04 E0= -.14864387E+04  d E =-.148644E+04  mag=     1.0000
   6 F= -.14860655E+04 E0= -.14860655E+04  d E =-.148607E+04  mag=     1.0000
   7 F= -.14866538E+04 E0= -.14866538E+04  d E =-.148665E+04  mag=     1.0000
   8 F= -.14863993E+04 E0= -.14863993E+04  d E =-.148640E+04  mag=     1.0000
   9 F= -.14867093E+04 E0= -.14867093E+04  d E =-.148671E+04  mag=     1.0000
  10 F= -.14865869E+04 E0= -.14865869E+04  d E =-.148659E+04  mag=     1.0000
  11 F= -.14867408E+04 E0= -.14867408E+04  d E =-.148674E+04  mag=     1.0000
  12 F= -.14867189E+04 E0= -.14867189E+04  d E =-.148672E+04  mag=     1.0000
  13 F= -.14867579E+04 E0= -.14867579E+04  d E =-.148676E+04  mag=     1.0000
  14 F= -.14867664E+04 E0= -.14867664E+04  d E =-.148677E+04  mag=     1.0000
  15 F= -.14867610E+04 E0= -.14867610E+04  d E =-.148676E+04  mag=     1.0000
  16 F= -.14867890E+04 E0= -.14867890E+04  d E =-.148679E+04  mag=     1.0000
  17 F= -.14867718E+04 E0= -.14867718E+04  d E =-.148677E+04  mag=     1.0000
  18 F= -.14868417E+04 E0= -.14868417E+04  d E =-.148684E+04  mag=     1.0000
  19 F= -.14869162E+04 E0= -.14869162E+04  d E =-.148692E+04  mag=     1.0000
  20 F= -.14868899E+04 E0= -.14868899E+04  d E =-.148689E+04  mag=     1.0000
  21 F= -.14870521E+04 E0= -.14870521E+04  d E =-.148705E+04  mag=     1.0000
  22 F= -.14871333E+04 E0= -.14871333E+04  d E =-.148713E+04  mag=     1.0000
  23 F= -.14870144E+04 E0= -.14870144E+04  d E =-.148701E+04  mag=     1.0000
  24 F= -.14871535E+04 E0= -.14871535E+04  d E =-.148715E+04  mag=     1.0000
  25 F= -.14870916E+04 E0= -.14870916E+04  d E =-.148709E+04  mag=     1.0000
  26 F= -.14872166E+04 E0= -.14872166E+04  d E =-.148722E+04  mag=     1.0000
  27 F= -.14870944E+04 E0= -.14870944E+04  d E =-.148709E+04  mag=     1.0000
  28 F= -.14872095E+04 E0= -.14872095E+04  d E =-.148721E+04  mag=     1.0000
  29 F= -.14871696E+04 E0= -.14871696E+04  d E =-.148717E+04  mag=     1.0000
  30 F= -.14872635E+04 E0= -.14872635E+04  d E =-.148726E+04  mag=     1.0000
  31 F= -.14871399E+04 E0= -.14871399E+04  d E =-.148714E+04  mag=     1.0000
  32 F= -.14872856E+04 E0= -.14872856E+04  d E =-.148729E+04  mag=     1.0000
  33 F= -.14872613E+04 E0= -.14872613E+04  d E =-.148726E+04  mag=     1.0000
  34 F= -.14872935E+04 E0= -.14872935E+04  d E =-.148729E+04  mag=     1.0000
  35 F= -.14872803E+04 E0= -.14872803E+04  d E =-.148728E+04  mag=     1.0000
  36 F= -.14872921E+04 E0= -.14872921E+04  d E =-.148729E+04  mag=     1.0000
  37 F= -.14872615E+04 E0= -.14872615E+04  d E =-.148726E+04  mag=     1.0000
  38 F= -.14872894E+04 E0= -.14872894E+04  d E =-.148729E+04  mag=     1.0000
  39 F= -.14872872E+04 E0= -.14872872E+04  d E =-.148729E+04  mag=     1.0000
  40 F= -.14872791E+04 E0= -.14872791E+04  d E =-.148728E+04  mag=     1.0000
  41 F= -.14872763E+04 E0= -.14872763E+04  d E =-.148728E+04  mag=     1.0000
   1 F= -.14872762E+04 E0= -.14872762E+04  d E =-.187188E-32  mag=     1.0000
   1 F= -.14872936E+04 E0= -.14872936E+04  d E =-.112079E-13  mag=     1.0000

       N       E                     dE             d eps       ncg     rms          rms(c)
...
DAV:   4    -0.148731770864E+04   -0.10403E-01   -0.15755E+00  1696   0.237E+00    0.172E+00
DAV:   5    -0.148730019782E+04    0.17511E-01   -0.15396E-01  1744   0.867E-01    0.972E-01
DAV:   6    -0.148729669320E+04    0.35046E-02   -0.44352E-02  1688   0.446E-01    0.515E-01
DAV:   7    -0.148729442023E+04    0.22730E-02   -0.12190E-02  1840   0.305E-01    0.205E-01
DAV:   8    -0.148729372834E+04    0.69189E-03   -0.81368E-03  2088   0.281E-01    0.111E-01
DAV:   9    -0.148729363420E+04    0.94144E-04   -0.19618E-03  1632   0.112E-01
   1 F= -.14872936E+04 E0= -.14872936E+04  d E =-.112079E-13  mag=     1.0000

  free  energy   TOTEN  =     -1487.29363420 eV
  energy  without entropy=    -1487.29363420  energy(sigma->0) =    -1487.29363420
```

It has 1 hole more than the nominal charges would give. It started from PET-MAD's structure, with the bonds round one or two ions bent to hold the extra charge, slightly shaken. In 44 steps F fell by 4.22 eV, E0 ended at −1487.2936 eV, and the largest force ended at 0.203 eV/Å. The cell's moment is 1.00 μB. The relaxation and the second sampling of k took 86 min of wall time on 16 CPU cores.

Its atoms are O 1 to 73, P 74 to 97, K 98 to 105, Rb 106 to 113 and Tl 114 to 121. These are the relaxed atoms nearest to the defect, and any others that moved far or hold much spin, with the moments that VASP found in their spheres.

| Atom | From the defect (Å) | Offset x, y, z (Å) | Moved (Å) | Moment (μB) |
|---|---|---|---|---|
| O73 (the defect's) | 0.00 | 0.00 0.00 0.00 |  | 0.29 |
| P75 | 1.55 | 0.93 −0.68 1.04 | 0.84 | −0.01 |
| Tl119 | 2.25 | 0.80 0.51 −2.03 | 0.46 | 0.21 |
| O6 | 2.33 | −0.12 −1.34 1.90 | 0.39 | 0.18 |
| O10 | 2.54 | 2.04 −1.44 0.42 | 0.40 | 0.00 |
| O2 | 2.56 | 1.66 0.51 1.88 | 0.30 | 0.00 |
| K102 | 2.68 | −2.59 −0.31 0.61 | 0.09 | 0.00 |
| O22 | 2.73 | 0.02 2.72 0.24 | 0.39 | 0.00 |
| O48 | 3.11 | −1.74 −2.16 −1.42 | 0.15 | 0.00 |
| O3 | 3.14 | −0.39 1.72 2.59 | 0.25 | 0.00 |
| P79 | 3.21 | −0.85 2.74 1.44 | 0.24 | 0.00 |
| O44 | 3.38 | 0.57 −2.12 −2.57 | 0.10 | 0.02 |
| O56 | 3.46 | −1.68 1.25 −2.75 | 0.08 | 0.01 |
| P76 | 3.58 | 1.12 1.41 3.09 | 0.24 | 0.00 |
| O27 | 4.59 | 1.95 −2.23 3.51 | 0.77 | 0.03 |
| K98 | 4.82 | 4.74 −0.47 0.74 | 0.38 | 0.00 |
| O35 | 6.83 | 4.04 −2.90 4.69 | 0.56 | 0.01 |

VASP's levels round the last filled one were these, in eV.

```
 spin component 1
 k-point     1 :       0.2300    0.2700   -0.2500
  band No.  band energies     occupation
    383      -0.1717      1.00000
    384      -0.0729      1.00000
    385       0.0631      1.00000
    386       0.2339      1.00000
    387       0.3614      1.00000
    388       0.6612      1.00000
    389       5.2198      0.00000
    390       5.4020      0.00000
    391       5.4817      0.00000
    392       5.5344      0.00000
    393       5.6278      0.00000
    394       5.7583      0.00000
 spin component 2
 k-point     1 :       0.2300    0.2700   -0.2500
  band No.  band energies     occupation
    382      -0.1744      1.00000
    383      -0.1466      1.00000
    384      -0.0371      1.00000
    385       0.1021      1.00000
    386       0.2444      1.00000
    387       0.7046      1.00000
    388       1.2522      0.00000
    389       5.2331      0.00000
    390       5.4268      0.00000
    391       5.4966      0.00000
    392       5.5547      0.00000
    393       5.6596      0.00000
```

The mean potential at the atoms differs from the perfect cell's so that −0.049 eV is added to each, and the perfect cell's highest filled level, −0.106 eV, is taken away. The shares are from VASP's projections on the atoms.

| Spin | Band | Level (eV) | Filling | Atoms spanned | Largest shares |
|---|---|---|---|---|---|
| up | 385 | 0.12 | 1.00 | 4 | O35 42%, O27 25%, O26 7% |
| up | 386 | 0.29 | 1.00 | 6.5 | Tl121 32%, O35 15%, O27 10% |
| up | 387 | 0.42 | 1.00 | 5.6 | Tl119 35%, O73 18%, O53 10% |
| up | 388 | 0.72 | 1.00 | 3.8 | O27 38%, O35 28%, O7 20% |
| up | 389 | 5.28 | 0.00 | 17.4 | Tl116 15%, Tl118 12%, Tl115 9% |
| down | 385 | 0.16 | 1.00 | 4.1 | O35 39%, O27 27%, O7 10% |
| down | 386 | 0.30 | 1.00 | 6.5 | Tl121 32%, O35 13%, O27 11% |
| down | 387 | 0.76 | 1.00 | 3.8 | O27 38%, O35 28%, O7 20% |
| down | 388 | 1.31 | 0.00 | 4.8 | O73 29%, Tl119 29%, O6 18% |

VASP's potentials at the atoms were these, in eV.

```
       1 -79.3503       2 -78.6224       3 -78.9146       4 -79.3378       5 -76.9822
       6 -76.7251       7 -75.9950       8 -77.2121       9 -77.2642      10 -76.3994
      11 -76.6456      12 -77.1072      13 -79.2554      14 -78.9517      15 -79.2393
      16 -79.2550      17 -77.1545      18 -76.9890      19 -76.6810      20 -77.2967
      21 -76.9995      22 -76.6924      23 -76.8679      24 -77.1533      25 -79.3102
      26 -78.3287      27 -75.9750      28 -79.3533      29 -77.2445      30 -77.1049
      31 -76.8248      32 -77.1533      33 -77.0764      34 -77.0705      35 -75.9680
      36 -77.1969      37 -79.3147      38 -79.2134      39 -79.1803      40 -79.2907
      41 -77.1385      42 -77.0078      43 -77.0256      44 -77.3715      45 -77.1672
      46 -77.0778      47 -77.0532      48 -77.0434      49 -79.2419      50 -79.1873
      51 -78.8583      52 -79.3561      53 -77.5630      54 -76.8164      55 -76.8773
      56 -77.3522      57 -77.0624      58 -77.1172      59 -77.0067      60 -77.3633
      61 -79.3896      62 -79.2623      63 -79.1585      64 -79.4099      65 -77.1950
      66 -76.6779      67 -77.0371      68 -77.1323      69 -77.1092      70 -76.7308
      71 -77.1914      72 -77.0868      73 -77.5221      74 -92.3406      75 -91.3134
      76 -91.7723      77 -92.2614      78 -92.1155      79 -91.8882      80 -91.9262
      81 -92.3202      82 -92.2363      83 -92.2034      84 -90.6623      85 -92.2827
      86 -92.2812      87 -92.1563      88 -92.0931      89 -92.2864      90 -92.2200
      91 -92.1672      92 -92.1488      93 -92.3991      94 -92.3949      95 -91.7301
      96 -92.2077      97 -92.2433      98 -14.2558      99 -13.6375     100 -14.3617
     101 -14.2312     102 -14.2090     103 -13.9123     104 -14.3582     105 -13.7691
     106 -14.6603     107 -14.4014     108 -14.3663     109 -14.5988     110 -14.5933
     111 -14.5062     112 -14.6448     113 -14.4537     114 -92.6016     115 -92.8220
     116 -92.9734     117 -92.6373     118 -92.8724     119 -93.1175     120 -92.6203
     121 -92.2278
```

The point-charge model gives +0.218 eV for the images. Beyond 6.27 Å the 54 far atoms' potentials differ from the model's by −0.045 V, with a scatter of 0.198 V. So E_corr = 0.218 − (−1)(−0.045) = +0.173 eV.

E_defect − E_perfect = −1487.2936 − (−1484.4159) = −2.878 eV.

With the second sampling of k the same atoms gave this.

```
   1 F= -.14872728E+04 E0= -.14872728E+04  d E =-.400825E-22  mag=     1.0000
```

There the difference is −1487.2728 − (−1484.3995) = −2.873 eV. The error bar is √(0.004² + 0.198² + 0.006²), which is rounded to 0.20 eV.

Against the pure elements, with E_F = 0, E_f = −2.878 + (0.173) − (−5.676) + (−1)(−0.576) = 3.55 ± 0.20 eV. It becomes 3.55 − (−1.17) = 4.72 eV when O-rich and 3.55 − (−3.40) = 6.94 eV when O-poor.

##### Charge −2

VASP printed this energy after each step of the relaxation, in eV, and then these last iterations.

```
   1 F= -.14777226E+04 E0= -.14777205E+04  d E =-.426344E-02
   1 F= -.14812058E+04 E0= -.14812058E+04  d E =-.148121E+04
   2 F= -.14808158E+04 E0= -.14808158E+04  d E =-.148082E+04
   3 F= -.14820322E+04 E0= -.14820322E+04  d E =-.148203E+04
   4 F= -.14832916E+04 E0= -.14832916E+04  d E =-.148329E+04
   5 F= -.14841980E+04 E0= -.14841980E+04  d E =-.148420E+04
   6 F= -.14838609E+04 E0= -.14838609E+04  d E =-.148386E+04
   7 F= -.14847248E+04 E0= -.14847248E+04  d E =-.148472E+04
   8 F= -.14842634E+04 E0= -.14842634E+04  d E =-.148426E+04
   9 F= -.14852797E+04 E0= -.14852797E+04  d E =-.148528E+04
  10 F= -.14852669E+04 E0= -.14852669E+04  d E =-.148527E+04
  11 F= -.14853430E+04 E0= -.14853430E+04  d E =-.148534E+04
  12 F= -.14851308E+04 E0= -.14851308E+04  d E =-.148513E+04
  13 F= -.14856539E+04 E0= -.14856539E+04  d E =-.148565E+04
  14 F= -.14858680E+04 E0= -.14858680E+04  d E =-.148587E+04
  15 F= -.14853565E+04 E0= -.14853565E+04  d E =-.148536E+04
  16 F= -.14859633E+04 E0= -.14859633E+04  d E =-.148596E+04
  17 F= -.14859434E+04 E0= -.14859434E+04  d E =-.148594E+04
  18 F= -.14858788E+04 E0= -.14858788E+04  d E =-.148588E+04
  19 F= -.14860851E+04 E0= -.14860851E+04  d E =-.148609E+04
  20 F= -.14861111E+04 E0= -.14861111E+04  d E =-.148611E+04
  21 F= -.14860679E+04 E0= -.14860679E+04  d E =-.148607E+04
  22 F= -.14861758E+04 E0= -.14861758E+04  d E =-.148618E+04
  23 F= -.14862073E+04 E0= -.14862073E+04  d E =-.148621E+04
  24 F= -.14861878E+04 E0= -.14861878E+04  d E =-.148619E+04
  25 F= -.14862052E+04 E0= -.14862052E+04  d E =-.148621E+04
  26 F= -.14861066E+04 E0= -.14861066E+04  d E =-.148611E+04
  27 F= -.14862456E+04 E0= -.14862456E+04  d E =-.148625E+04
  28 F= -.14862235E+04 E0= -.14862235E+04  d E =-.148622E+04
  29 F= -.14862633E+04 E0= -.14862633E+04  d E =-.148626E+04
  30 F= -.14862771E+04 E0= -.14862771E+04  d E =-.148628E+04
  31 F= -.14862644E+04 E0= -.14862644E+04  d E =-.148626E+04
  32 F= -.14862821E+04 E0= -.14862821E+04  d E =-.148628E+04
  33 F= -.14862378E+04 E0= -.14862378E+04  d E =-.148624E+04
  34 F= -.14862919E+04 E0= -.14862919E+04  d E =-.148629E+04
  35 F= -.14862905E+04 E0= -.14862905E+04  d E =-.148629E+04
  36 F= -.14862925E+04 E0= -.14862925E+04  d E =-.148629E+04
  37 F= -.14862855E+04 E0= -.14862855E+04  d E =-.148629E+04
  38 F= -.14862869E+04 E0= -.14862869E+04  d E =-.148629E+04
  39 F= -.14862721E+04 E0= -.14862721E+04  d E =-.148627E+04
  40 F= -.14862834E+04 E0= -.14862834E+04  d E =-.148628E+04
  41 F= -.14862517E+04 E0= -.14862517E+04  d E =-.148625E+04
   1 F= -.14862835E+04 E0= -.14862835E+04  d E =-.755398E-31

       N       E                     dE             d eps       ncg     rms          rms(c)
...
DAV:   5    -0.148628870817E+04    0.96793E-02   -0.15325E-01   832   0.865E-01    0.871E-01
DAV:   6    -0.148628642663E+04    0.22815E-02   -0.50802E-02   832   0.458E-01    0.412E-01
DAV:   7    -0.148628427659E+04    0.21500E-02   -0.13963E-02   832   0.298E-01    0.172E-01
DAV:   8    -0.148628346029E+04    0.81631E-03   -0.50116E-03  1000   0.251E-01    0.997E-02
DAV:   9    -0.148628357325E+04   -0.11296E-03   -0.35327E-03   832   0.122E-01    0.103E-01
DAV:  10    -0.148628348997E+04    0.83284E-04   -0.23000E-04   432   0.377E-02
   1 F= -.14862835E+04 E0= -.14862835E+04  d E =-.755398E-31

  free  energy   TOTEN  =     -1486.28348997 eV
  energy  without entropy=    -1486.28348997  energy(sigma->0) =    -1486.28348997
```

At this charge every ion could keep its nominal one. It started from PET-MAD's structure, slightly shaken. In 43 steps F fell by 8.56 eV, E0 ended at −1486.2835 eV, and the largest force ended at 0.443 eV/Å. Its electrons are even in number, and this run had no unpaired spins. The relaxation and the second sampling of k took 129 min of wall time on 16 CPU cores.

Its atoms are O 1 to 73, P 74 to 97, K 98 to 105, Rb 106 to 113 and Tl 114 to 121. These are the relaxed atoms nearest to the defect, and any others that moved far.

| Atom | From the defect (Å) | Offset x, y, z (Å) | Moved (Å) |
|---|---|---|---|
| O73 (the defect's) | 0.00 | 0.00 0.00 0.00 |  |
| P75 | 1.52 | 0.83 −0.86 0.94 | 1.05 |
| Tl119 | 2.34 | 1.00 0.08 −2.12 | 0.56 |
| O6 | 2.45 | −0.10 −1.62 1.83 | 0.38 |
| O10 | 2.53 | 1.95 −1.59 0.25 | 0.49 |
| O2 | 2.53 | 1.68 0.24 1.88 | 0.33 |
| K102 | 2.63 | −2.49 −0.59 0.62 | 0.05 |
| O22 | 2.63 | 0.08 2.61 0.31 | 0.53 |
| P79 | 3.06 | −0.78 2.55 1.50 | 0.26 |
| O3 | 3.06 | −0.32 1.51 2.64 | 0.23 |
| O56 | 3.36 | −1.64 1.02 −2.76 | 0.08 |
| O48 | 3.37 | −1.69 −2.55 −1.40 | 0.26 |
| O54 | 3.48 | −2.24 2.28 1.38 | 0.27 |
| P76 | 3.50 | 1.20 1.15 3.08 | 0.25 |
| K98 | 4.72 | 4.61 −0.68 0.71 | 0.53 |
| O27 | 4.89 | 2.06 −2.50 3.67 | 0.90 |
| O53 | 5.30 | 1.76 0.85 −4.93 | 0.68 |
| O7 | 5.39 | 4.13 −0.99 3.32 | 0.30 |
| P94 | 5.63 | 2.52 2.07 −4.59 | 0.37 |
| O69 | 7.00 | 2.77 3.06 −5.65 | 0.49 |
| O35 | 7.04 | 4.25 −3.09 4.70 | 0.71 |

VASP's levels round the last filled one were these, in eV.

```
 k-point     1 :       0.2300    0.2700   -0.2500
  band No.  band energies     occupation
    383       0.0885      2.00000
    384       0.1547      2.00000
    385       0.2058      2.00000
    386       0.3350      2.00000
    387       0.7198      2.00000
    388       0.9178      2.00000
    389       5.1924      0.00000
    390       5.3405      0.00000
    391       5.4337      0.00000
    392       5.4994      0.00000
    393       5.5798      0.00000
    394       5.7209      0.00000
```

The mean potential at the atoms differs from the perfect cell's so that −0.062 eV is added to each, and the perfect cell's highest filled level, −0.106 eV, is taken away. The shares are from VASP's projections on the atoms.

| Band | Level (eV) | Filling | Atoms spanned | Largest shares |
|---|---|---|---|---|
| 383 | 0.13 | 1.00 | 4 | O35 42%, O27 22%, O7 12% |
| 384 | 0.20 | 1.00 | 7 | O10 28%, Tl119 19%, O6 13% |
| 385 | 0.25 | 1.00 | 9.3 | Tl121 24%, O27 15%, O35 10% |
| 386 | 0.38 | 1.00 | 4.6 | O73 41%, O6 14%, O22 11% |
| 387 | 0.76 | 1.00 | 6 | O27 26%, O35 21%, O7 18% |
| 388 | 0.96 | 1.00 | 5.7 | O73 28%, O6 25%, Tl119 12% |
| 389 | 5.24 | 0.00 | 17.9 | Tl118 14%, Tl116 12%, Tl115 10% |

VASP's potentials at the atoms were these, in eV.

```
       1 -79.4461       2 -78.1819       3 -78.8624       4 -79.3356       5 -77.0360
       6 -75.7279       7 -75.9386       8 -77.3047       9 -77.2524      10 -75.9292
      11 -76.5110      12 -77.1655      13 -79.3522      14 -78.8562      15 -79.3370
      16 -79.3106      17 -77.2424      18 -77.0970      19 -76.5695      20 -77.2641
      21 -77.0622      22 -76.5897      23 -76.8310      24 -77.1920      25 -79.3268
      26 -78.3666      27 -75.9363      28 -79.4509      29 -77.2284      30 -77.2281
      31 -76.7877      32 -77.1764      33 -77.1598      34 -77.1455      35 -75.8805
      36 -77.2567      37 -79.3036      38 -79.2629      39 -79.2381      40 -79.3588
      41 -77.2005      42 -76.9838      43 -77.1011      44 -77.1949      45 -77.2400
      46 -77.1726      47 -77.1722      48 -77.0598      49 -79.2633      50 -79.3266
      51 -78.9103      52 -79.3929      53 -77.0762      54 -76.7236      55 -76.9815
      56 -77.2002      57 -77.1128      58 -77.1896      59 -77.1715      60 -77.2185
      61 -79.3035      62 -79.3479      63 -79.2428      64 -79.3117      65 -77.2343
      66 -76.7520      67 -77.1299      68 -77.1513      69 -76.8507      70 -76.7513
      71 -77.2472      72 -77.1314      73 -75.9584      74 -92.3518      75 -90.5805
      76 -91.6305      77 -92.3460      78 -92.1815      79 -91.8023      80 -91.8952
      81 -92.2957      82 -92.3184      83 -92.3171      84 -90.6269      85 -92.3540
      86 -92.3382      87 -92.2085      88 -92.1886      89 -92.2379      90 -92.2984
      91 -92.2658      92 -92.2840      93 -92.3516      94 -92.1648      95 -91.7840
      96 -92.2857      97 -92.2717      98 -14.2861      99 -13.5679     100 -14.2181
     101 -14.4094     102 -14.0702     103 -13.8883     104 -14.4568     105 -13.6060
     106 -14.7630     107 -14.4357     108 -14.4529     109 -14.7455     110 -14.6290
     111 -14.6017     112 -14.7127     113 -14.3396     114 -92.6835     115 -92.9362
     116 -93.0618     117 -92.7113     118 -92.9828     119 -92.2655     120 -92.5712
     121 -92.3255
```

P84, 5.6 Å away, lies 1.5 V from the far atoms' median. So the alignment leaves out O35.

The point-charge model gives +0.871 eV for the images. Beyond 6.27 Å the 53 remaining far atoms' potentials differ from the model's by −0.039 V, with a scatter of 0.156 V. So E_corr = 0.871 − (−2)(−0.039) = +0.793 eV.

E_defect − E_perfect = −1486.2835 − (−1484.4159) = −1.868 eV.

With the second sampling of k the same atoms gave this.

```
   1 F= -.14862660E+04 E0= -.14862660E+04  d E =-.284922E-33
```

There the difference is −1486.2660 − (−1484.3995) = −1.866 eV. The error bar is √(0.001² + 0.312² + 0.015²), which is rounded to 0.31 eV.

Against the pure elements, with E_F = 0, E_f = −1.868 + (0.793) − (−5.676) + (−2)(−0.576) = 5.75 ± 0.31 eV. It becomes 5.75 − (−1.17) = 6.93 eV when O-rich and 5.75 − (−3.40) = 9.15 eV when O-poor.

##### Its transition levels

Its lowest states cross where E_F = (3.55 − (2.06))/1 = 1.49 eV, from 0 to −1 and E_F = (5.75 − (3.55))/1 = 2.21 eV, from −1 to −2.

### Self-trapping

A carrier can trap itself in the perfect crystal, if the ions' relaxation pays for its confinement. To test that, it's added to the perfect supercell and started on one ion of the kind that makes up its band's edge, which needn't be the best site.

#### An added hole

VASP printed this energy after each step of the relaxation, in eV, and then these last iterations.

```
   1 F= -.14834497E+04 E0= -.14834482E+04  d E =-.287880E-02  mag=     1.0027
   1 F= -.14831950E+04 E0= -.14831937E+04  d E =-.148320E+04  mag=     1.0048
   2 F= -.14839521E+04 E0= -.14839508E+04  d E =-.148395E+04  mag=     1.0009
   3 F= -.14832348E+04 E0= -.14832318E+04  d E =-.148323E+04  mag=     1.0008
   4 F= -.14842020E+04 E0= -.14842002E+04  d E =-.148420E+04  mag=     1.0006
   5 F= -.14837502E+04 E0= -.14837466E+04  d E =-.148375E+04  mag=     1.0002
   6 F= -.14843154E+04 E0= -.14843133E+04  d E =-.148432E+04  mag=     0.9994
   7 F= -.14842233E+04 E0= -.14842193E+04  d E =-.148422E+04  mag=     0.9999
   8 F= -.14843696E+04 E0= -.14843665E+04  d E =-.148437E+04  mag=     1.0006
   9 F= -.14843309E+04 E0= -.14843263E+04  d E =-.148433E+04  mag=     1.0001
  10 F= -.14843991E+04 E0= -.14843952E+04  d E =-.148440E+04  mag=     1.0002
  11 F= -.14843723E+04 E0= -.14843675E+04  d E =-.148437E+04  mag=     1.0013
  12 F= -.14844091E+04 E0= -.14844046E+04  d E =-.148441E+04  mag=     1.0000
  13 F= -.14843899E+04 E0= -.14843848E+04  d E =-.148439E+04  mag=     1.0000
  14 F= -.14844117E+04 E0= -.14844068E+04  d E =-.148441E+04  mag=     0.9997
  15 F= -.14843622E+04 E0= -.14843577E+04  d E =-.148436E+04  mag=     1.0001
  16 F= -.14844104E+04 E0= -.14844056E+04  d E =-.148441E+04  mag=     1.0003
  17 F= -.14844039E+04 E0= -.14843991E+04  d E =-.148440E+04  mag=     1.0002
  18 F= -.14844098E+04 E0= -.14844049E+04  d E =-.148441E+04  mag=     0.9999
  19 F= -.14844030E+04 E0= -.14843982E+04  d E =-.148440E+04  mag=     0.9995
   1 F= -.14844017E+04 E0= -.14843973E+04  d E =-.875649E-02  mag=     1.0000

       N       E                     dE             d eps       ncg     rms          rms(c)
...
DAV:  14    -0.148439566202E+04    0.24771E-02   -0.25030E-03  1288   0.104E-01    0.904E-01
DAV:  15    -0.148439831306E+04   -0.26510E-02   -0.10808E-03  1232   0.626E-02    0.840E-01
DAV:  16    -0.148439786901E+04    0.44405E-03   -0.12563E-03   888   0.473E-02    0.544E-01
DAV:  17    -0.148440045631E+04   -0.25873E-02   -0.14888E-03  1192   0.627E-02    0.373E-01
DAV:  18    -0.148440176250E+04   -0.13062E-02   -0.30274E-04   936   0.386E-02    0.370E-01
DAV:  19    -0.148440168007E+04    0.82424E-04   -0.22831E-04   840   0.163E-02
   1 F= -.14844017E+04 E0= -.14843973E+04  d E =-.875649E-02  mag=     1.0000

  free  energy   TOTEN  =     -1484.40168007 eV
  energy  without entropy=    -1484.39292359  energy(sigma->0) =    -1484.39730183
```

It started from the perfect crystal's positions, with the bonds round one or two ions bent to hold the extra charge, slightly shaken. In 21 steps F fell by 0.95 eV, E0 ended at −1484.3973 eV, and the largest force ended at 0.456 eV/Å. The cell's moment is 1.00 μB. The relaxation and the second sampling of k took 86 min of wall time on 16 CPU cores.

Its atoms are O 1 to 72, P 73 to 96, K 97 to 104, Rb 105 to 112 and Tl 113 to 120. These are the relaxed atoms nearest to the carrier, which is placed at the centre of the change in the moments, and any others that moved far or hold much spin, with the moments that VASP found in their spheres.

| Atom | From the carrier (Å) | Offset x, y, z (Å) | Moved (Å) | Moment (μB) |
|---|---|---|---|---|
| Tl116 | 1.03 | 1.00 −0.25 0.07 | 0.05 | 0.21 |
| O31 | 1.75 | −1.41 0.51 −0.90 | 0.15 | 0.06 |
| P79 | 2.48 | −2.16 −0.79 −0.93 | 0.09 | 0.00 |
| O9 | 2.52 | 0.07 1.63 1.92 | 0.13 | 0.06 |
| O23 | 2.74 | −2.19 −1.63 0.28 | 0.09 | 0.00 |
| O30 | 2.96 | 1.74 0.06 −2.39 | 0.24 | 0.06 |
| O19 | 3.12 | 0.83 −2.84 −0.99 | 0.05 | 0.03 |
| O14 | 3.16 | −1.61 −1.58 −2.22 | 0.02 | 0.00 |
| P73 | 3.28 | 0.03 0.82 3.18 | 0.05 | 0.00 |
| O29 | 3.31 | −0.72 −0.46 3.20 | 0.06 | 0.00 |
| O71 | 3.37 | 2.87 1.74 0.27 | 0.18 | 0.05 |
| K102 | 3.42 | −1.19 3.21 0.02 | 0.04 | 0.00 |
| O33 | 3.59 | 2.44 −1.77 1.96 | 0.03 | 0.03 |
| O63 | 3.59 | 1.50 2.96 −1.38 | 0.06 | 0.00 |

VASP's levels round the last filled one were these, in eV.

```
 spin component 1
 k-point     1 :       0.2300    0.2700   -0.2500
  band No.  band energies     occupation
    379      -0.3381      1.00000
    380      -0.2402      1.00000
    381      -0.1915      1.00000
    382      -0.1787      1.00000
    383      -0.1334      1.00000
    384      -0.0483      1.00000
    385       5.3354      0.00000
    386       5.5155      0.00000
    387       5.5733      0.00000
    388       5.6060      0.00000
    389       5.7063      0.00000
    390       5.8322      0.00000
 spin component 2
 k-point     1 :       0.2300    0.2700   -0.2500
  band No.  band energies     occupation
    378      -0.4027      1.00000
    379      -0.3287      1.00000
    380      -0.2207      1.00000
    381      -0.1752      1.00000
    382      -0.1456      1.00000
    383       0.1310      0.76181
    384       0.1512      0.23819
    385       5.3477      0.00000
    386       5.5355      0.00000
    387       5.5898      0.00000
    388       5.6224      0.00000
    389       5.7133      0.00000
```

The mean potential at the atoms differs from the perfect cell's so that +0.024 eV is added to each, and the perfect cell's highest filled level, −0.106 eV, is taken away. The shares are from VASP's projections on the atoms.

| Spin | Band | Level (eV) | Filling | Atoms spanned | Largest shares |
|---|---|---|---|---|---|
| up | 384 | 0.08 | 1.00 | 7.8 | Tl120 31%, O45 9%, O35 8% |
| up | 385 | 5.47 | 0.00 | 24.7 | Tl117 9%, Tl115 9%, Tl114 8% |
| down | 383 | 0.26 | 0.76 | 6.6 | Tl120 35%, O66 8%, O45 8% |
| down | 384 | 0.28 | 0.24 | 6.6 | Tl116 35%, O30 8%, O9 8% |

Some of these orbitals are only partly filled, so a further distortion or another spin state could lower the energy.

VASP's potentials at the atoms were these, in eV.

```
       1 -79.2182       2 -79.1324       3 -79.1176       4 -79.2603       5 -76.9646
       6 -76.9159       7 -77.0601       8 -77.1285       9 -77.3947      10 -76.9546
      11 -76.9630      12 -77.0231      13 -79.1469      14 -79.2376      15 -79.3248
      16 -79.1109      17 -77.1097      18 -76.9241      19 -77.0398      20 -77.0469
      21 -76.9160      22 -76.9394      23 -77.0402      24 -77.0291      25 -79.1188
      26 -79.2390      27 -79.1498      28 -79.1819      29 -77.1214      30 -77.4730
      31 -77.4228      32 -76.9664      33 -77.1428      34 -77.1633      35 -77.2030
      36 -77.0277      37 -79.1532      38 -79.1165      39 -79.0889      40 -79.1597
      41 -76.9638      42 -76.9722      43 -77.0955      44 -77.2399      45 -77.1813
      46 -77.0143      47 -76.9177      48 -77.0252      49 -79.0664      50 -79.1619
      51 -79.3289      52 -79.1458      53 -77.0538      54 -76.9261      55 -76.9750
      56 -77.0292      57 -76.8603      58 -76.9816      59 -76.9715      60 -76.9883
      61 -79.1652      62 -79.3363      63 -79.2576      64 -79.1640      65 -77.0591
      66 -77.2856      67 -77.2049      68 -76.9596      69 -77.0374      70 -77.0558
      71 -77.3695      72 -76.9615      73 -92.2808      74 -92.0558      75 -92.0818
      76 -92.1420      77 -92.0255      78 -92.0584      79 -92.2897      80 -92.1007
      81 -92.1738      82 -92.3411      83 -92.1755      84 -92.0993      85 -92.1719
      86 -92.1047      87 -92.0383      88 -92.1870      89 -92.0250      90 -92.0542
      91 -92.1848      92 -92.1036      93 -92.1238      94 -92.2277      95 -92.2829
      96 -92.0609      97 -14.3164      98 -14.1201      99 -14.0021     100 -14.0979
     101 -14.3785     102 -14.1933     103 -13.9711     104 -14.1163     105 -14.5586
     106 -14.4199     107 -14.4063     108 -14.7056     109 -14.5599     110 -14.4220
     111 -14.4045     112 -14.7104     113 -92.6306     114 -92.6246     115 -92.6751
     116 -93.1265     117 -92.6792     118 -92.6069     119 -92.6346     120 -92.8046
```

The point-charge model gives +0.218 eV for the images. Beyond 6.27 Å the 47 far atoms' potentials differ from the model's by +0.048 V, with a scatter of 0.080 V. So E_corr = 0.218 − (+1)(0.048) = +0.169 eV.

E_defect − E_perfect = −1484.3973 − (−1484.4159) = 0.019 eV.

With the second sampling of k the same atoms gave this.

```
   1 F= -.14843887E+04 E0= -.14843848E+04  d E =-.791932E-02  mag=     1.0000
```

There the difference is −1484.3848 − (−1484.3995) = 0.015 eV. The error bar is √(0.004² + 0.080² + 0.016²), which is rounded to 0.08 eV.

Against a free hole at the band's edge its energy is 0.019 + 0.169 + (+1)(−0.576) = −0.39 ± 0.08 eV, or +0.09 eV with the edge of r²SCAN+rVV10. A negative value means that it traps itself.

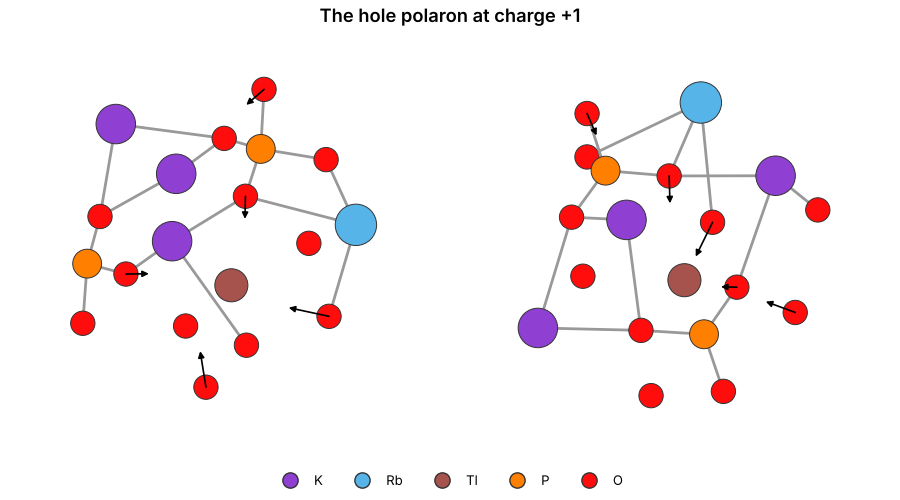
The relaxed atoms within 4.0 Å of the hole polaron at charge +1, in two views. An arrow starts at an atom's new place and shows the move that brought it there, 5 times enlarged, where that is over 0.1 Å.

#### An added electron

VASP printed this energy after each step of the relaxation, in eV, and then these last iterations.

```
   1 F= -.14782263E+04 E0= -.14782263E+04  d E =-.127755E-08  mag=     0.9999
   1 F= -.14770701E+04 E0= -.14770701E+04  d E =-.147707E+04  mag=     1.0003
   2 F= -.14781545E+04 E0= -.14781545E+04  d E =-.147815E+04  mag=     1.0002
   3 F= -.14787908E+04 E0= -.14787908E+04  d E =-.147879E+04  mag=     1.0006
   4 F= -.14790059E+04 E0= -.14790059E+04  d E =-.147901E+04  mag=     0.9999
   5 F= -.14787654E+04 E0= -.14787654E+04  d E =-.147877E+04  mag=     0.9996
   6 F= -.14791421E+04 E0= -.14791421E+04  d E =-.147914E+04  mag=     1.0000
   7 F= -.14789477E+04 E0= -.14789477E+04  d E =-.147895E+04  mag=     0.9999
   8 F= -.14791887E+04 E0= -.14791887E+04  d E =-.147919E+04  mag=     1.0000
   9 F= -.14791356E+04 E0= -.14791356E+04  d E =-.147914E+04  mag=     1.0000
  10 F= -.14792064E+04 E0= -.14792064E+04  d E =-.147921E+04  mag=     1.0000
  11 F= -.14792155E+04 E0= -.14792155E+04  d E =-.147922E+04  mag=     1.0001
  12 F= -.14792213E+04 E0= -.14792213E+04  d E =-.147922E+04  mag=     1.0000
  13 F= -.14792423E+04 E0= -.14792423E+04  d E =-.147924E+04  mag=     0.9999
  14 F= -.14793151E+04 E0= -.14793151E+04  d E =-.147932E+04  mag=     1.0000
  15 F= -.14791325E+04 E0= -.14791325E+04  d E =-.147913E+04  mag=     1.0000
  16 F= -.14794051E+04 E0= -.14794051E+04  d E =-.147941E+04  mag=     1.0000
  17 F= -.14793099E+04 E0= -.14793099E+04  d E =-.147931E+04  mag=     1.0000
  18 F= -.14794385E+04 E0= -.14794385E+04  d E =-.147944E+04  mag=     1.0000
  19 F= -.14794145E+04 E0= -.14794145E+04  d E =-.147941E+04  mag=     1.0000
  20 F= -.14794569E+04 E0= -.14794569E+04  d E =-.147946E+04  mag=     1.0000
  21 F= -.14794214E+04 E0= -.14794214E+04  d E =-.147942E+04  mag=     1.0000
  22 F= -.14794551E+04 E0= -.14794551E+04  d E =-.147946E+04  mag=     1.0000
  23 F= -.14794484E+04 E0= -.14794484E+04  d E =-.147945E+04  mag=     1.0000
  24 F= -.14794471E+04 E0= -.14794471E+04  d E =-.147945E+04  mag=     1.0000
  25 F= -.14794378E+04 E0= -.14794378E+04  d E =-.147944E+04  mag=     1.0000
  26 F= -.14794408E+04 E0= -.14794408E+04  d E =-.147944E+04  mag=     1.0000
  27 F= -.14794118E+04 E0= -.14794118E+04  d E =-.147941E+04  mag=     1.0000
   1 F= -.14794407E+04 E0= -.14794407E+04  d E =-.179709E-31  mag=     1.0000
   1 F= -.14794568E+04 E0= -.14794568E+04  d E =-.156515E-31  mag=     1.0000

       N       E                     dE             d eps       ncg     rms          rms(c)
...
DAV:   7    -0.147946230997E+04    0.10862E-01   -0.47125E-02  1712   0.637E-01    0.327E-01
DAV:   8    -0.147945703447E+04    0.52755E-02   -0.37006E-02  2176   0.735E-01    0.208E-01
DAV:   9    -0.147945780784E+04   -0.77337E-03   -0.12604E-02  1664   0.209E-01    0.243E-01
DAV:  10    -0.147945754119E+04    0.26666E-03   -0.19825E-03  1504   0.905E-02    0.197E-01
DAV:  11    -0.147945701690E+04    0.52428E-03   -0.97544E-04  1296   0.105E-01    0.700E-02
DAV:  12    -0.147945684079E+04    0.17611E-03   -0.13353E-03  1456   0.101E-01
   1 F= -.14794568E+04 E0= -.14794568E+04  d E =-.156515E-31  mag=     1.0000

  free  energy   TOTEN  =     -1479.45684079 eV
  energy  without entropy=    -1479.45684079  energy(sigma->0) =    -1479.45684079
```

It started from the perfect crystal's positions, with the bonds round one or two ions bent to hold the extra charge, slightly shaken. In 30 steps F fell by 1.23 eV, E0 ended at −1479.4568 eV, and the largest force ended at 0.288 eV/Å. The cell's moment is 1.00 μB. The relaxation and the second sampling of k took 118 min of wall time on 16 CPU cores.

Its atoms are O 1 to 72, P 73 to 96, K 97 to 104, Rb 105 to 112 and Tl 113 to 120. These are the relaxed atoms nearest to the carrier, which is placed at the centre of the change in the moments, and any others that moved far or hold much spin, with the moments that VASP found in their spheres.

| Atom | From the carrier (Å) | Offset x, y, z (Å) | Moved (Å) | Moment (μB) |
|---|---|---|---|---|
| Tl115 | 1.43 | −0.77 1.20 0.00 | 0.55 | 0.14 |
| Tl114 | 1.89 | 1.02 −1.59 0.00 | 0.31 | 0.12 |
| O20 | 2.19 | −1.51 −1.21 −1.02 | 0.20 | 0.00 |
| O58 | 2.26 | 0.24 −0.08 2.24 | 0.25 | 0.00 |
| O28 | 2.82 | 2.24 0.89 −1.46 | 0.27 | 0.01 |
| O36 | 3.34 | 1.93 2.72 0.21 | 0.35 | 0.00 |
| P92 | 3.44 | −2.99 −1.37 −1.02 | 0.15 | 0.00 |
| P90 | 3.48 | −0.61 0.22 3.42 | 0.17 | 0.00 |
| O29 | 3.50 | −0.36 2.13 −2.75 | 0.19 | 0.00 |
| O17 | 3.52 | 1.87 −1.22 −2.71 | 0.16 | 0.00 |
| P84 | 3.70 | 2.59 2.40 −1.09 | 0.26 | 0.00 |
| K99 | 3.73 | −0.66 −0.52 −3.63 | 0.06 | 0.00 |
| Rb110 | 3.79 | 3.01 0.78 2.17 | 0.07 | 0.01 |
| P81 | 3.83 | 2.71 0.00 −2.70 | 0.16 | 0.00 |

These pairs are much closer than any of their kind in the perfect crystal: Tl–Tl at 3.31 Å.

VASP's levels round the last filled one were these, in eV.

```
 spin component 1
 k-point     1 :       0.2300    0.2700   -0.2500
  band No.  band energies     occupation
    380      -0.2868      1.00000
    381      -0.2183      1.00000
    382      -0.1815      1.00000
    383      -0.1472      1.00000
    384      -0.0756      1.00000
    385       4.4778      1.00000
    386       5.3301      0.00000
    387       5.4771      0.00000
    388       5.5102      0.00000
    389       5.5959      0.00000
    390       5.7207      0.00000
    391       5.8059      0.00000
 spin component 2
 k-point     1 :       0.2300    0.2700   -0.2500
  band No.  band energies     occupation
    379      -0.3563      1.00000
    380      -0.2678      1.00000
    381      -0.2129      1.00000
    382      -0.1772      1.00000
    383      -0.1108      1.00000
    384       0.0412      1.00000
    385       5.2819      0.00000
    386       5.4261      0.00000
    387       5.5340      0.00000
    388       5.5616      0.00000
    389       5.6652      0.00000
    390       5.7761      0.00000
```

The mean potential at the atoms differs from the perfect cell's so that +0.015 eV is added to each, and the perfect cell's highest filled level, −0.106 eV, is taken away. The shares are from VASP's projections on the atoms.

| Spin | Band | Level (eV) | Filling | Atoms spanned | Largest shares |
|---|---|---|---|---|---|
| up | 385 | 4.60 | 1.00 | 3.8 | Tl115 39%, Tl114 33%, O28 3% |
| up | 386 | 5.45 | 0.00 | 20.9 | Tl118 12%, Tl119 12%, Tl117 8% |
| down | 384 | 0.16 | 1.00 | 7.2 | Tl115 31%, Tl114 12%, O58 9% |
| down | 385 | 5.40 | 0.00 | 22.3 | Tl114 10%, Tl115 10%, Tl113 8% |

VASP's potentials at the atoms were these, in eV.

```
       1 -79.2020       2 -79.1820       3 -79.2040       4 -79.1893       5 -77.0811
       6 -77.0526       7 -77.0358       8 -76.9931       9 -77.1011      10 -77.0295
      11 -77.0243      12 -77.0405      13 -79.1874      14 -79.2291      15 -79.1561
      16 -79.2372      17 -77.0936      18 -77.0122      19 -76.9934      20 -77.1053
      21 -77.0364      22 -77.0629      23 -77.0991      24 -77.0181      25 -79.1862
      26 -79.2131      27 -79.2130      28 -79.1324      29 -77.0410      30 -77.0523
      31 -77.1160      32 -76.9450      33 -77.0053      34 -76.7644      35 -77.1414
      36 -76.9357      37 -79.1672      38 -79.1533      39 -79.1957      40 -79.1454
      41 -77.0266      42 -76.9413      43 -77.0458      44 -77.1924      45 -77.1145
      46 -76.8719      47 -77.0658      48 -77.0976      49 -79.2329      50 -79.2227
      51 -79.2448      52 -79.2277      53 -77.1576      54 -77.0364      55 -77.0495
      56 -77.1162      57 -77.0143      58 -77.0189      59 -77.0181      60 -77.1865
      61 -79.2636      62 -79.1601      63 -79.1296      64 -79.1816      65 -77.1381
      66 -77.1228      67 -77.1031      68 -76.6758      69 -77.0339      70 -77.0408
      71 -77.0870      72 -76.9984      73 -92.1920      74 -92.1601      75 -92.1224
      76 -92.1260      77 -92.1723      78 -92.1705      79 -92.2200      80 -92.1754
      81 -92.1446      82 -92.0353      83 -92.1887      84 -92.0973      85 -92.1896
      86 -92.0395      87 -92.1559      88 -92.2312      89 -92.1357      90 -92.1281
      91 -92.1676      92 -92.2083      93 -92.1818      94 -92.1909      95 -92.1410
      96 -91.9974      97 -14.4289      98 -14.2808      99 -14.2976     100 -13.8875
     101 -14.4558     102 -14.2367     103 -14.1660     104 -14.1554     105 -14.4902
     106 -14.5699     107 -14.5181     108 -14.6327     109 -14.5969     110 -14.6115
     111 -14.6066     112 -14.6343     113 -92.8178     114 -92.0693     115 -91.9478
     116 -92.6134     117 -92.6368     118 -92.6919     119 -92.7647     120 -92.6242
```

The point-charge model gives +0.218 eV for the images. Beyond 6.27 Å the 57 far atoms' potentials differ from the model's by −0.023 V, with a scatter of 0.058 V. So E_corr = 0.218 − (−1)(−0.023) = +0.195 eV.

E_defect − E_perfect = −1479.4568 − (−1484.4159) = 4.959 eV.

With the second sampling of k the same atoms gave this.

```
   1 F= -.14794359E+04 E0= -.14794359E+04  d E =-.117121E-27  mag=     1.0000
```

There the difference is −1479.4359 − (−1484.3995) = 4.964 eV. The error bar is √(0.005² + 0.058² + 0.006²), which is rounded to 0.06 eV.

Against a free electron at the band's edge its energy is 4.959 + 0.195 + (−1)(5.590) = −0.44 ± 0.06 eV, or −0.09 eV with the edge of r²SCAN+rVV10. A negative value means that it traps itself.

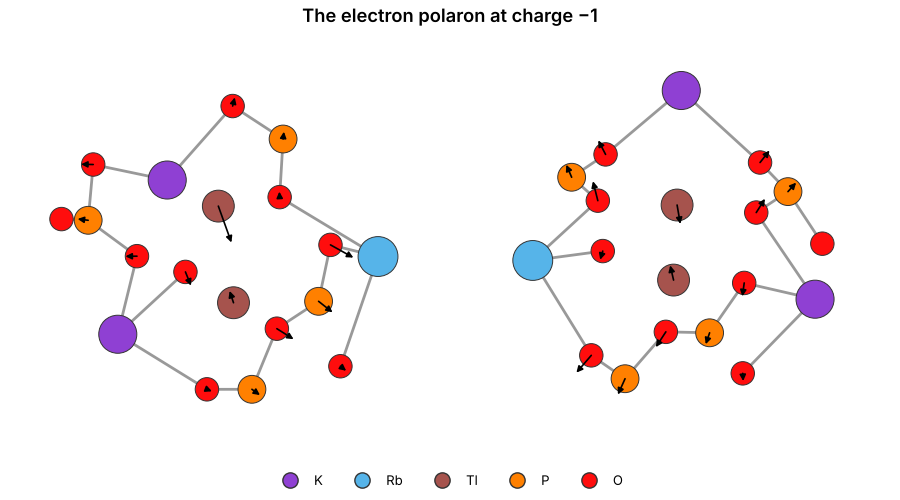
The relaxed atoms within 4.2 Å of the electron polaron at charge −1, in two views. An arrow starts at an atom's new place and shows the move that brought it there, 2 times enlarged, where that is over 0.1 Å.

### All the formation energies

| Defect | Charge | O-rich (eV) | O-poor (eV) | Error bar (eV) |
|---|---|---|---|---|
| K vacancy | +1 | 0.46 | 1.84 | 0.16 |
| K vacancy | 0 | 1.61 | 2.99 | 0.01 |
| K vacancy | −1 | 2.75 | 4.14 | 0.06 |
| K interstitial | +1 | 0.57 | −0.81 | 0.08 |
| K interstitial | 0 | 5.00 | 3.62 | 0.02 |
| K interstitial | −1 | 10.11 | 8.73 | 0.12 |
| K-on-Rb antisite | +2 | −1.27 | −1.27 | 0.41 |
| K-on-Rb antisite | 0 | −0.03 | −0.03 | 0.02 |
| K-on-Tl antisite | +2 | −1.44 | −1.44 | 0.40 |
| K-on-Tl antisite | 0 | −0.05 | −0.06 | 0.01 |
| Rb vacancy | +1 | 0.67 | 2.05 | 0.15 |
| Rb vacancy | 0 | 1.67 | 3.06 | 0.02 |
| Rb vacancy | −1 | 2.71 | 4.10 | 0.04 |
| Rb interstitial | +1 | 0.81 | −0.58 | 0.10 |
| Rb interstitial | 0 | 5.43 | 4.04 | 0.02 |
| Rb interstitial | −1 | 9.19 | 7.81 | 0.17 |
| Rb-on-K antisite | +2 | −1.26 | −1.26 | 0.33 |
| Rb-on-K antisite | 0 | 0.03 | 0.03 | 0.01 |
| Rb-on-Tl antisite | +2 | −1.43 | −1.43 | 0.45 |
| Rb-on-Tl antisite | 0 | 0.02 | 0.02 | 0.02 |
| Rb-on-P antisite | 0 | 6.73 | 10.63 | 0.01 |
| Rb-on-P antisite | −1 | 10.11 | 14.01 | 0.13 |
| Rb-on-P antisite | −2 | 12.86 | 16.76 | 0.27 |
| Tl vacancy | +1 | 0.82 | 2.21 | 0.18 |
| Tl vacancy | 0 | 1.79 | 3.18 | 0.01 |
| Tl vacancy | −1 | 2.68 | 4.06 | 0.05 |
| Tl interstitial | +1 | 0.36 | −1.03 | 0.09 |
| Tl interstitial | 0 | 4.55 | 3.17 | 0.01 |
| Tl interstitial | −1 | 9.68 | 8.29 | 0.12 |
| Tl-on-K antisite | +2 | −0.71 | −0.71 | 0.23 |
| Tl-on-K antisite | 0 | 0.04 | 0.04 | 0.01 |
| Tl-on-K antisite | −1 | 5.39 | 5.39 | 0.10 |
| Tl-on-K antisite | −2 | 11.48 | 11.48 | 0.28 |
| Tl-on-Rb antisite | +2 | −1.04 | −1.04 | 0.28 |
| Tl-on-Rb antisite | 0 | 0.00 | 0.00 | 0.01 |
| Tl-on-Rb antisite | −1 | 5.40 | 5.40 | 0.09 |
| Tl-on-Rb antisite | −2 | 11.12 | 11.12 | 0.29 |
| Tl-on-P antisite | 0 | 5.00 | 8.90 | 0.01 |
| Tl-on-P antisite | −1 | 6.67 | 10.57 | 0.09 |
| Tl-on-P antisite | −2 | 9.04 | 12.94 | 0.16 |
| Tl-on-P antisite | −3 | 14.97 | 18.88 | 0.34 |
| Tl-on-P antisite | −4 | 20.71 | 24.61 | 0.71 |
| P vacancy | −1 | 9.33 | 14.62 | 0.13 |
| P vacancy | −2 | 11.66 | 16.94 | 0.16 |
| P vacancy | −3 | 14.58 | 19.86 | 0.25 |
| P vacancy | −4 | 18.88 | 24.17 | 0.38 |
| P vacancy | −5 | 23.92 | 29.20 | 0.53 |
| P interstitial | +5 | 4.54 | −0.75 | 1.20 |
| P interstitial | +3 | 4.01 | −1.28 | 0.43 |
| P interstitial | 0 | 9.13 | 3.85 | 0.01 |
| P interstitial | −1 | 13.03 | 7.75 | 0.11 |
| P-on-K antisite | +4 | 1.76 | −2.14 | 0.86 |
| P-on-K antisite | +3 | 2.60 | −1.30 | 0.48 |
| P-on-K antisite | +2 | 2.16 | −1.74 | 0.23 |
| P-on-K antisite | +1 | 4.83 | 0.93 | 0.09 |
| P-on-K antisite | 0 | 8.03 | 4.13 | 0.01 |
| P-on-Rb antisite | +4 | 2.07 | −1.83 | 1.09 |
| P-on-Rb antisite | +3 | 2.28 | −1.62 | 0.75 |
| P-on-Rb antisite | +2 | 2.13 | −1.77 | 0.26 |
| P-on-Rb antisite | +1 | 5.09 | 1.19 | 0.08 |
| P-on-Rb antisite | 0 | 8.21 | 4.31 | 0.01 |
| P-on-Tl antisite | +4 | 2.21 | −1.69 | 0.94 |
| P-on-Tl antisite | +3 | 2.37 | −1.54 | 0.73 |
| P-on-Tl antisite | +2 | 2.72 | −1.18 | 0.24 |
| P-on-Tl antisite | +1 | 4.85 | 0.95 | 0.08 |
| P-on-Tl antisite | 0 | 7.88 | 3.98 | 0.01 |
| O vacancy | +2 | 0.87 | −1.35 | 0.33 |
| O vacancy | +1 | 1.96 | −0.26 | 0.07 |
| O vacancy | 0 | 2.86 | 0.64 | 0.01 |
| O interstitial | 0 | 3.23 | 5.45 | 0.02 |
| O interstitial | −1 | 4.72 | 6.94 | 0.20 |
| O interstitial | −2 | 6.93 | 9.15 | 0.31 |

These are for a Fermi level at the valence band's top, and each grows by its charge times the Fermi level.

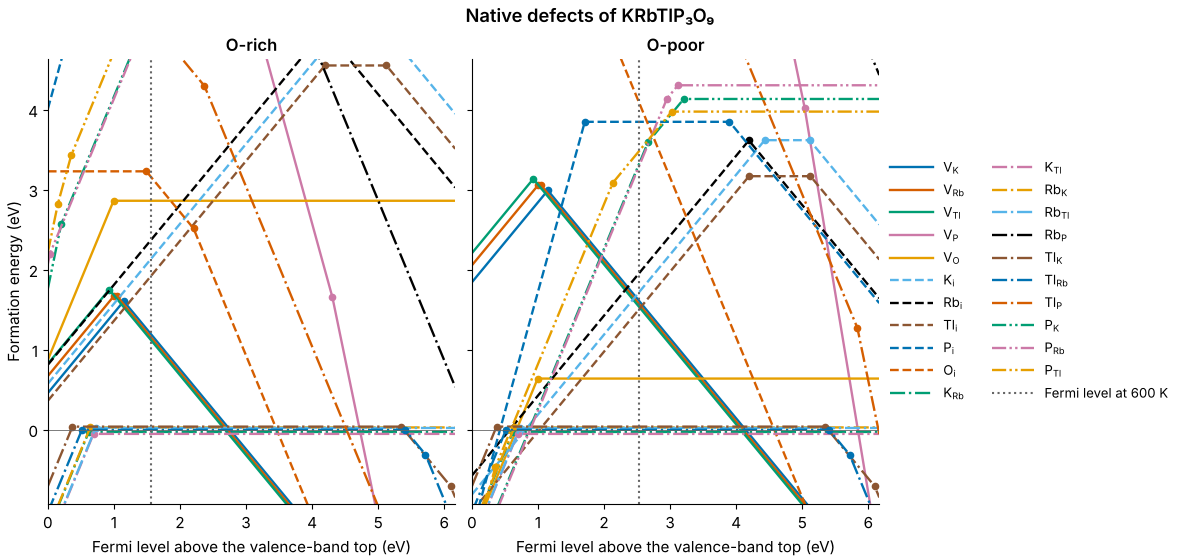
Each defect's formation energy against the Fermi level, in the lowest of the charge states that gave an energy, under O-rich and O-poor conditions. A line's slope is the charge, and a dot is a transition level. Vacancies (V) are solid, interstitials (i) dashed and antisites dash-dotted. The dotted line is the Fermi level at which the undoped crystal is neutral at 600 K. Lines above 4.6 eV or below −0.9 eV are cut off.

| Defect | Transition levels (eV above the valence band's top) |
|---|---|
| K vacancy | (+1/−1) at 1.15 ± 0.08 (at +1 a hole is on a host Tl 7.1 Å away) |
| K interstitial | (+1/0) at 4.43 ± 0.07; (0/−1) at 5.11 ± 0.12 |
| K-on-Rb antisite | (+2/0) at 0.62 ± 0.21 (at +2 a hole is on a host Tl 4.1 Å away) |
| K-on-Tl antisite | (+2/0) at 0.69 ± 0.20 (at +2 a hole is on a host Tl 7.4 Å away) |
| Rb vacancy | (+1/0) at 1.00 ± 0.15; (0/−1) at 1.04 ± 0.04 (at +1 a hole is on a host Tl 4.0 Å away) (at 0 the hole is on a host Tl 3.8 Å away) |
| Rb interstitial | (+1/−1) at 4.19 ± 0.10 |
| Rb-on-K antisite | (+2/0) at 0.64 ± 0.16 (at +2 a hole is on a host Tl 7.1 Å away) |
| Rb-on-Tl antisite | (+2/0) at 0.72 ± 0.22 (at +2 a hole is on a host Tl 6.5 Å away) |
| Rb-on-P antisite | (0/−2) at 3.07 ± 0.13 (at 0 a hole is on a host Tl 4.5 Å away) (no energy for charge −4 and −3) |
| Tl vacancy | (+1/−1) at 0.93 ± 0.09 (at +1 a hole is on a host Tl 4.3 Å away) |
| Tl interstitial | (+1/0) at 4.19 ± 0.09; (0/−1) at 5.12 ± 0.12 |
| Tl-on-K antisite | (+2/0) at 0.37 ± 0.11; (0/−1) at 5.35 ± 0.10; (−1/−2) at 6.10 ± 0.29 |
| Tl-on-Rb antisite | (+2/0) at 0.52 ± 0.14; (0/−1) at 5.41 ± 0.08; (−1/−2) at 5.72 ± 0.29 |
| Tl-on-P antisite | (0/−1) at 1.67 ± 0.09; (−1/−2) at 2.37 ± 0.18; (−2/−4) at 5.83 ± 0.36 (at −1 a hole is on a host Tl 3.5 Å away) |
| P vacancy | (−1/−2) at 2.33 ± 0.21; (−2/−3) at 2.92 ± 0.29; (−3/−4) at 4.31 ± 0.45; (−4/−5) at 5.04 ± 0.65 |
| P interstitial | (+3/0) at 1.71 ± 0.14; (0/−1) at 3.90 ± 0.10 |
| P-on-K antisite | (+4/+2) at 0.20 ± 0.44; (+2/+1) at 2.67 ± 0.24; (+1/0) at 3.21 ± 0.09 |
| P-on-Rb antisite | (+4/+2) at 0.03 ± 0.56; (+2/+1) at 2.95 ± 0.27; (+1/0) at 3.12 ± 0.08 |
| P-on-Tl antisite | (+4/+3) at 0.15 ± 1.18; (+3/+2) at 0.35 ± 0.76; (+2/+1) at 2.13 ± 0.25; (+1/0) at 3.02 ± 0.08 (at +3 the electron is on a host Tl 6.4 Å away) |
| O vacancy | (+2/0) at 1.00 ± 0.16 |
| O interstitial | (0/−1) at 1.49 ± 0.20; (−1/−2) at 2.21 ± 0.37 |

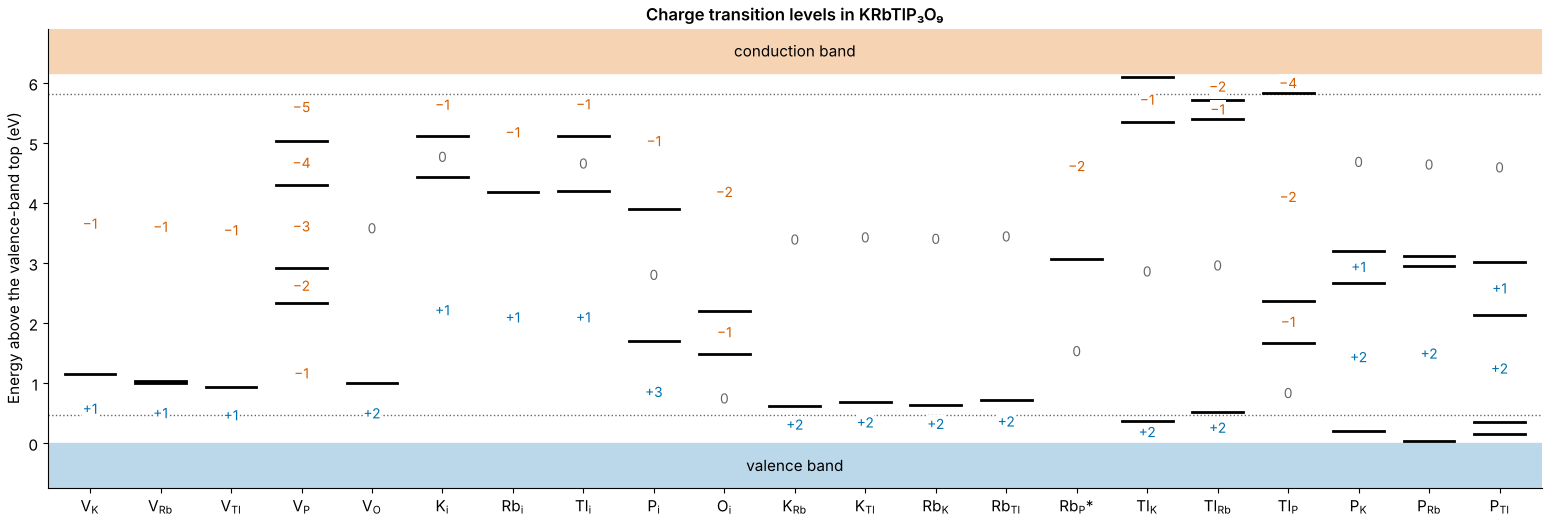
Each defect's transition levels in the gap, as black bars, with the charge that it takes for a Fermi level between them. Only some charges were tried, so a level can be missing, most of all for a dear defect. A defect without a bar keeps one of those charges across the gap, and a range too narrow for a label has none. A star marks one for which some charge gave no energy, so that its levels may be incomplete or misplaced. No error bars are drawn, though for 1 of these levels they exceed 1 eV. The band edges are HSE06's, and the dotted lines are those of r²SCAN+rVV10.

### Disorder that keeps the composition

A set of defects that changes neither the composition nor the charge has an energy that depends on no chemical potential or band edge. Its members are far apart, and take the cheapest of their calculated charges that cancel, one for each kind. Where a charge gave no energy, that can force unlikely ones, and the sum is only an upper bound. In its error bar their changes with k add with their signs. A set whose energy is negative means that this ordering isn't the lowest, so the equilibrium below is only formal.

| Set | Defects | Their E_f against the pure elements (eV) | Sum (eV) | For each defect (eV) |
|---|---|---|---|---|
| K–Tl exchange | K-on-Tl antisite at 0, Tl-on-K antisite at 0 | (−2.35) + (2.33) | −0.02 ± 0.01 | −0.01 |
| K–Rb exchange | K-on-Rb antisite at 0, Rb-on-K antisite at 0 | (−0.01) + (0.00) | 0.00 ± 0.02 | 0.00 |
| Rb–Tl exchange | Rb-on-Tl antisite at 0, Tl-on-Rb antisite at 0 | (−2.30) + (2.31) | 0.02 ± 0.03 | 0.01 |
| Tl Frenkel pair | Tl vacancy at −1, Tl interstitial at +1 | (4.17) + (−1.13) | 3.04 ± 0.11 | 1.52 |
| K Frenkel pair | K vacancy at −1, K interstitial at +1 | (6.54) + (−3.21) | 3.33 ± 0.10 | 1.66 |
| Rb Frenkel pair | Rb vacancy at −1, Rb interstitial at +1 | (6.52) + (−3.00) | 3.52 ± 0.11 | 1.76 |
| O Frenkel pair | O vacancy at 0, O interstitial at 0 | (4.03) + (2.06) | 6.09 ± 0.02 | 3.04 |
| Schottky set | K vacancy at +1, 9 × O vacancy at 0, 3 × P vacancy at −1, Rb vacancy at +1, Tl vacancy at +1 | (4.24) + 9 × (4.03) + 3 × (14.66) + (4.47) + (2.31), with 15 atoms returned to the crystal at −2.374 each | 55.68 ± 0.49 | 3.71 |
| Tl–P exchange | Tl-on-P antisite at −1, P-on-Tl antisite at +1 | (10.50) + (1.02) | 11.52 ± 0.12 | 5.76 |
| Rb–P exchange | Rb-on-P antisite at 0, P-on-Rb antisite at 0 | (8.25) + (6.69) | 14.94 ± 0.02 | 7.47 |
| P Frenkel pair | P vacancy at −3, P interstitial at +3 | (19.90) + (−1.32) | 18.58 ± 0.50 | 9.29 |

### A larger supercell

The error bars leave out the supercell's size, so the leading defects were relaxed again in 240 atoms, a cell with edges of 15.19, 16.41 and 17.93 Å. Only the directions in which it grew are tested. Each started from the smaller cell's displacements, with the k-point (0.230, −0.230, −0.208).

The perfect supercell's runs took 78 min of wall time on 16 CPU cores. VASP's last iterations for it, and its energy in eV, were these.

```
       N       E                     dE             d eps       ncg     rms          rms(c)
...
DAV:   4    -0.296885606951E+04    0.14352E-02   -0.55557E-01  1664   0.999E-01    0.858E-01
DAV:   5    -0.296885366486E+04    0.24046E-02   -0.42432E-02  1592   0.306E-01    0.599E-01
DAV:   6    -0.296885238145E+04    0.12834E-02   -0.17634E-02  1544   0.193E-01    0.329E-01
DAV:   7    -0.296885108432E+04    0.12971E-02   -0.11820E-02  1560   0.192E-01    0.143E-01
DAV:   8    -0.296885070198E+04    0.38234E-03   -0.58352E-03  1560   0.179E-01    0.804E-02
DAV:   9    -0.296885067474E+04    0.27239E-04   -0.11650E-03   848   0.549E-02
   1 F= -.29688507E+04 E0= -.29688507E+04  d E =-.282481E-12

  free  energy   TOTEN  =     -2968.85067474 eV
  energy  without entropy=    -2968.85067474  energy(sigma->0) =    -2968.85067474
```

It printed this electrostatic potential at each atom, as an electron's energy in eV. Its atoms are O 1 to 144, P 145 to 192, K 193 to 208, Rb 209 to 224 and Tl 225 to 240.

```
       1 -79.1982       2 -79.1129       3 -79.1154       4 -79.2046       5 -77.0077
       6 -76.9569       7 -76.9587       8 -77.1813       9 -77.1033      10 -76.9963
      11 -76.9638      12 -77.0796      13 -79.1777      14 -79.1325      15 -79.1445
      16 -79.1899      17 -77.1074      18 -76.9292      19 -76.9324      20 -77.1030
      21 -76.9613      22 -77.0113      23 -76.9691      24 -77.0931      25 -79.2039
      26 -79.1499      27 -79.1194      28 -79.2137      29 -77.1188      30 -77.0415
      31 -77.0096      32 -76.9979      33 -76.9935      34 -76.9802      35 -77.0447
      36 -77.0329      37 -79.1982      38 -79.1130      39 -79.1155      40 -79.2045
      41 -77.0076      42 -76.9571      43 -76.9587      44 -77.1814      45 -77.1032
      46 -76.9963      47 -76.9639      48 -77.0796      49 -79.1777      50 -79.1324
      51 -79.1445      52 -79.1900      53 -77.1074      54 -76.9292      55 -76.9325
      56 -77.1031      57 -76.9613      58 -77.0114      59 -76.9692      60 -77.0932
      61 -79.2041      62 -79.1497      63 -79.1191      64 -79.2141      65 -77.1188
      66 -77.0415      67 -77.0096      68 -76.9979      69 -76.9936      70 -76.9802
      71 -77.0447      72 -77.0329      73 -79.1983      74 -79.1128      75 -79.1154
      76 -79.2047      77 -77.0077      78 -76.9570      79 -76.9588      80 -77.1813
      81 -77.1032      82 -76.9962      83 -76.9638      84 -77.0795      85 -79.1777
      86 -79.1324      87 -79.1444      88 -79.1899      89 -77.1073      90 -76.9291
      91 -76.9324      92 -77.1031      93 -76.9612      94 -77.0112      95 -76.9691
      96 -77.0931      97 -79.2040      98 -79.1496      99 -79.1192     100 -79.2140
     101 -77.1188     102 -77.0414     103 -77.0095     104 -76.9978     105 -76.9934
     106 -76.9802     107 -77.0446     108 -77.0328     109 -79.1984     110 -79.1128
     111 -79.1153     112 -79.2046     113 -77.0076     114 -76.9568     115 -76.9585
     116 -77.1813     117 -77.1032     118 -76.9963     119 -76.9635     120 -77.0796
     121 -79.1779     122 -79.1324     123 -79.1443     124 -79.1898     125 -77.1072
     126 -76.9291     127 -76.9323     128 -77.1030     129 -76.9612     130 -77.0112
     131 -76.9691     132 -77.0932     133 -79.2041     134 -79.1497     135 -79.1193
     136 -79.2139     137 -77.1187     138 -77.0414     139 -77.0095     140 -76.9979
     141 -76.9935     142 -76.9802     143 -77.0445     144 -77.0328     145 -92.1973
     146 -92.0803     147 -92.0535     148 -92.2030     149 -92.0964     150 -92.0790
     151 -92.0982     152 -92.1760     153 -92.1456     154 -92.1035     155 -92.0991
     156 -92.1213     157 -92.1971     158 -92.0805     159 -92.0537     160 -92.2031
     161 -92.0964     162 -92.0792     163 -92.0985     164 -92.1758     165 -92.1455
     166 -92.1034     167 -92.0993     168 -92.1212     169 -92.1970     170 -92.0804
     171 -92.0535     172 -92.2027     173 -92.0964     174 -92.0789     175 -92.0981
     176 -92.1759     177 -92.1453     178 -92.1033     179 -92.0993     180 -92.1211
     181 -92.1970     182 -92.0798     183 -92.0531     184 -92.2029     185 -92.0965
     186 -92.0788     187 -92.0982     188 -92.1760     189 -92.1455     190 -92.1036
     191 -92.0989     192 -92.1211     193 -14.3102     194 -14.1457     195 -14.1938
     196 -14.0929     197 -14.3109     198 -14.1457     199 -14.1938     200 -14.0927
     201 -14.3109     202 -14.1456     203 -14.1935     204 -14.0928     205 -14.3106
     206 -14.1451     207 -14.1936     208 -14.0929     209 -14.5941     210 -14.4957
     211 -14.4728     212 -14.5862     213 -14.5939     214 -14.4959     215 -14.4730
     216 -14.5863     217 -14.5936     218 -14.4957     219 -14.4730     220 -14.5856
     221 -14.5941     222 -14.4956     223 -14.4731     224 -14.5861     225 -92.6875
     226 -92.7100     227 -92.7271     228 -92.5351     229 -92.6876     230 -92.7098
     231 -92.7269     232 -92.5350     233 -92.6874     234 -92.7094     235 -92.7268
     236 -92.5347     237 -92.6873     238 -92.7099     239 -92.7269     240 -92.5350
```

#### The K-on-Rb antisite at 0

VASP's energies, step by step, were these.

```
   1 F= -.29608666E+04 E0= -.29608666E+04  d E =-.482773E-34
   1 F= -.29599733E+04 E0= -.29599733E+04  d E =-.295997E+04
   2 F= -.29608659E+04 E0= -.29608659E+04  d E =-.296087E+04
   3 F= -.29608564E+04 E0= -.29608564E+04  d E =-.296086E+04
   4 F= -.29607920E+04 E0= -.29607920E+04  d E =-.296079E+04
   5 F= -.29609270E+04 E0= -.29609270E+04  d E =-.296093E+04
   6 F= -.29608403E+04 E0= -.29608403E+04  d E =-.296084E+04
   7 F= -.29609442E+04 E0= -.29609442E+04  d E =-.296094E+04
   8 F= -.29609165E+04 E0= -.29609165E+04  d E =-.296092E+04
   9 F= -.29609387E+04 E0= -.29609387E+04  d E =-.296094E+04
  10 F= -.29609277E+04 E0= -.29609277E+04  d E =-.296093E+04
  11 F= -.29609317E+04 E0= -.29609317E+04  d E =-.296093E+04
  12 F= -.29609141E+04 E0= -.29609141E+04  d E =-.296091E+04
  13 F= -.29609062E+04 E0= -.29609062E+04  d E =-.296091E+04
  14 F= -.29608560E+04 E0= -.29608560E+04  d E =-.296086E+04
   1 F= -.29609060E+04 E0= -.29609060E+04  d E =-.112821E-38
   1 F= -.29609444E+04 E0= -.29609444E+04  d E =-.839952E-11

  free  energy   TOTEN  =     -2960.94441556 eV
  energy  without entropy=    -2960.94441556  energy(sigma->0) =    -2960.94441556
```

The difference from the perfect cell is −2960.9444 − (−2968.8507) = 7.906 eV. So the formation energy changes by (7.906) − (7.920) = −0.01 eV. The relaxation took 105 min of wall time on 16 CPU cores.

#### The K-on-Tl antisite at 0

VASP's energies, step by step, were these.

```
   1 F= -.29240184E+04 E0= -.29240184E+04  d E =-.315688E-36
   1 F= -.29232225E+04 E0= -.29232225E+04  d E =-.292322E+04
   2 F= -.29240164E+04 E0= -.29240164E+04  d E =-.292402E+04
   3 F= -.29239947E+04 E0= -.29239947E+04  d E =-.292399E+04
   4 F= -.29240685E+04 E0= -.29240685E+04  d E =-.292407E+04
   5 F= -.29240261E+04 E0= -.29240261E+04  d E =-.292403E+04
   6 F= -.29240779E+04 E0= -.29240779E+04  d E =-.292408E+04
   7 F= -.29240618E+04 E0= -.29240618E+04  d E =-.292406E+04
   8 F= -.29240714E+04 E0= -.29240714E+04  d E =-.292407E+04
   9 F= -.29240158E+04 E0= -.29240158E+04  d E =-.292402E+04
  10 F= -.29240910E+04 E0= -.29240910E+04  d E =-.292409E+04
  11 F= -.29240516E+04 E0= -.29240516E+04  d E =-.292405E+04
  12 F= -.29240939E+04 E0= -.29240939E+04  d E =-.292409E+04
  13 F= -.29240757E+04 E0= -.29240757E+04  d E =-.292408E+04
  14 F= -.29240873E+04 E0= -.29240873E+04  d E =-.292409E+04
  15 F= -.29240364E+04 E0= -.29240364E+04  d E =-.292404E+04
  16 F= -.29240899E+04 E0= -.29240899E+04  d E =-.292409E+04
  17 F= -.29240710E+04 E0= -.29240710E+04  d E =-.292407E+04
   1 F= -.29240708E+04 E0= -.29240708E+04  d E =-.744376E-32
   1 F= -.29240938E+04 E0= -.29240938E+04  d E =-.476028E-33

  free  energy   TOTEN  =     -2924.09379082 eV
  energy  without entropy=    -2924.09379082  energy(sigma->0) =    -2924.09379082
```

The difference from the perfect cell is −2924.0938 − (−2968.8507) = 44.757 eV. So the formation energy changes by (44.757) − (44.758) = 0.00 eV. The relaxation took 105 min of wall time on 16 CPU cores.

The tables and diagrams keep the smaller cell's energies, so that all the defects are treated alike.

### Equilibrium

A charge state's concentration is its sites per cm³ times exp(−E_f/kT), held below the number of sites, which a defect's charges share, and the Fermi level is where all charges cancel. Different defects don't compete for a site. Only the chosen site and its equivalents are counted. The entropy of vibrations and of spins is left out, as are clusters of defects. Free carriers follow Boltzmann's statistics in one parabolic valley, whose mass comes from the curvatures along x, y and z at the band's very edge. Those are taken from the calculation that relaxed the crystal. In a band this undercounts the states, and so the carriers, if there are several valleys, other bands near the edge, or a heavy direction between the axes. For holes the inverse masses along x, y and z are 0.052, 0.257 and 0.152, so the mass is (1² × 19.23 × 3.89 × 6.58)^(1/3) = 7.90, where the first factor is the edge's degeneracy. For electrons the inverse masses along x, y and z are 0.299, 0.798 and 0.226, so the mass is (1² × 3.34 × 1.25 × 4.42)^(1/3) = 2.65, where the first factor is the edge's degeneracy. A band then offers 2(2πmkT/h²)^(3/2) states, which at 600 K is 1.6×10²¹ cm⁻³ for holes and 3.1×10²⁰ cm⁻³ for electrons. Self-trapped carriers count towards the neutrality too, with one site on each ion of the kind that holds them. The temperatures are chosen to show the trend, and aren't a recipe for growth. The crystal may not survive the higher ones.

#### O-rich

|  | 450 K | 600 K | 750 K | 900 K | E_f at 600 K (eV) |
|---|---|---|---|---|---|
| Fermi level (eV) | 1.55 | 1.56 | 1.56 | 1.56 |  |
| K-on-Tl antisite at 0 (cm⁻³) | 8.6×10²⁰ | 8.0×10²⁰ | 7.5×10²⁰ | 7.2×10²⁰ | −0.05 |
| K-on-Rb antisite at 0 (cm⁻³) | 7.4×10²⁰ | 6.9×10²⁰ | 6.6×10²⁰ | 6.4×10²⁰ | −0.03 |
| Tl-on-Rb antisite at 0 (cm⁻³) | 5.6×10²⁰ | 5.6×10²⁰ | 5.5×10²⁰ | 5.5×10²⁰ | 0.00 |
| Rb-on-Tl antisite at 0 (cm⁻³) | 4.1×10²⁰ | 4.4×10²⁰ | 4.6×10²⁰ | 4.7×10²⁰ | 0.02 |
| Rb-on-K antisite at 0 (cm⁻³) | 3.6×10²⁰ | 4.1×10²⁰ | 4.3×10²⁰ | 4.5×10²⁰ | 0.03 |
| Tl-on-K antisite at 0 (cm⁻³) | 3.0×10²⁰ | 3.6×10²⁰ | 3.9×10²⁰ | 4.2×10²⁰ | 0.04 |
| Tl vacancy at −1 (cm⁻³) | 2.5×10⁸ | 3.9×10¹¹ | 3.1×10¹³ | 5.8×10¹⁴ | 1.12 |
| Rb vacancy at −1 (cm⁻³) | 1.0×10⁸ | 2.0×10¹¹ | 1.8×10¹³ | 3.7×10¹⁴ | 1.16 |
| K vacancy at −1 (cm⁻³) | 3.7×10⁷ | 9.2×10¹⁰ | 9.9×10¹² | 2.2×10¹⁴ | 1.20 |
| K vacancy at 0 (cm⁻³) | 1.0×10³ | 3.3×10⁷ | 1.6×10¹⁰ | 1.0×10¹² | 1.61 |
| Rb vacancy at 0 (cm⁻³) | 2.1×10² | 9.8×10⁶ | 6.3×10⁹ | 4.7×10¹¹ | 1.67 |
| Rb-on-Tl antisite at +2 (cm⁻³) | 1.1×10² | 4.7×10⁶ | 2.8×10⁹ | 2.0×10¹¹ | 1.68 |
| K-on-Tl antisite at +2 (cm⁻³) | 4.7×10¹ | 2.5×10⁶ | 1.7×10⁹ | 1.3×10¹¹ | 1.67 |
| Tl vacancy at 0 (cm⁻³) | 9.0×10⁰ | 9.4×10⁵ | 9.7×10⁸ | 9.8×10¹⁰ | 1.79 |
| Free holes (cm⁻³) | 4.3×10³ | 1.4×10⁸ | 7.5×10¹⁰ | 5.3×10¹² |  |
| Free electrons (cm⁻³) | under 1 | under 1 | under 1 | under 1 |  |
| Fermi level after cooling to 300 K (eV) | 1.17 | 1.02 | 0.97 | 0.97 |  |
| Free holes after cooling (cm⁻³) | 1.5×10¹ | 4.7×10³ | 2.5×10⁴ | 2.8×10⁴ |  |
| Free electrons after cooling (cm⁻³) | under 1 | under 1 | under 1 | under 1 |  |
| Self-trapped holes (cm⁻³) | 3.9×10⁸ | 6.7×10¹¹ | 5.9×10¹³ | 1.2×10¹⁵ |  |
| Self-trapped holes after cooling (cm⁻³) | 3.7×10⁸ | 1.2×10¹¹ | 6.3×10¹¹ | 7.1×10¹¹ |  |
| Self-trapped electrons (cm⁻³) | under 1 | under 1 | under 1 | under 1 |  |
| Self-trapped electrons after cooling (cm⁻³) | under 1 | under 1 | under 1 | under 1 |  |

The neutrality was solved again 300 times, with each formation and trapping energy drawn independently from its error bar. The middle 68% of those put the Fermi level at 600 K at 1.51 to 1.61 eV and the K-on-Tl antisite at 0 at 7.6×10²⁰ to 8.3×10²⁰ cm⁻³, and after cooling gave under 1 to 9.3×10² free holes and under 1 free electrons per cm³, with 6.4×10⁵ to 5.6×10¹⁰ self-trapped holes.

When O-rich, the K-on-Tl antisite at 0 fills 74% of the sites equivalent to its own at 600 K, which is beyond the dilute limit, so the figures only show that such disorder is easy.

#### O-poor

|  | 450 K | 600 K | 750 K | 900 K | E_f at 600 K (eV) |
|---|---|---|---|---|---|
| Fermi level (eV) | 2.54 | 2.53 | 2.53 | 2.52 |  |
| K-on-Tl antisite at 0 (cm⁻³) | 8.7×10²⁰ | 8.0×10²⁰ | 7.5×10²⁰ | 7.2×10²⁰ | −0.06 |
| K-on-Rb antisite at 0 (cm⁻³) | 7.4×10²⁰ | 6.9×10²⁰ | 6.6×10²⁰ | 6.4×10²⁰ | −0.03 |
| Tl-on-Rb antisite at 0 (cm⁻³) | 5.6×10²⁰ | 5.5×10²⁰ | 5.5×10²⁰ | 5.5×10²⁰ | 0.00 |
| Rb-on-Tl antisite at 0 (cm⁻³) | 4.1×10²⁰ | 4.4×10²⁰ | 4.6×10²⁰ | 4.7×10²⁰ | 0.02 |
| Rb-on-K antisite at 0 (cm⁻³) | 3.6×10²⁰ | 4.0×10²⁰ | 4.3×10²⁰ | 4.5×10²⁰ | 0.03 |
| Tl-on-K antisite at 0 (cm⁻³) | 3.0×10²⁰ | 3.6×10²⁰ | 3.9×10²⁰ | 4.1×10²⁰ | 0.04 |
| O vacancy at 0 (cm⁻³) | 7.9×10¹³ | 4.8×10¹⁵ | 5.6×10¹⁶ | 2.9×10¹⁷ | 0.64 |
| Tl interstitial at +1 (cm⁻³) | 1.3×10⁴ | 2.5×10⁸ | 9.0×10¹⁰ | 4.6×10¹² | 1.50 |
| Tl vacancy at −1 (cm⁻³) | 8.4×10³ | 1.4×10⁸ | 4.9×10¹⁰ | 2.4×10¹² | 1.53 |
| Rb vacancy at −1 (cm⁻³) | 3.4×10³ | 7.3×10⁷ | 2.9×10¹⁰ | 1.6×10¹² | 1.57 |
| K vacancy at −1 (cm⁻³) | 1.2×10³ | 3.4×10⁷ | 1.6×10¹⁰ | 9.3×10¹¹ | 1.61 |
| K interstitial at +1 (cm⁻³) | 5.3×10¹ | 4.0×10⁶ | 3.3×10⁹ | 3.0×10¹¹ | 1.72 |
| Rb interstitial at +1 (cm⁻³) | under 1 | 4.1×10⁴ | 8.5×10⁷ | 1.4×10¹⁰ | 1.96 |
| O vacancy at +1 (cm⁻³) | under 1 | 9.1×10¹ | 6.5×10⁵ | 2.4×10⁸ | 2.27 |
| Free holes (cm⁻³) | under 1 | under 1 | 2.3×10⁴ | 2.2×10⁷ |  |
| Free electrons (cm⁻³) | under 1 | under 1 | under 1 | 2.2×10⁰ |  |
| Fermi level after cooling to 300 K (eV) | 1.87 | 1.61 | 1.46 | 1.36 |  |
| Free holes after cooling (cm⁻³) | under 1 | under 1 | under 1 | under 1 |  |
| Free electrons after cooling (cm⁻³) | under 1 | under 1 | under 1 | under 1 |  |
| Self-trapped holes (cm⁻³) | under 1 | 4.3×10³ | 1.9×10⁷ | 4.9×10⁹ |  |
| Self-trapped holes after cooling (cm⁻³) | under 1 | 1.1×10¹ | 4.0×10³ | 2.0×10⁵ |  |
| Self-trapped electrons (cm⁻³) | under 1 | under 1 | 1.3×10⁰ | 4.6×10³ |  |
| Self-trapped electrons after cooling (cm⁻³) | under 1 | under 1 | under 1 | under 1 |  |

The neutrality was solved again 300 times, with each formation and trapping energy drawn independently from its error bar. The middle 68% of those put the Fermi level at 600 K at 2.48 to 2.57 eV and the K-on-Tl antisite at 0 at 7.6×10²⁰ to 8.3×10²⁰ cm⁻³, and after cooling gave under 1 free holes and under 1 free electrons per cm³, with under 1 to 1.2×10³ self-trapped holes.

When O-poor, the K-on-Tl antisite at 0 fills 74% of the sites equivalent to its own at 600 K, which is beyond the dilute limit, so the figures only show that such disorder is easy.

In cooling, each kind of defect keeps the number that it had when hot, and only its charge changes.

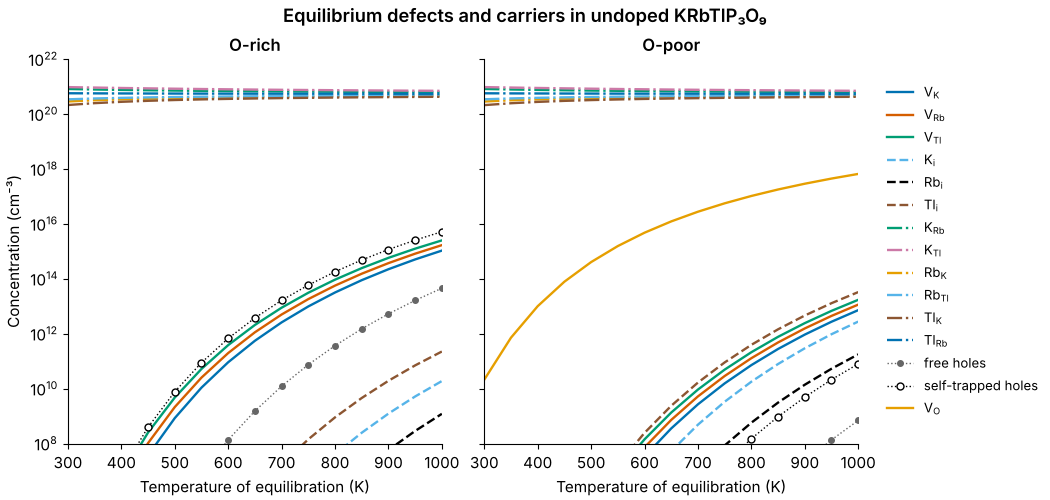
The concentrations of defects, summed over their charge states, and of carriers, if the crystal reaches equilibrium at each temperature. The formation energies and chemical potentials are those at 0 K. Two defects that compensate each other have nearly the same curve, so one can hide the other. What stays below the axis is left out.

#### With the masses of the whole bands

The calculation of the carriers' transport fitted the whole of its own r²SCAN bands, and gave density-of-states masses at 300 K of 8.17 for holes and 3.18 for electrons. Such masses change with the temperature, but held at those values they make 2(2πmkT/h²)^(3/2) at 600 K 1.7×10²¹ and 4.0×10²⁰ cm⁻³. Solving the neutrality again with them shows how much the masses matter.

| Condition | Fermi level at 600 K (eV) | Free holes (cm⁻³) | Free electrons (cm⁻³) | Holes after cooling (cm⁻³) | Electrons after cooling (cm⁻³) |
|---|---|---|---|---|---|
| O-rich | 1.56 | 1.4×10⁸ | under 1 | 4.9×10³ | under 1 |
| O-poor | 2.53 | under 1 | under 1 | under 1 | under 1 |

Everything else here keeps the masses at the edges.

#### Every corner

The two conditions needn't be the extremes for the carriers, so here is the equilibrium at 600 K at each corner of the chemical potentials, in the order of their table.

| Δμ (eV) | Fermi level (eV) | Commonest defect (cm⁻³) | Holes after cooling (cm⁻³) | Electrons after cooling (cm⁻³) |
|---|---|---|---|---|
| −4.06 −4.08 −1.76 −5.05 −1.17 | 1.42 | K-on-Tl antisite at 0, 8.0×10²⁰ | 1.6×10⁴ | under 1 |
| −3.51 −3.53 −1.22 −5.60 −1.17 | 1.69 | K-on-Tl antisite at 0, 8.0×10²⁰ | 9.3×10² | under 1 |
| −2.40 −2.42 −0.11 −0.04 −3.40 | 2.53 | K-on-Tl antisite at 0, 8.0×10²⁰ | under 1 | under 1 |
| −2.60 −2.62 −0.31 0.00 −3.34 | 2.33 | K-on-Tl antisite at 0, 8.0×10²⁰ | under 1 | under 1 |
| −4.06 −4.08 −1.76 −4.15 −1.47 | 1.42 | K-on-Tl antisite at 0, 8.0×10²⁰ | 1.6×10⁴ | under 1 |
| −3.23 −3.25 −0.93 0.00 −3.13 | 1.97 | K-on-Tl antisite at 0, 8.0×10²⁰ | under 1 | under 1 |

### Limits on doping

Doping moves the Fermi level towards a band, which makes the defects of opposite sign cheaper, and it stops where one of them costs nothing. Each limit is taken at the point of the chemical potentials' region that favours it most, which a linear programme finds, and which can lie between corners. For p-type doping that is Δμ = −4.06 eV for K, −4.08 eV for Rb, −1.76 eV for Tl, −5.05 eV for P and −1.17 eV for O. For n-type doping that is Δμ = −2.40 eV for K, −2.42 eV for Rb, −0.11 eV for Tl, −0.04 eV for P and −3.40 eV for O. Even under the best conditions for p-type doping, the K-on-Tl antisite at +2 costs nothing once the Fermi level falls to 0.72 eV, which is 0.72 eV short of the valence band. Even under the best conditions for n-type doping, the Tl vacancy at −1 costs nothing once the Fermi level rises to 4.06 eV, which is 2.10 eV short of the conduction band. This says nothing of whether a suitable dopant exists.

### Limits

The supercell has 120 atoms. In 240 atoms the energy changed by −0.01 eV for the K-on-Rb antisite at 0 and 0.00 eV for the K-on-Tl antisite at 0. Each kind was calculated on one site, from one start for each charge, except for the few that were started again, where the lowest corrected formation energy counts. Clusters and impurities are left out, so the commonest defect is only that among defects of single atoms. The crystal has covalent P–O bonds, so a defect of a whole bonded group, which wasn't tried, could be cheaper. The diagrams, the sets and the equilibrium lack the K-on-P antisite at −4, K-on-P antisite at −3, K-on-P antisite at −2, K-on-P antisite at −1, Rb-on-P antisite at −4 and Rb-on-P antisite at −3, for which no run reached a usable energy. Of the 72 states that count, 2 hadn't finished relaxing. In 70 of the others the energy had nearly stopped falling, but a force of over 0.1 eV/Å was left. The K-on-P antisite has no usable state. The error bars cover the k-points, the charge correction and the unfinished relaxation, and leave out the cell's size, the functional and any lower minimum that no start found. The two functionals put the valence and conduction edges 0.47 and 0.34 eV apart. A level's distance from an edge depends on the functional by at least that much, and by more for any that gives a wider gap than HSE06. A level outside the semilocal gap is in the gap only by that shift, and may really be shallow. Charges beyond those listed weren't tried. Semilocal DFT tends to bind holes too weakly. Only one of the polymorph's orderings was used, and it stands for orderings with 39% of the weight at 300 K.

## Dopants and hydrogen in polymorph F1 of KRbTlP₃O₉

### The set-up

A dopant is useful if it takes a site as an ion of another charge, and leaves its spare electron or hole in a band. For each of the crystal's ions, the ion of one charge more or less that is nearest to it in tabulated radius, from a list of common dopants, was tried where one was near enough. Hydrogen, which gets into most crystals, was put between the sites.

The supercell of 120 atoms, the settings of VASP's r²SCAN+rVV10, the formation energy and the crystal's chemical potentials are those of the native point defects. There the perfect cell's energy was −1484.4159 eV, and HSE06's band edges gave E_v = −0.576 eV and a gap of 6.17 eV.

### The dopants' chemical potentials

Each dopant is as rich as it can be without forming its pure element, or one of a few of its binaries with the crystal's elements. Its other compounds weren't calculated, and any that form first would raise its formation energy, so these values favour dissolving it. The transition levels don't depend on that. A substitute was tried ionised and neutral, and with one more carrier if the neutral one kept its first, since two carriers together can be cheaper than one.

VASP's last line for each pure dopant is this, with the cell that it's for.

```
Si2     1 F= -.17405182E+02 E0= -.17405182E+02  d E =-.170225E-09
Ba2     1 F= -.52395586E+02 E0= -.52390781E+02  d E =-.961062E-02
N8      1 F= -.71353963E+02 E0= -.71353963E+02  d E =-.110970E-37
F4      1 F= -.11426469E+02 E0= -.11426469E+02  d E =-.148604E-58
H2      1 F= -.68199768E+01 E0= -.68199768E+01  d E =-.303716E-40
```

So for each atom they have −8.7026 eV for Si, −26.1954 eV for Ba, −8.9192 eV for N, −2.8566 eV for F and −3.4100 eV for H.

For the binaries it printed these.

```
Si3O6       1 F= -.88068474E+02 E0= -.88068474E+02  d E =-.595657E-55
Ba1O1       1 F= -.37453934E+02 E0= -.37453934E+02  d E =-.368773E-23
Ba1O2       1 F= -.43996353E+02 E0= -.43996353E+02  d E =-.611384E-14
K2N6        1 F= -.66963519E+02 E0= -.66963519E+02  d E =-.483093E-30
Rb2N6       1 F= -.82749395E+02 E0= -.82749395E+02  d E =-.224290E-26
P6N10       1 F= -.15101498E+03 E0= -.15101498E+03  d E =-.328980E-39
K1F1        1 F= -.14387787E+02 E0= -.14387787E+02  d E =-.769100E-11
K4F12       1 F= -.82069831E+02 E0= -.82069831E+02  d E =-.781437E-22
F1Rb1       1 F= -.22216716E+02 E0= -.22216716E+02  d E =-.232839E-11
Tl2F2       1 F= -.11882166E+03 E0= -.11882166E+03  d E =-.454561E-11
F12Tl4      1 F= -.27775255E+03 E0= -.27775255E+03  d E =-.247766E-13
P2F10       1 F= -.79220924E+02 E0= -.79220924E+02  d E =-.104797E-12
K1H1        1 F= -.97213915E+01 E0= -.97213915E+01  d E =-.415489E-13
Rb1H1       1 F= -.17584816E+02 E0= -.17584816E+02  d E =-.484431E-33
H8O4        1 F= -.62948290E+02 E0= -.62948290E+02  d E =-.252771E-42
```

A binary D_m X_n with a formation energy ΔH from the pure elements allows at most Δμ(D) = (ΔH − n Δμ(X))/m.

| Binary | ΔH (eV for its formula) | Most Δμ of the dopant, O-rich (eV) | Most Δμ of the dopant, O-poor (eV) |
|---|---|---|---|
| SiO₂ | −9.30 | −6.95 | −2.51 |
| BaO | −5.58 | −4.41 | −2.19 |
| BaO₂ | −6.45 | −4.10 | 0.35 |
| KN₃ | −1.01 | 0.92 | 0.46 |
| RbN₃ | −0.98 | 0.94 | 0.48 |
| P₃N₅ | −4.23 | 2.35 | −0.82 |
| KF | −5.82 | −2.04 | −3.42 |
| KF₃ | −6.24 | −0.82 | −1.28 |
| RbF | −5.72 | −1.92 | −3.30 |
| TlF | −3.74 | −2.25 | −3.63 |
| TlF₃ | −8.05 | −2.19 | −2.65 |
| PF₅ | −16.43 | −2.22 | −3.28 |
| KH | −0.60 | 3.18 | 1.80 |
| RbH | −0.54 | 3.27 | 1.88 |
| H₂O | −3.24 | −1.03 | 0.08 |

The lowest limit counts, and the pure element's is 0.

| Dopant | Δμ, O-rich (eV) | Δμ, O-poor (eV) |
|---|---|---|
| Si | −6.95, by SiO₂ | −2.51, by SiO₂ |
| Ba | −4.41, by BaO | −2.19, by BaO |
| N | 0.00, by N | −0.82, by P₃N₅ |
| F | −2.25, by TlF | −3.63, by TlF |
| H | −1.03, by H₂O | 0.00, by H |

### Choosing each dopant's site

Each was first relaxed on every distinct site, neutral, in the potential PET-MAD, which returned these energies in eV. A star marks a relaxation that hadn't ended. An element's distinct sites are numbered, and so are the voids between the atoms, the widest first.

| Dopant | Sites |
|---|---|
| Si-on-P substitute | P1 −857.091; P2 −856.842; P3 −856.862; P4 −857.021; P5 −856.823; P6 −856.866; P7 −856.827; P8 −857.060; P9 −857.002; P10 −856.907; P11 −856.910; P12 −856.919 |
| Ba-on-K substitute | K1 −860.901; K2 −860.987; K3 −860.994; K4 −861.029 |
| N-on-O substitute | O1 −856.464; O2 −856.333; O3 −856.317; O4 −856.507; O5 −854.971; O6 −854.725; O7 −854.675; O8 −855.233; O9 −855.182; O10 −854.959; O11 −854.844; O12 −854.825; O13 −856.445; O14 −856.337; O15 −856.415; O16 −856.415; O17 −855.194; O18 −854.645; O19 −854.836; O20 −855.152; O21 −854.654; O22 −855.060; O23 −854.694; O24 −855.057; O25 −856.423; O26 −856.392; O27 −856.410; O28 −856.478; O29 −855.099; O30 −855.007; O31 −854.989; O32 −854.872; O33 −854.859; O34 −854.820; O35 −855.142; O36 −854.959 |
| F-on-O substitute | O1 −852.403; O2 −852.444; O3 −852.440; O4 −852.433; O5 −853.812; O6 −853.729; O7 −853.736; O8 −853.739; O9 −853.806; O10 −853.792; O11 −853.850; O12 −853.666; O13 −852.418; O14 −852.428; O15 −852.438; O16 −852.411; O17 −853.797; O18 −853.741; O19 −853.857; O20 −853.836; O21 −853.766; O22 −853.854; O23 −853.725; O24 −853.747; O25 −852.413; O26 −852.432; O27 −852.444; O28 −852.381; O29 −853.743; O30 −853.764; O31 −853.783; O32 −853.827; O33 −853.862; O34 −853.806; O35 −853.807; O36 −853.763 |
| Ba-on-Tl substitute | Tl1 −861.753; Tl2 −861.698; Tl3 −861.706; Tl4 −861.832 |
| Ba-on-Rb substitute | Rb1 −861.067; Rb2 −861.138; Rb3 −861.123; Rb4 −861.073 |
| H interstitial | void 1 −858.455*; void 2 −858.449*; void 3 −860.087*; void 4 −856.906*; void 5 −860.351*; void 6 −858.506*; void 7 −860.313*; void 8 −860.365 |

Together these 104 relaxations took 4 min of wall time on 60 CPU cores.

### The dopants, one by one

Each cell's orbitals, correction and error bar are found as for the native defects.

#### The Si-on-P substitute, on site P1

##### Charge +1, started with one Tl oxidised by two

VASP printed this energy after each step of the relaxation, in eV, and then these last iterations.

```
   1 F= -.14752914E+04 E0= -.14752914E+04  d E =-.134821E-26
   1 F= -.14799528E+04 E0= -.14799528E+04  d E =-.147995E+04
   2 F= -.14830204E+04 E0= -.14830204E+04  d E =-.148302E+04
   3 F= -.14831250E+04 E0= -.14831250E+04  d E =-.148313E+04
   4 F= -.14822210E+04 E0= -.14822210E+04  d E =-.148222E+04
   5 F= -.14836187E+04 E0= -.14836187E+04  d E =-.148362E+04
   6 F= -.14822101E+04 E0= -.14822101E+04  d E =-.148221E+04
   7 F= -.14837765E+04 E0= -.14837765E+04  d E =-.148378E+04
   8 F= -.14835341E+04 E0= -.14835341E+04  d E =-.148353E+04
   9 F= -.14839261E+04 E0= -.14839261E+04  d E =-.148393E+04
  10 F= -.14835949E+04 E0= -.14835949E+04  d E =-.148359E+04
  11 F= -.14840170E+04 E0= -.14840170E+04  d E =-.148402E+04
  12 F= -.14839310E+04 E0= -.14839310E+04  d E =-.148393E+04
  13 F= -.14840525E+04 E0= -.14840525E+04  d E =-.148405E+04
  14 F= -.14839771E+04 E0= -.14839771E+04  d E =-.148398E+04
  15 F= -.14840691E+04 E0= -.14840691E+04  d E =-.148407E+04
  16 F= -.14840523E+04 E0= -.14840523E+04  d E =-.148405E+04
  17 F= -.14840397E+04 E0= -.14840397E+04  d E =-.148404E+04
  18 F= -.14840155E+04 E0= -.14840155E+04  d E =-.148402E+04
  19 F= -.14840673E+04 E0= -.14840673E+04  d E =-.148407E+04
  20 F= -.14840125E+04 E0= -.14840125E+04  d E =-.148401E+04
  21 F= -.14840745E+04 E0= -.14840745E+04  d E =-.148407E+04
  22 F= -.14840452E+04 E0= -.14840452E+04  d E =-.148405E+04
   1 F= -.14840745E+04 E0= -.14840745E+04  d E =-.627378E-16

       N       E                     dE             d eps       ncg     rms          rms(c)
...
DAV:   4    -0.148408668163E+04    0.42948E-01   -0.67320E-01   912   0.177E+00    0.117E+00
DAV:   5    -0.148407877632E+04    0.79053E-02   -0.11358E-01   824   0.763E-01    0.578E-01
DAV:   6    -0.148407687395E+04    0.19024E-02   -0.27849E-02   824   0.369E-01    0.269E-01
DAV:   7    -0.148407531173E+04    0.15622E-02   -0.41424E-03   808   0.175E-01    0.142E-01
DAV:   8    -0.148407446605E+04    0.84568E-03   -0.29802E-03   856   0.223E-01    0.537E-02
DAV:   9    -0.148407454388E+04   -0.77835E-04   -0.17421E-03   800   0.833E-02
   1 F= -.14840745E+04 E0= -.14840745E+04  d E =-.627378E-16

  free  energy   TOTEN  =     -1484.07454388 eV
  energy  without entropy=    -1484.07454388  energy(sigma->0) =    -1484.07454388
```

It has 2 holes more than the nominal charges would give. It started from the atoms of charge 0, with that cation's neighbours drawn in. In 24 steps F fell by 8.78 eV, E0 ended at −1484.0745 eV, and the largest force ended at 0.402 eV/Å. Its electrons are even in number, and this run had no unpaired spins. The relaxation and the second sampling of k took 68 min of wall time on 16 CPU cores.

Its atoms are O 1 to 72, Si 73, P 74 to 96, K 97 to 104, Rb 105 to 112 and Tl 113 to 120. These are the relaxed atoms nearest to the defect, and any others that moved far.

| Atom | From the defect (Å) | Offset x, y, z (Å) | Moved (Å) |
|---|---|---|---|
| Si73 (the defect's) | 0.00 | 0.00 0.00 0.00 | 0.28 |
| O29 | 1.57 | −0.92 −1.26 −0.17 | 0.31 |
| O9 | 1.64 | 0.21 1.04 −1.24 | 0.54 |
| O1 | 1.68 | 1.57 −0.37 0.46 | 0.24 |
| O4 | 1.69 | −0.56 0.91 1.31 | 0.33 |
| P88 | 2.88 | −0.19 2.40 1.59 | 0.37 |
| P84 | 2.95 | 2.07 −1.24 1.70 | 0.16 |
| O44 | 3.19 | 1.29 2.63 1.24 | 0.66 |
| Tl117 | 3.22 | 1.84 2.46 −0.96 | 0.29 |
| O36 | 3.33 | 1.32 −0.88 2.93 | 0.20 |
| O49 | 3.36 | −0.91 3.21 0.42 | 0.23 |
| Tl116 | 3.43 | 0.75 −1.35 −3.06 | 0.08 |
| O28 | 3.44 | 1.59 −2.75 1.33 | 0.10 |
| Tl115 | 3.45 | −1.47 −1.91 2.47 | 0.33 |
| O71 | 4.06 | 2.84 1.24 −2.63 | 0.55 |
| O48 | 4.10 | −0.62 2.79 2.94 | 0.65 |
| O41 | 4.49 | 3.94 2.16 −0.13 | 0.59 |
| O62 | 6.19 | 3.53 0.75 −5.02 | 0.36 |
| O13 | 6.93 | 6.34 2.76 0.40 | 0.42 |

VASP's levels round the last filled one were these, in eV.

```
 k-point     1 :       0.2300    0.2700   -0.2500
  band No.  band energies     occupation
    378      -0.4016      2.00000
    379      -0.3367      2.00000
    380      -0.1661      2.00000
    381      -0.1217      2.00000
    382      -0.0626      2.00000
    383      -0.0143      2.00000
    384       1.2125      0.00000
    385       5.3151      0.00000
    386       5.4423      0.00000
    387       5.5028      0.00000
    388       5.6017      0.00000
    389       5.6759      0.00000
```

The mean potential at the atoms differs from the perfect cell's so that +0.013 eV is added to each, and the perfect cell's highest filled level, −0.106 eV, is taken away. The shares are from VASP's projections on the atoms.

| Band | Level (eV) | Filling | Atoms spanned | Largest shares |
|---|---|---|---|---|
| 383 | 0.11 | 1.00 | 7.2 | Tl120 32%, O66 10%, O35 9% |
| 384 | 1.33 | 0.00 | 3.8 | Tl117 48%, O9 12%, O41 9% |

VASP's potentials at the atoms were these, in eV.

```
       1 -78.5392       2 -79.0471       3 -79.0621       4 -78.6980       5 -76.9971
       6 -76.8773       7 -76.8035       8 -77.2221       9 -77.5113      10 -76.9763
      11 -76.9282      12 -77.1104      13 -79.4309      14 -79.0566      15 -79.1388
      16 -79.1424      17 -76.9936      18 -76.7826      19 -76.9400      20 -77.1927
      21 -76.8965      22 -76.9542      23 -76.8836      24 -76.9538      25 -79.0476
      26 -79.0275      27 -79.0485      28 -79.0420      29 -76.0840      30 -77.0503
      31 -76.9702      32 -76.8216      33 -76.8976      34 -76.9747      35 -76.9404
      36 -76.8491      37 -79.0815      38 -79.1227      39 -79.0817      40 -79.1946
      41 -78.4414      42 -76.9531      43 -77.1682      44 -78.1467      45 -77.0562
      46 -77.0212      47 -77.3938      48 -77.2964      49 -79.2654      50 -79.0426
      51 -79.0803      52 -79.4648      53 -77.1597      54 -76.8397      55 -76.8815
      56 -76.9472      57 -77.2550      58 -76.8411      59 -76.8541      60 -77.0578
      61 -79.2162      62 -79.4610      63 -79.3145      64 -79.1839      65 -76.9840
      66 -76.9272      67 -76.9804      68 -76.9612      69 -76.9193      70 -76.8144
      71 -78.3038      72 -76.8942      73 -90.7255      74 -92.0177      75 -92.0187
      76 -92.2693      77 -92.0521      78 -91.9976      79 -92.0209      80 -92.0346
      81 -92.0103      82 -92.1601      83 -91.9634      84 -91.8711      85 -92.1042
      86 -92.0968      87 -92.2034      88 -92.4529      89 -92.7118      90 -91.9653
      91 -92.0311      92 -92.2262      93 -92.1449      94 -91.9661      95 -92.6268
      96 -92.0469      97 -14.1942      98 -14.3366      99 -14.0630     100 -14.3881
     101 -14.2511     102 -14.0722     103 -14.1203     104 -13.8211     105 -14.9332
     106 -14.4355     107 -14.1500     108 -14.5130     109 -14.7880     110 -14.3899
     111 -14.1766     112 -14.5541     113 -92.6919     114 -92.5583     115 -92.9132
     116 -92.6425     117 -94.5908     118 -92.6467     119 -92.4159     120 -92.3901
```

The point-charge model gives +0.218 eV for the images. Beyond 6.27 Å the 59 far atoms' potentials differ from the model's by +0.019 V, with a scatter of 0.116 V. So E_corr = 0.218 − (+1)(0.019) = +0.198 eV.

E_defect − E_perfect = −1484.0745 − (−1484.4159) = 0.341 eV.

With the second sampling of k the same atoms gave this.

```
   1 F= -.14840516E+04 E0= -.14840516E+04  d E =-.796140E-18
```

There the difference is −1484.0517 − (−1484.3995) = 0.348 eV. The error bar is √(0.007² + 0.116² + 0.006²), which is rounded to 0.12 eV.

Against the pure elements, with E_F = 0, E_f = 0.341 + (0.198) + (−8.894) − (−8.703) + (+1)(−0.576) = −0.23 ± 0.12 eV. It becomes −0.23 + (−5.33) − (−6.95) = 1.40 eV when O-rich and −0.23 + (−0.04) − (−2.51) = 2.24 eV when O-poor.

##### Charge 0

VASP printed this energy after each step of the relaxation, in eV, and then these last iterations.

```
   1 F= -.14827572E+04 E0= -.14827572E+04  d E =-.627613E-04  mag=     0.9999
   1 F= -.14816528E+04 E0= -.14816528E+04  d E =-.148165E+04  mag=     1.0025
   2 F= -.14830803E+04 E0= -.14830803E+04  d E =-.148308E+04  mag=     0.9972
   3 F= -.14827444E+04 E0= -.14827444E+04  d E =-.148274E+04  mag=     1.0005
   4 F= -.14832720E+04 E0= -.14832720E+04  d E =-.148327E+04  mag=     1.0031
   5 F= -.14829308E+04 E0= -.14829308E+04  d E =-.148293E+04  mag=     0.9998
   6 F= -.14833549E+04 E0= -.14833549E+04  d E =-.148335E+04  mag=     0.9998
   7 F= -.14832205E+04 E0= -.14832205E+04  d E =-.148322E+04  mag=     1.0001
   8 F= -.14833916E+04 E0= -.14833916E+04  d E =-.148339E+04  mag=     0.9999
   9 F= -.14833878E+04 E0= -.14833878E+04  d E =-.148339E+04  mag=     1.0002
  10 F= -.14833904E+04 E0= -.14833904E+04  d E =-.148339E+04  mag=     1.0002
  11 F= -.14834072E+04 E0= -.14834072E+04  d E =-.148341E+04  mag=     1.0001
  12 F= -.14834089E+04 E0= -.14834089E+04  d E =-.148341E+04  mag=     1.0004
  13 F= -.14833915E+04 E0= -.14833915E+04  d E =-.148339E+04  mag=     0.9999
  14 F= -.14833423E+04 E0= -.14833423E+04  d E =-.148334E+04  mag=     1.0000
  15 F= -.14834507E+04 E0= -.14834507E+04  d E =-.148345E+04  mag=     1.0001
  16 F= -.14833624E+04 E0= -.14833624E+04  d E =-.148336E+04  mag=     0.9999
  17 F= -.14834730E+04 E0= -.14834730E+04  d E =-.148347E+04  mag=     1.0000
  18 F= -.14834300E+04 E0= -.14834300E+04  d E =-.148343E+04  mag=     1.0000
  19 F= -.14834820E+04 E0= -.14834820E+04  d E =-.148348E+04  mag=     0.9999
  20 F= -.14834727E+04 E0= -.14834727E+04  d E =-.148347E+04  mag=     1.0000
  21 F= -.14834791E+04 E0= -.14834791E+04  d E =-.148348E+04  mag=     1.0001
  22 F= -.14834549E+04 E0= -.14834549E+04  d E =-.148345E+04  mag=     1.0000
  23 F= -.14834785E+04 E0= -.14834785E+04  d E =-.148348E+04  mag=     1.0000
  24 F= -.14834737E+04 E0= -.14834737E+04  d E =-.148347E+04  mag=     1.0000
  25 F= -.14834731E+04 E0= -.14834731E+04  d E =-.148347E+04  mag=     1.0001
  26 F= -.14834649E+04 E0= -.14834649E+04  d E =-.148346E+04  mag=     1.0000
   1 F= -.14834649E+04 E0= -.14834649E+04  d E =-.274296E-15  mag=     1.0000
   1 F= -.14834818E+04 E0= -.14834818E+04  d E =-.284375E-21  mag=     1.0000

       N       E                     dE             d eps       ncg     rms          rms(c)
...
DAV:   5    -0.148349081184E+04    0.88459E-02   -0.93685E-02  1664   0.676E-01    0.637E-01
DAV:   6    -0.148348644259E+04    0.43692E-02   -0.23504E-02  1648   0.352E-01    0.331E-01
DAV:   7    -0.148348313820E+04    0.33044E-02   -0.10112E-02  1672   0.309E-01    0.138E-01
DAV:   8    -0.148348169168E+04    0.14465E-02   -0.72176E-03  1968   0.337E-01    0.984E-02
DAV:   9    -0.148348190668E+04   -0.21499E-03   -0.41586E-03  1616   0.126E-01    0.119E-01
DAV:  10    -0.148348179091E+04    0.11577E-03   -0.20004E-04   880   0.335E-02
   1 F= -.14834818E+04 E0= -.14834818E+04  d E =-.284375E-21  mag=     1.0000

  free  energy   TOTEN  =     -1483.48179091 eV
  energy  without entropy=    -1483.48179091  energy(sigma->0) =    -1483.48179091
```

It has 1 hole more than the nominal charges would give. It started from PET-MAD's structure, with the bonds round one or two ions bent to hold the extra charge, slightly shaken. In 29 steps F fell by 0.72 eV, E0 ended at −1483.4818 eV, and the largest force ended at 0.178 eV/Å. The cell's moment is 1.00 μB. The relaxation and the second sampling of k took 124 min of wall time on 16 CPU cores.

Its atoms are O 1 to 72, Si 73, P 74 to 96, K 97 to 104, Rb 105 to 112 and Tl 113 to 120. These are the relaxed atoms nearest to the defect, and any others that moved far or hold much spin, with the moments that VASP found in their spheres.

| Atom | From the defect (Å) | Offset x, y, z (Å) | Moved (Å) | Moment (μB) |
|---|---|---|---|---|
| Si73 (the defect's) | 0.00 | 0.00 0.00 0.00 | 0.18 | −0.01 |
| O29 | 1.57 | −0.90 −1.28 −0.15 | 0.18 | 0.06 |
| O9 | 1.62 | 0.19 0.99 −1.28 | 0.38 | 0.22 |
| O1 | 1.68 | 1.58 −0.34 0.47 | 0.20 | 0.00 |
| O4 | 1.69 | −0.60 0.89 1.30 | 0.18 | 0.00 |
| P88 | 2.91 | −0.25 2.38 1.66 | 0.17 | 0.00 |
| P84 | 2.94 | 2.09 −1.20 1.68 | 0.11 | 0.00 |
| O44 | 3.26 | 1.24 2.60 1.53 | 0.29 | 0.05 |
| O36 | 3.33 | 1.32 −0.90 2.92 | 0.10 | 0.00 |
| Tl117 | 3.33 | 1.84 2.59 −1.00 | 0.27 | 0.30 |
| O49 | 3.35 | −0.85 3.22 0.42 | 0.12 | 0.00 |
| O28 | 3.42 | 1.64 −2.71 1.28 | 0.05 | 0.00 |
| Tl115 | 3.43 | −1.48 −1.87 2.47 | 0.25 | 0.01 |
| Tl116 | 3.43 | 0.83 −1.22 −3.10 | 0.06 | 0.01 |

VASP's levels round the last filled one were these, in eV.

```
 spin component 1
 k-point     1 :       0.2300    0.2700   -0.2500
  band No.  band energies     occupation
    379      -0.3187      1.00000
    380      -0.2303      1.00000
    381      -0.1602      1.00000
    382      -0.1300      1.00000
    383      -0.0846      1.00000
    384       0.0926      1.00000
    385       5.3107      0.00000
    386       5.5046      0.00000
    387       5.5488      0.00000
    388       5.5855      0.00000
    389       5.6720      0.00000
    390       5.8125      0.00000
 spin component 2
 k-point     1 :       0.2300    0.2700   -0.2500
  band No.  band energies     occupation
    378      -0.3496      1.00000
    379      -0.3045      1.00000
    380      -0.2113      1.00000
    381      -0.1540      1.00000
    382      -0.1253      1.00000
    383      -0.0160      1.00000
    384       0.8103      0.00000
    385       5.3228      0.00000
    386       5.5336      0.00000
    387       5.5601      0.00000
    388       5.5992      0.00000
    389       5.6772      0.00000
```

The mean potential at the atoms differs from the perfect cell's so that −0.006 eV is added to each, and the perfect cell's highest filled level, −0.106 eV, is taken away. The shares are from VASP's projections on the atoms.

| Spin | Band | Level (eV) | Filling | Atoms spanned | Largest shares |
|---|---|---|---|---|---|
| up | 384 | 0.19 | 1.00 | 6.7 | Tl117 32%, O9 14%, O29 8% |
| up | 385 | 5.41 | 0.00 | 21.2 | Tl114 12%, Tl113 11%, Tl115 9% |
| down | 383 | 0.08 | 1.00 | 7.4 | O29 26%, Tl116 17%, Tl115 16% |
| down | 384 | 0.91 | 0.00 | 4.3 | Tl117 41%, O9 22%, O41 7% |

E_defect − E_perfect = −1483.4818 − (−1484.4159) = 0.934 eV.

With the second sampling of k the same atoms gave this.

```
   1 F= -.14834597E+04 E0= -.14834597E+04  d E =-.904713E-25  mag=     1.0000
```

There the difference is −1483.4597 − (−1484.3995) = 0.940 eV. The error bar is √(0.006² + 0.006²), which is rounded to 0.01 eV.

Against the pure elements, with E_F = 0, E_f = 0.934 + (−8.894) − (−8.703) = 0.74 ± 0.01 eV. It becomes 0.74 + (−5.33) − (−6.95) = 2.37 eV when O-rich and 0.74 + (−0.04) − (−2.51) = 3.21 eV when O-poor.

##### Charge −1

VASP printed this energy after each step of the relaxation, in eV, and then these last iterations.

```
   1 F= -.14813588E+04 E0= -.14813588E+04  d E =-.655841E-31
   1 F= -.14812235E+04 E0= -.14812235E+04  d E =-.148122E+04
   2 F= -.14822016E+04 E0= -.14822016E+04  d E =-.148220E+04
   3 F= -.14822623E+04 E0= -.14822623E+04  d E =-.148226E+04
   4 F= -.14816101E+04 E0= -.14816101E+04  d E =-.148161E+04
   5 F= -.14826889E+04 E0= -.14826889E+04  d E =-.148269E+04
   6 F= -.14820219E+04 E0= -.14820219E+04  d E =-.148202E+04
   7 F= -.14828415E+04 E0= -.14828415E+04  d E =-.148284E+04
   8 F= -.14824691E+04 E0= -.14824691E+04  d E =-.148247E+04
   9 F= -.14829118E+04 E0= -.14829118E+04  d E =-.148291E+04
  10 F= -.14827636E+04 E0= -.14827636E+04  d E =-.148276E+04
  11 F= -.14829271E+04 E0= -.14829271E+04  d E =-.148293E+04
  12 F= -.14828898E+04 E0= -.14828898E+04  d E =-.148289E+04
  13 F= -.14829390E+04 E0= -.14829390E+04  d E =-.148294E+04
  14 F= -.14829054E+04 E0= -.14829054E+04  d E =-.148291E+04
  15 F= -.14829469E+04 E0= -.14829469E+04  d E =-.148295E+04
  16 F= -.14829356E+04 E0= -.14829356E+04  d E =-.148294E+04
  17 F= -.14829443E+04 E0= -.14829443E+04  d E =-.148294E+04
  18 F= -.14829180E+04 E0= -.14829180E+04  d E =-.148292E+04
  19 F= -.14829442E+04 E0= -.14829442E+04  d E =-.148294E+04
  20 F= -.14829305E+04 E0= -.14829305E+04  d E =-.148293E+04
  21 F= -.14829421E+04 E0= -.14829421E+04  d E =-.148294E+04
  22 F= -.14829129E+04 E0= -.14829129E+04  d E =-.148291E+04
   1 F= -.14829421E+04 E0= -.14829421E+04  d E =-.111738E-24

       N       E                     dE             d eps       ncg     rms          rms(c)
...
DAV:   4    -0.148295492343E+04    0.17293E-01   -0.68006E-01   856   0.158E+00    0.110E+00
DAV:   5    -0.148294565438E+04    0.92691E-02   -0.93396E-02   816   0.678E-01    0.528E-01
DAV:   6    -0.148294450155E+04    0.11528E-02   -0.16347E-02   832   0.307E-01    0.301E-01
DAV:   7    -0.148294245692E+04    0.20446E-02   -0.42437E-03   816   0.221E-01    0.102E-01
DAV:   8    -0.148294215903E+04    0.29789E-03   -0.41839E-03   816   0.199E-01    0.112E-01
DAV:   9    -0.148294207553E+04    0.83501E-04   -0.23794E-03   776   0.114E-01
   1 F= -.14829421E+04 E0= -.14829421E+04  d E =-.111738E-24

  free  energy   TOTEN  =     -1482.94207553 eV
  energy  without entropy=    -1482.94207553  energy(sigma->0) =    -1482.94207553
```

At this charge every ion could keep its nominal one. It started from the perfect crystal's positions, slightly shaken. In 24 steps F fell by 1.58 eV, E0 ended at −1482.9421 eV, and the largest force ended at 0.405 eV/Å. Its electrons are even in number, and this run had no unpaired spins. The relaxation and the second sampling of k took 46 min of wall time on 16 CPU cores.

Its atoms are O 1 to 72, Si 73, P 74 to 96, K 97 to 104, Rb 105 to 112 and Tl 113 to 120. These are the relaxed atoms nearest to the defect, and any others that moved far.

| Atom | From the defect (Å) | Offset x, y, z (Å) | Moved (Å) |
|---|---|---|---|
| Si73 (the defect's) | 0.00 | 0.00 0.00 0.00 | 0.05 |
| O29 | 1.58 | −0.81 −1.36 0.01 | 0.08 |
| O9 | 1.59 | 0.08 0.91 −1.29 | 0.15 |
| O1 | 1.70 | 1.62 −0.28 0.45 | 0.13 |
| O4 | 1.71 | −0.58 0.89 1.33 | 0.09 |
| P88 | 2.95 | −0.25 2.36 1.75 | 0.04 |
| P84 | 2.95 | 2.17 −1.13 1.65 | 0.09 |
| Tl116 | 3.33 | 0.92 −1.03 −3.03 | 0.18 |
| O49 | 3.35 | −0.76 3.23 0.48 | 0.03 |
| O44 | 3.36 | 1.24 2.58 1.76 | 0.09 |
| Tl115 | 3.36 | −1.42 −1.81 2.45 | 0.24 |
| O36 | 3.37 | 1.45 −0.84 2.92 | 0.13 |
| K104 | 3.42 | −3.22 −0.49 −1.05 | 0.09 |
| O28 | 3.44 | 1.76 −2.66 1.28 | 0.07 |

VASP's levels round the last filled one were these, in eV.

```
 k-point     1 :       0.2300    0.2700   -0.2500
  band No.  band energies     occupation
    379      -0.2703      2.00000
    380      -0.2251      2.00000
    381      -0.1371      2.00000
    382       0.0004      2.00000
    383       0.2529      2.00000
    384       0.5020      2.00000
    385       5.2697      0.00000
    386       5.5086      0.00000
    387       5.5255      0.00000
    388       5.6058      0.00000
    389       5.6938      0.00000
    390       5.7962      0.00000
```

The mean potential at the atoms differs from the perfect cell's so that −0.021 eV is added to each, and the perfect cell's highest filled level, −0.106 eV, is taken away. The shares are from VASP's projections on the atoms.

| Band | Level (eV) | Filling | Atoms spanned | Largest shares |
|---|---|---|---|---|
| 383 | 0.34 | 1.00 | 6.8 | Tl116 26%, O9 23%, O29 11% |
| 384 | 0.59 | 1.00 | 5.4 | O9 30%, O29 24%, Tl117 15% |
| 385 | 5.35 | 0.00 | 17.5 | Tl113 16%, Tl114 11%, Tl119 10% |

VASP's potentials at the atoms were these, in eV.

```
       1 -78.1977       2 -79.1637       3 -79.1713       4 -78.2476       5 -77.0507
       6 -77.0182       7 -77.0638       8 -77.2645       9 -75.7961      10 -77.0619
      11 -77.0043      12 -77.1879      13 -79.2366      14 -79.2096      15 -79.1539
      16 -79.1895      17 -77.1209      18 -76.9469      19 -76.8815      20 -77.1273
      21 -76.9598      22 -77.0384      23 -77.0232      24 -77.1617      25 -79.1226
      26 -79.2329      27 -79.2129      28 -79.0202      29 -75.6967      30 -76.9845
      31 -77.0890      32 -76.7780      33 -76.9583      34 -76.9064      35 -77.1575
      36 -76.6736      37 -79.2828      38 -79.1948      39 -79.1488      40 -79.2954
      41 -76.9933      42 -77.0672      43 -77.0349      44 -76.9548      45 -77.2027
      46 -77.0801      47 -77.0084      48 -76.9027      49 -78.9237      50 -79.1766
      51 -79.2089      52 -79.2214      53 -77.0591      54 -77.0130      55 -77.0121
      56 -77.1318      57 -76.9878      58 -76.9704      59 -77.0324      60 -77.1214
      61 -79.2535      62 -79.1819      63 -79.2147      64 -79.2669      65 -77.2085
      66 -77.1210      67 -77.0744      68 -77.0699      69 -77.0321      70 -77.0727
      71 -77.1221      72 -77.0811      73 -90.0277      74 -92.1508      75 -92.0688
      76 -92.3036      77 -92.0734      78 -92.1449      79 -92.1717      80 -92.2018
      81 -92.0973      82 -92.0754      83 -92.2069      84 -91.7539      85 -92.3032
      86 -92.1828      87 -92.1192      88 -91.8639      89 -92.1286      90 -92.0891
      91 -92.1638      92 -92.2187      93 -92.1679      94 -92.1977      95 -92.1779
      96 -92.1957      97 -14.4314      98 -14.2312      99 -14.1062     100 -14.1477
     101 -14.3478     102 -14.0891     103 -14.2737     104 -14.0244     105 -14.6742
     106 -14.5678     107 -14.5326     108 -14.7023     109 -14.6669     110 -14.5337
     111 -14.5572     112 -14.5993     113 -92.8130     114 -92.7744     115 -92.4413
     116 -92.4534     117 -92.4199     118 -92.6603     119 -92.7758     120 -92.6710
```

The point-charge model gives +0.218 eV for the images. Beyond 6.27 Å the 61 far atoms' potentials differ from the model's by −0.004 V, with a scatter of 0.034 V. So E_corr = 0.218 − (−1)(−0.004) = +0.213 eV.

E_defect − E_perfect = −1482.9421 − (−1484.4159) = 1.474 eV.

With the second sampling of k the same atoms gave this.

```
   1 F= -.14829260E+04 E0= -.14829260E+04  d E =-.145375E-15
```

There the difference is −1482.9260 − (−1484.3995) = 1.474 eV. The error bar is √(0.000² + 0.034² + 0.011²), which is rounded to 0.04 eV.

Against the pure elements, with E_F = 0, E_f = 1.474 + (0.213) + (−8.894) − (−8.703) + (−1)(−0.576) = 2.07 ± 0.04 eV. It becomes 2.07 + (−5.33) − (−6.95) = 3.70 eV when O-rich and 2.07 + (−0.04) − (−2.51) = 4.54 eV when O-poor.

##### Its transition levels

Its lowest states cross where E_F = (0.74 − (−0.23))/1 = 0.97 eV, from +1 to 0 and E_F = (2.07 − (0.74))/1 = 1.33 eV, from 0 to −1.

#### The Ba-on-K substitute, on site K4

##### Charge +1

VASP printed this energy after each step of the relaxation, in eV, and then these last iterations.

```
   1 F= -.15094142E+04 E0= -.15094142E+04  d E =-.340756E-13
   1 F= -.15076053E+04 E0= -.15076053E+04  d E =-.150761E+04
   2 F= -.15096521E+04 E0= -.15096521E+04  d E =-.150965E+04
   3 F= -.15093108E+04 E0= -.15093108E+04  d E =-.150931E+04
   4 F= -.15097952E+04 E0= -.15097952E+04  d E =-.150980E+04
   5 F= -.15096082E+04 E0= -.15096082E+04  d E =-.150961E+04
   6 F= -.15098291E+04 E0= -.15098291E+04  d E =-.150983E+04
   7 F= -.15097484E+04 E0= -.15097484E+04  d E =-.150975E+04
   8 F= -.15098602E+04 E0= -.15098602E+04  d E =-.150986E+04
   9 F= -.15097967E+04 E0= -.15097967E+04  d E =-.150980E+04
  10 F= -.15098592E+04 E0= -.15098592E+04  d E =-.150986E+04
  11 F= -.15098485E+04 E0= -.15098485E+04  d E =-.150985E+04
  12 F= -.15098485E+04 E0= -.15098485E+04  d E =-.150985E+04
  13 F= -.15098273E+04 E0= -.15098273E+04  d E =-.150983E+04
  14 F= -.15098614E+04 E0= -.15098614E+04  d E =-.150986E+04
  15 F= -.15098290E+04 E0= -.15098290E+04  d E =-.150983E+04
   1 F= -.15098614E+04 E0= -.15098614E+04  d E =-.886252E-42

       N       E                     dE             d eps       ncg     rms          rms(c)
...
DAV:   4    -0.150987768555E+04    0.40475E-01   -0.72267E-01   896   0.168E+00    0.116E+00
DAV:   5    -0.150986571812E+04    0.11967E-01   -0.12102E-01   848   0.801E-01    0.507E-01
DAV:   6    -0.150986355539E+04    0.21627E-02   -0.26501E-02   864   0.391E-01    0.243E-01
DAV:   7    -0.150986199196E+04    0.15634E-02   -0.40402E-03   824   0.183E-01    0.112E-01
DAV:   8    -0.150986136854E+04    0.62342E-03   -0.30142E-03   896   0.200E-01    0.806E-02
DAV:   9    -0.150986136771E+04    0.83246E-06   -0.21326E-03   792   0.104E-01
   1 F= -.15098614E+04 E0= -.15098614E+04  d E =-.886252E-42

  free  energy   TOTEN  =     -1509.86136771 eV
  energy  without entropy=    -1509.86136771  energy(sigma->0) =    -1509.86136771
```

At this charge every ion could keep its nominal one. It started from the perfect crystal's positions, slightly shaken. In 17 steps F fell by 0.45 eV, E0 ended at −1509.8614 eV, and the largest force ended at 0.368 eV/Å. Its electrons are even in number, and this run had no unpaired spins. The relaxation and the second sampling of k took 35 min of wall time on 16 CPU cores.

Its atoms are O 1 to 72, P 73 to 96, K 97 to 103, Rb 104 to 111, Ba 112 and Tl 113 to 120. These are the relaxed atoms nearest to the defect, and any others that moved far.

| Atom | From the defect (Å) | Offset x, y, z (Å) | Moved (Å) |
|---|---|---|---|
| Ba112 (the defect's) | 0.00 | 0.00 0.00 0.00 | 0.06 |
| O71 | 2.69 | −1.27 1.44 −1.88 | 0.04 |
| O32 | 2.71 | −0.72 −0.43 2.58 | 0.10 |
| O41 | 2.72 | 0.32 2.51 1.00 | 0.04 |
| O33 | 2.76 | −1.79 −2.09 −0.09 | 0.15 |
| O65 | 2.78 | 2.42 −0.82 1.10 | 0.06 |
| O59 | 2.83 | 0.93 −1.98 −1.80 | 0.06 |
| O1 | 3.17 | −2.80 0.22 1.47 | 0.02 |
| P91 | 3.41 | 0.98 −1.17 −3.05 | 0.02 |
| O67 | 3.41 | 1.65 0.16 −2.98 | 0.07 |
| P85 | 3.43 | 3.22 0.44 1.11 | 0.02 |
| O45 | 3.44 | 3.19 1.30 −0.10 | 0.08 |
| P84 | 3.54 | −2.20 −0.63 2.70 | 0.03 |
| O25 | 3.66 | −0.43 −3.29 1.55 | 0.04 |

VASP's levels round the last filled one were these, in eV.

```
 k-point     1 :       0.2300    0.2700   -0.2500
  band No.  band energies     occupation
    380      -0.2641      2.00000
    381      -0.1723      2.00000
    382      -0.1446      2.00000
    383      -0.0799      2.00000
    384      -0.0413      2.00000
    385      -0.0032      2.00000
    386       5.3795      0.00000
    387       5.5856      0.00000
    388       5.6192      0.00000
    389       5.6767      0.00000
    390       5.7565      0.00000
    391       5.8717      0.00000
```

The mean potential at the atoms differs from the perfect cell's so that −0.105 eV is added to each, and the perfect cell's highest filled level, −0.106 eV, is taken away. The shares are from VASP's projections on the atoms.

| Band | Level (eV) | Filling | Atoms spanned | Largest shares |
|---|---|---|---|---|
| 385 | 0.00 | 1.00 | 16.9 | Tl120 18%, O35 7%, O66 6% |
| 386 | 5.38 | 0.00 | 23.4 | Tl115 10%, Tl114 10%, Tl119 7% |

VASP's potentials at the atoms were these, in eV.

```
       1 -79.2260       2 -78.9399       3 -78.9724       4 -79.1006       5 -76.8586
       6 -76.7968       7 -76.7589       8 -77.0171       9 -76.9663      10 -76.8183
      11 -76.7958      12 -76.9813      13 -79.1360      14 -78.9645      15 -79.1406
      16 -79.0173      17 -77.0711      18 -76.7883      19 -76.8070      20 -76.9811
      21 -76.7804      22 -76.8713      23 -76.8209      24 -76.9697      25 -79.1663
      26 -78.9778      27 -78.9362      28 -79.2883      29 -76.9934      30 -76.9449
      31 -76.8863      32 -77.2063      33 -77.1366      34 -76.8671      35 -76.8884
      36 -77.0251      37 -79.1949      38 -78.9597      39 -79.0360      40 -79.1245
      41 -77.1719      42 -76.7603      43 -76.8722      44 -77.0375      45 -77.0998
      46 -76.8461      47 -76.8611      48 -76.8835      49 -79.0535      50 -79.1819
      51 -78.9915      52 -79.1526      53 -77.0193      54 -76.7602      55 -76.8114
      56 -76.9453      57 -76.8981      58 -76.9022      59 -77.1638      60 -76.8964
      61 -79.0360      62 -79.0971      63 -79.0502      64 -79.0793      65 -77.3475
      66 -76.8803      67 -77.0418      68 -76.8693      69 -76.8698      70 -76.8060
      71 -77.1532      72 -76.9092      73 -92.0731      74 -91.8962      75 -91.8940
      76 -92.0875      77 -91.9249      78 -91.9116      79 -91.9432      80 -92.0302
      81 -92.1799      82 -92.0150      83 -91.9118      84 -92.1914      85 -92.2576
      86 -91.9159      87 -91.9322      88 -92.0397      89 -92.1130      90 -91.9848
      91 -92.1942      92 -92.0310      93 -92.0163      94 -91.9330      95 -92.0780
      96 -92.0091      97 -14.0897      98 -14.0223      99 -14.0228     100 -14.0710
     101 -13.9083     102 -14.1456     103 -13.9089     104 -14.3970     105 -14.2848
     106 -14.3371     107 -14.3976     108 -14.4685     109 -14.3004     110 -14.2705
     111 -14.4506     112 -42.1978     113 -92.5304     114 -92.6037     115 -92.6190
     116 -92.4643     117 -92.5810     118 -92.4850     119 -92.6035     120 -92.4109
```

The point-charge model gives +0.218 eV for the images. Beyond 6.27 Å the 55 far atoms' potentials differ from the model's by −0.092 V, with a scatter of 0.035 V. So E_corr = 0.218 − (+1)(−0.092) = +0.309 eV.

E_defect − E_perfect = −1509.8614 − (−1484.4159) = −25.446 eV.

With the second sampling of k the same atoms gave this.

```
   1 F= -.15098456E+04 E0= -.15098456E+04  d E =-.595456E-40
```

There the difference is −1509.8456 − (−1484.3995) = −25.446 eV. The error bar is √(0.001² + 0.035² + 0.006²), which is rounded to 0.04 eV.

Against the pure elements, with E_F = 0, E_f = −25.446 + (0.309) + (−5.710) − (−26.195) + (+1)(−0.576) = −5.23 ± 0.04 eV. It becomes −5.23 + (−3.78) − (−4.41) = −4.60 eV when O-rich and −5.23 + (−2.40) − (−2.19) = −5.44 eV when O-poor.

##### Charge 0

VASP printed this energy after each step of the relaxation, in eV, and then these last iterations.

```
   1 F= -.15030022E+04 E0= -.15030022E+04  d E =-.963200E-06  mag=     1.0001
   1 F= -.15035074E+04 E0= -.15035074E+04  d E =-.150351E+04  mag=     1.0000
   2 F= -.15031094E+04 E0= -.15031094E+04  d E =-.150311E+04  mag=     1.0000
   3 F= -.15040628E+04 E0= -.15040628E+04  d E =-.150406E+04  mag=     1.0000
   4 F= -.15038185E+04 E0= -.15038185E+04  d E =-.150382E+04  mag=     1.0000
   5 F= -.15043845E+04 E0= -.15043845E+04  d E =-.150438E+04  mag=     1.0000
   6 F= -.15038832E+04 E0= -.15038832E+04  d E =-.150388E+04  mag=     1.0000
   7 F= -.15045034E+04 E0= -.15045034E+04  d E =-.150450E+04  mag=     1.0000
   8 F= -.15043182E+04 E0= -.15043182E+04  d E =-.150432E+04  mag=     1.0000
   9 F= -.15045683E+04 E0= -.15045683E+04  d E =-.150457E+04  mag=     1.0000
  10 F= -.15045353E+04 E0= -.15045353E+04  d E =-.150454E+04  mag=     1.0000
  11 F= -.15046065E+04 E0= -.15046065E+04  d E =-.150461E+04  mag=     1.0000
  12 F= -.15046557E+04 E0= -.15046557E+04  d E =-.150466E+04  mag=     1.0000
  13 F= -.15046663E+04 E0= -.15046663E+04  d E =-.150467E+04  mag=     1.0000
  14 F= -.15047029E+04 E0= -.15047029E+04  d E =-.150470E+04  mag=     1.0000
  15 F= -.15046585E+04 E0= -.15046585E+04  d E =-.150466E+04  mag=     1.0000
  16 F= -.15047522E+04 E0= -.15047522E+04  d E =-.150475E+04  mag=     1.0000
  17 F= -.15047906E+04 E0= -.15047906E+04  d E =-.150479E+04  mag=     1.0000
  18 F= -.15047347E+04 E0= -.15047347E+04  d E =-.150473E+04  mag=     1.0000
  19 F= -.15048044E+04 E0= -.15048044E+04  d E =-.150480E+04  mag=     1.0000
  20 F= -.15047789E+04 E0= -.15047789E+04  d E =-.150478E+04  mag=     1.0000
  21 F= -.15048073E+04 E0= -.15048073E+04  d E =-.150481E+04  mag=     1.0000
  22 F= -.15047974E+04 E0= -.15047974E+04  d E =-.150480E+04  mag=     1.0000
  23 F= -.15048000E+04 E0= -.15048000E+04  d E =-.150480E+04  mag=     1.0000
  24 F= -.15047804E+04 E0= -.15047804E+04  d E =-.150478E+04  mag=     1.0000
  25 F= -.15047954E+04 E0= -.15047954E+04  d E =-.150480E+04  mag=     1.0000
  26 F= -.15047277E+04 E0= -.15047277E+04  d E =-.150473E+04  mag=     1.0000
   1 F= -.15047956E+04 E0= -.15047956E+04  d E =-.154223E-26  mag=     1.0000

       N       E                     dE             d eps       ncg     rms          rms(c)
...
DAV:   5    -0.150481248457E+04    0.24717E-01   -0.23930E-01  1712   0.106E+00    0.103E+00
DAV:   6    -0.150480297020E+04    0.95144E-02   -0.71659E-02  1664   0.585E-01    0.477E-01
DAV:   7    -0.150479777523E+04    0.51950E-02   -0.21536E-02  1680   0.404E-01    0.201E-01
DAV:   8    -0.150479543310E+04    0.23421E-02   -0.13215E-02  2128   0.432E-01    0.129E-01
DAV:   9    -0.150479579184E+04   -0.35875E-03   -0.63871E-03  1664   0.150E-01    0.162E-01
DAV:  10    -0.150479561979E+04    0.17205E-03   -0.29350E-04   896   0.402E-02
   1 F= -.15047956E+04 E0= -.15047956E+04  d E =-.154223E-26  mag=     1.0000

  free  energy   TOTEN  =     -1504.79561979 eV
  energy  without entropy=    -1504.79561979  energy(sigma->0) =    -1504.79561979
```

It has 1 electron more than the nominal charges would give. It started from PET-MAD's structure, with the bonds round one or two ions bent to hold the extra charge, slightly shaken. In 28 steps F fell by 1.79 eV, E0 ended at −1504.7956 eV, and the largest force ended at 0.433 eV/Å. The cell's moment is 1.00 μB. The relaxation and the second sampling of k took 137 min of wall time on 16 CPU cores.

Its atoms are O 1 to 72, P 73 to 96, K 97 to 103, Rb 104 to 111, Ba 112 and Tl 113 to 120. These are the relaxed atoms nearest to the defect, and any others that moved far or hold much spin, with the moments that VASP found in their spheres.

| Atom | From the defect (Å) | Offset x, y, z (Å) | Moved (Å) | Moment (μB) |
|---|---|---|---|---|
| Ba112 (the defect's) | 0.00 | 0.00 0.00 0.00 | 0.22 | 0.00 |
| O71 | 2.61 | −1.37 1.46 −1.68 | 0.09 | 0.00 |
| O32 | 2.67 | −0.61 −0.34 2.58 | 0.35 | 0.00 |
| O41 | 2.68 | 0.22 2.47 1.03 | 0.11 | 0.00 |
| O33 | 2.70 | −1.74 −2.07 −0.04 | 0.29 | 0.00 |
| O59 | 2.77 | 0.88 −2.03 −1.67 | 0.03 | 0.00 |
| O65 | 2.78 | 2.32 −0.94 1.21 | 0.10 | 0.00 |
| O1 | 3.19 | −2.77 0.28 1.56 | 0.17 | 0.00 |
| O45 | 3.20 | 2.97 1.20 −0.01 | 0.24 | 0.00 |
| P91 | 3.29 | 0.90 −1.21 −2.92 | 0.02 | 0.00 |
| O67 | 3.30 | 1.59 0.10 −2.88 | 0.03 | 0.00 |
| P85 | 3.31 | 3.06 0.36 1.21 | 0.11 | 0.00 |
| P84 | 3.51 | −2.08 −0.56 2.77 | 0.26 | 0.00 |
| O15 | 3.53 | −0.64 −0.99 −3.33 | 0.06 | 0.00 |
| O36 | 4.90 | −2.72 −0.25 4.07 | 0.35 | 0.00 |
| Tl115 | 6.88 | −5.42 −1.79 3.85 | 0.56 | 0.14 |
| Tl114 | 7.00 | −3.63 −4.57 3.86 | 0.31 | 0.12 |

These pairs are much closer than any of their kind in the perfect crystal: Tl–Tl at 3.30 Å.

VASP's levels round the last filled one were these, in eV.

```
 spin component 1
 k-point     1 :       0.2300    0.2700   -0.2500
  band No.  band energies     occupation
    381      -0.1936      1.00000
    382      -0.1001      1.00000
    383      -0.0767      1.00000
    384      -0.0530      1.00000
    385       0.0268      1.00000
    386       4.6047      1.00000
    387       5.4491      0.00000
    388       5.5826      0.00000
    389       5.5962      0.00000
    390       5.7076      0.00000
    391       5.8170      0.00000
    392       5.8739      0.00000
 spin component 2
 k-point     1 :       0.2300    0.2700   -0.2500
  band No.  band energies     occupation
    380      -0.2489      1.00000
    381      -0.1786      1.00000
    382      -0.0985      1.00000
    383      -0.0698      1.00000
    384       0.0017      1.00000
    385       0.1255      1.00000
    386       5.4086      0.00000
    387       5.5450      0.00000
    388       5.6162      0.00000
    389       5.6652      0.00000
    390       5.7804      0.00000
    391       5.8762      0.00000
```

The mean potential at the atoms differs from the perfect cell's so that −0.083 eV is added to each, and the perfect cell's highest filled level, −0.106 eV, is taken away. The shares are from VASP's projections on the atoms.

| Spin | Band | Level (eV) | Filling | Atoms spanned | Largest shares |
|---|---|---|---|---|---|
| up | 386 | 4.63 | 1.00 | 3.7 | Tl115 39%, Tl114 33%, O28 3% |
| up | 387 | 5.47 | 0.00 | 22.5 | Tl113 11%, Tl119 10%, Tl118 8% |
| down | 385 | 0.15 | 1.00 | 6.9 | Tl115 32%, Tl114 11%, O20 9% |
| down | 386 | 5.43 | 0.00 | 21.5 | Tl114 11%, Tl113 10%, Tl115 10% |

E_defect − E_perfect = −1504.7956 − (−1484.4159) = −20.380 eV.

With the second sampling of k the same atoms gave this.

```
   1 F= -.15047748E+04 E0= -.15047748E+04  d E =-.316822E-31  mag=     0.9999
```

There the difference is −1504.7748 − (−1484.3995) = −20.375 eV. The error bar is √(0.005² + 0.018²), which is rounded to 0.02 eV.

Against the pure elements, with E_F = 0, E_f = −20.380 + (−5.710) − (−26.195) = 0.11 ± 0.02 eV. It becomes 0.11 + (−3.78) − (−4.41) = 0.73 eV when O-rich and 0.11 + (−2.40) − (−2.19) = −0.11 eV when O-poor.

##### Charge −1

VASP printed this energy after each step of the relaxation, in eV, and then these last iterations.

```
   1 F= -.14993330E+04 E0= -.14993330E+04  d E =-.169489E-08
   1 F= -.14982845E+04 E0= -.14982845E+04  d E =-.149828E+04
   2 F= -.14993997E+04 E0= -.14993997E+04  d E =-.149940E+04
   3 F= -.14992538E+04 E0= -.14992538E+04  d E =-.149925E+04
   4 F= -.14994496E+04 E0= -.14994496E+04  d E =-.149945E+04
   5 F= -.14993943E+04 E0= -.14993943E+04  d E =-.149939E+04
   6 F= -.14994743E+04 E0= -.14994743E+04  d E =-.149947E+04
   7 F= -.14994949E+04 E0= -.14994949E+04  d E =-.149949E+04
   8 F= -.14994641E+04 E0= -.14994641E+04  d E =-.149946E+04
   9 F= -.14995075E+04 E0= -.14995075E+04  d E =-.149951E+04
  10 F= -.14995201E+04 E0= -.14995201E+04  d E =-.149952E+04
  11 F= -.14995205E+04 E0= -.14995205E+04  d E =-.149952E+04
  12 F= -.14995587E+04 E0= -.14995587E+04  d E =-.149956E+04
  13 F= -.14995578E+04 E0= -.14995578E+04  d E =-.149956E+04
  14 F= -.14995430E+04 E0= -.14995430E+04  d E =-.149954E+04
  15 F= -.14996315E+04 E0= -.14996315E+04  d E =-.149963E+04
  16 F= -.14994926E+04 E0= -.14994926E+04  d E =-.149949E+04
  17 F= -.14997333E+04 E0= -.14997333E+04  d E =-.149973E+04
  18 F= -.14997806E+04 E0= -.14997806E+04  d E =-.149978E+04
  19 F= -.14997144E+04 E0= -.14997144E+04  d E =-.149971E+04
  20 F= -.14998023E+04 E0= -.14998023E+04  d E =-.149980E+04
  21 F= -.14997849E+04 E0= -.14997849E+04  d E =-.149978E+04
  22 F= -.14997991E+04 E0= -.14997991E+04  d E =-.149980E+04
  23 F= -.14997490E+04 E0= -.14997490E+04  d E =-.149975E+04
  24 F= -.14998198E+04 E0= -.14998198E+04  d E =-.149982E+04
  25 F= -.14997876E+04 E0= -.14997876E+04  d E =-.149979E+04
  26 F= -.14998305E+04 E0= -.14998305E+04  d E =-.149983E+04
  27 F= -.14998122E+04 E0= -.14998122E+04  d E =-.149981E+04
  28 F= -.14998283E+04 E0= -.14998283E+04  d E =-.149983E+04
  29 F= -.14998012E+04 E0= -.14998012E+04  d E =-.149980E+04
  30 F= -.14998257E+04 E0= -.14998257E+04  d E =-.149983E+04
  31 F= -.14998172E+04 E0= -.14998172E+04  d E =-.149982E+04
  32 F= -.14998206E+04 E0= -.14998206E+04  d E =-.149982E+04
  33 F= -.14998076E+04 E0= -.14998076E+04  d E =-.149981E+04
   1 F= -.14998075E+04 E0= -.14998075E+04  d E =-.142193E-32
   1 F= -.14998303E+04 E0= -.14998303E+04  d E =-.516736E-11

       N       E                     dE             d eps       ncg     rms          rms(c)
...
DAV:   7    -0.149983505105E+04    0.13560E-01   -0.67646E-02   832   0.656E-01    0.425E-01
DAV:   8    -0.149983068032E+04    0.43707E-02   -0.35527E-02  1056   0.716E-01    0.251E-01
DAV:   9    -0.149983075520E+04   -0.74880E-04   -0.12185E-02   832   0.251E-01    0.156E-01
DAV:  10    -0.149983072692E+04    0.28278E-04   -0.33169E-03   800   0.113E-01    0.165E-01
DAV:  11    -0.149983030222E+04    0.42470E-03   -0.11748E-03   648   0.120E-01    0.442E-02
DAV:  12    -0.149983029398E+04    0.82414E-05   -0.89881E-04   648   0.754E-02
   1 F= -.14998303E+04 E0= -.14998303E+04  d E =-.516736E-11

  free  energy   TOTEN  =     -1499.83029398 eV
  energy  without entropy=    -1499.83029398  energy(sigma->0) =    -1499.83029398
```

It has 2 electrons more than the nominal charges would give. It started from the neutral state's atoms. In 36 steps F fell by 0.50 eV, E0 ended at −1499.8303 eV, and the largest force ended at 0.240 eV/Å. Its electrons are even in number, and this run had no unpaired spins. The relaxation and the second sampling of k took 159 min of wall time on 16 CPU cores.

Its atoms are O 1 to 72, P 73 to 96, K 97 to 103, Rb 104 to 111, Ba 112 and Tl 113 to 120. These are the relaxed atoms nearest to the defect, and any others that moved far.

| Atom | From the defect (Å) | Offset x, y, z (Å) | Moved (Å) |
|---|---|---|---|
| Ba112 (the defect's) | 0.00 | 0.00 0.00 0.00 | 0.37 |
| O33 | 2.60 | −1.69 −1.98 −0.06 | 0.55 |
| O41 | 2.62 | 0.10 2.37 1.12 | 0.11 |
| O71 | 2.63 | −1.52 1.35 −1.67 | 0.10 |
| O32 | 2.68 | −0.67 −0.37 2.56 | 0.47 |
| O59 | 2.80 | 0.79 −2.15 −1.60 | 0.03 |
| O65 | 2.85 | 2.18 −1.22 1.36 | 0.26 |
| O45 | 2.88 | 2.72 0.93 0.14 | 0.44 |
| P85 | 3.18 | 2.86 0.10 1.37 | 0.27 |
| O67 | 3.22 | 1.52 −0.04 −2.84 | 0.03 |
| P91 | 3.26 | 0.81 −1.35 −2.86 | 0.04 |
| O1 | 3.28 | −2.85 0.24 1.61 | 0.25 |
| O15 | 3.52 | −0.73 −1.11 −3.26 | 0.06 |
| O40 | 3.54 | 2.21 0.89 2.62 | 0.38 |
| P84 | 3.55 | −2.13 −0.61 2.77 | 0.36 |
| P81 | 3.64 | −1.92 −2.91 1.07 | 0.44 |
| O28 | 4.00 | −2.46 −2.12 2.35 | 0.40 |
| P76 | 4.79 | 2.68 2.34 3.20 | 0.38 |
| O36 | 4.93 | −2.72 −0.36 4.10 | 0.44 |
| O17 | 5.01 | −2.84 −4.04 0.83 | 0.65 |
| O12 | 5.43 | 1.82 2.68 4.35 | 0.38 |
| O8 | 5.81 | 4.14 2.27 3.38 | 0.65 |
| O18 | 5.93 | −0.42 −4.00 −4.35 | 0.35 |
| Tl113 | 6.28 | 5.09 3.54 0.98 | 0.76 |

These pairs are much closer than any of their kind in the perfect crystal: Tl–Tl at 3.21 Å and Tl–Tl at 3.24 Å.

VASP's levels round the last filled one were these, in eV.

```
 k-point     1 :       0.2300    0.2700   -0.2500
  band No.  band energies     occupation
    381      -0.1744      2.00000
    382      -0.1405      2.00000
    383      -0.0756      2.00000
    384      -0.0562      2.00000
    385       0.3076      2.00000
    386       4.6784      2.00000
    387       5.3894      0.00000
    388       5.5418      0.00000
    389       5.5676      0.00000
    390       5.7119      0.00000
    391       5.7825      0.00000
    392       5.8977      0.00000
```

The mean potential at the atoms differs from the perfect cell's so that −0.058 eV is added to each, and the perfect cell's highest filled level, −0.106 eV, is taken away. The shares are from VASP's projections on the atoms.

| Band | Level (eV) | Filling | Atoms spanned | Largest shares |
|---|---|---|---|---|
| 385 | 0.36 | 1.00 | 6 | Tl115 34%, Tl114 15%, O58 11% |
| 386 | 4.73 | 1.00 | 4.7 | Tl114 33%, Tl115 23%, Tl113 22% |
| 387 | 5.44 | 0.00 | 24.2 | Tl118 11%, Tl117 9%, Tl114 8% |

VASP's potentials at the atoms were these, in eV.

```
       1 -79.2548       2 -79.0536       3 -79.1230       4 -79.0831       5 -76.8509
       6 -76.9319       7 -76.7760       8 -76.6673       9 -76.9923      10 -76.9063
      11 -76.7309      12 -76.9383      13 -79.1394      14 -79.1164      15 -79.2276
      16 -79.1167      17 -77.1477      18 -76.9116      19 -76.8926      20 -77.0056
      21 -76.9091      22 -76.9866      23 -77.0095      24 -76.9913      25 -79.3009
      26 -78.9446      27 -79.0166      28 -79.3225      29 -76.9230      30 -77.0783
      31 -77.0098      32 -77.1780      33 -77.2969      34 -76.7524      35 -76.7500
      36 -77.1118      37 -79.2144      38 -79.1038      39 -79.1384      40 -79.1005
      41 -77.2494      42 -76.8758      43 -77.0785      44 -77.1262      45 -77.1424
      46 -76.8662      47 -77.0015      48 -77.0479      49 -79.1220      50 -79.2847
      51 -79.1135      52 -79.1886      53 -77.1072      54 -76.9427      55 -76.9598
      56 -77.0046      57 -77.0269      58 -76.8263      59 -77.1524      60 -77.0969
      61 -79.2016      62 -79.2084      63 -79.0975      64 -79.1170      65 -77.1685
      66 -76.9871      67 -77.2484      68 -76.6556      69 -76.9970      70 -76.8723
      71 -77.3439      72 -76.9064      73 -92.0971      74 -92.0282      75 -91.9555
      76 -91.9701      77 -92.0025      78 -92.0749      79 -92.1161      80 -92.1396
      81 -92.3237      82 -92.0557      83 -91.8977      84 -92.2532      85 -92.2478
      86 -92.0026      87 -92.0897      88 -92.1529      89 -92.2248      90 -92.0123
      91 -92.2904      92 -92.1247      93 -92.1344      94 -92.0172      95 -92.2461
      96 -91.9529      97 -14.1767      98 -14.3461      99 -14.0729     100 -14.3793
     101 -14.0183     102 -14.0536     103 -14.0182     104 -14.3052     105 -14.4648
     106 -14.4052     107 -14.4962     108 -14.3681     109 -14.4467     110 -14.6428
     111 -14.6903     112 -41.8208     113 -91.8558     114 -91.4623     115 -91.5315
     116 -92.6171     117 -92.5742     118 -92.6920     119 -92.5257     120 -92.5151
```

The point-charge model gives +0.218 eV for the images. Beyond 6.27 Å the 51 far atoms' potentials differ from the model's by −0.205 V, with a scatter of 0.260 V. So E_corr = 0.218 − (−1)(−0.205) = +0.012 eV.

E_defect − E_perfect = −1499.8303 − (−1484.4159) = −15.414 eV.

With the second sampling of k the same atoms gave this.

```
   1 F= -.14998044E+04 E0= -.14998044E+04  d E =-.255245E-34
```

There the difference is −1499.8044 − (−1484.3995) = −15.405 eV. The error bar is √(0.010² + 0.260² + 0.006²), which is rounded to 0.26 eV.

Against the pure elements, with E_F = 0, E_f = −15.414 + (0.012) + (−5.710) − (−26.195) + (−1)(−0.576) = 5.66 ± 0.26 eV. It becomes 5.66 + (−3.78) − (−4.41) = 6.29 eV when O-rich and 5.66 + (−2.40) − (−2.19) = 5.45 eV when O-poor.

##### Its transition levels

Its lowest states cross where E_F = (0.11 − (−5.23))/1 = 5.33 eV, from +1 to 0 and E_F = (5.66 − (0.11))/1 = 5.55 eV, from 0 to −1.

#### The N-on-O substitute, on site O4

##### Charge +1, started with one Tl oxidised by two

VASP printed this energy after each step of the relaxation, in eV, and then these last iterations.

```
   1 F= -.14798496E+04 E0= -.14798450E+04  d E =-.914608E-02
   1 F= -.14821816E+04 E0= -.14821752E+04  d E =-.148218E+04
   2 F= -.14804936E+04 E0= -.14804879E+04  d E =-.148049E+04
   3 F= -.14825712E+04 E0= -.14825655E+04  d E =-.148257E+04
   4 F= -.14824570E+04 E0= -.14824559E+04  d E =-.148246E+04
   5 F= -.14827511E+04 E0= -.14827476E+04  d E =-.148275E+04
   6 F= -.14829179E+04 E0= -.14829178E+04  d E =-.148292E+04
   7 F= -.14822512E+04 E0= -.14822512E+04  d E =-.148225E+04
   8 F= -.14829620E+04 E0= -.14829620E+04  d E =-.148296E+04
   9 F= -.14829654E+04 E0= -.14829654E+04  d E =-.148297E+04
  10 F= -.14828469E+04 E0= -.14828469E+04  d E =-.148285E+04
  11 F= -.14831437E+04 E0= -.14831437E+04  d E =-.148314E+04
  12 F= -.14830720E+04 E0= -.14830720E+04  d E =-.148307E+04
  13 F= -.14832286E+04 E0= -.14832286E+04  d E =-.148323E+04
  14 F= -.14832921E+04 E0= -.14832921E+04  d E =-.148329E+04
  15 F= -.14831781E+04 E0= -.14831781E+04  d E =-.148318E+04
  16 F= -.14833247E+04 E0= -.14833247E+04  d E =-.148332E+04
  17 F= -.14833452E+04 E0= -.14833452E+04  d E =-.148335E+04
  18 F= -.14833205E+04 E0= -.14833205E+04  d E =-.148332E+04
  19 F= -.14833741E+04 E0= -.14833741E+04  d E =-.148337E+04
  20 F= -.14833973E+04 E0= -.14833973E+04  d E =-.148340E+04
  21 F= -.14833254E+04 E0= -.14833254E+04  d E =-.148333E+04
  22 F= -.14834266E+04 E0= -.14834266E+04  d E =-.148343E+04
  23 F= -.14834274E+04 E0= -.14834274E+04  d E =-.148343E+04
  24 F= -.14834125E+04 E0= -.14834125E+04  d E =-.148341E+04
  25 F= -.14834116E+04 E0= -.14834116E+04  d E =-.148341E+04
  26 F= -.14833867E+04 E0= -.14833867E+04  d E =-.148339E+04
  27 F= -.14834463E+04 E0= -.14834463E+04  d E =-.148345E+04
  28 F= -.14834327E+04 E0= -.14834327E+04  d E =-.148343E+04
  29 F= -.14834442E+04 E0= -.14834442E+04  d E =-.148344E+04
  30 F= -.14834165E+04 E0= -.14834165E+04  d E =-.148342E+04
  31 F= -.14834559E+04 E0= -.14834559E+04  d E =-.148346E+04
  32 F= -.14834259E+04 E0= -.14834259E+04  d E =-.148343E+04
  33 F= -.14834570E+04 E0= -.14834570E+04  d E =-.148346E+04
  34 F= -.14834502E+04 E0= -.14834502E+04  d E =-.148345E+04
  35 F= -.14834499E+04 E0= -.14834499E+04  d E =-.148345E+04
  36 F= -.14834401E+04 E0= -.14834401E+04  d E =-.148344E+04
  37 F= -.14834388E+04 E0= -.14834388E+04  d E =-.148344E+04
  38 F= -.14834179E+04 E0= -.14834179E+04  d E =-.148342E+04
   1 F= -.14834389E+04 E0= -.14834389E+04  d E =-.570971E-22
   1 F= -.14834570E+04 E0= -.14834570E+04  d E =-.389225E-21

       N       E                     dE             d eps       ncg     rms          rms(c)
...
DAV:   3    -0.148346593785E+04    0.31924E+00   -0.73474E-01   856   0.218E+00    0.131E+00
DAV:   4    -0.148346142853E+04    0.45093E-02   -0.37464E-01   840   0.119E+00    0.814E-01
DAV:   5    -0.148345763273E+04    0.37958E-02   -0.55226E-02   832   0.545E-01    0.406E-01
DAV:   6    -0.148345778840E+04   -0.15566E-03   -0.92412E-03   840   0.224E-01    0.226E-01
DAV:   7    -0.148345710422E+04    0.68418E-03   -0.20483E-03   712   0.130E-01    0.721E-02
DAV:   8    -0.148345701195E+04    0.92272E-04   -0.10820E-03   640   0.100E-01
   1 F= -.14834570E+04 E0= -.14834570E+04  d E =-.389225E-21

  free  energy   TOTEN  =     -1483.45701195 eV
  energy  without entropy=    -1483.45701195  energy(sigma->0) =    -1483.45701195
```

It has 2 holes more than the nominal charges would give. It started from the atoms of charge 0, with that cation's neighbours drawn in. In 41 steps F fell by 3.61 eV, E0 ended at −1483.4570 eV, and the largest force ended at 0.214 eV/Å. Its electrons are even in number, and this run had no unpaired spins. The relaxation and the second sampling of k took 101 min of wall time on 16 CPU cores.

Its atoms are N 1, O 2 to 72, P 73 to 96, K 97 to 104, Rb 105 to 112 and Tl 113 to 120. These are the relaxed atoms nearest to the defect, and any others that moved far.

| Atom | From the defect (Å) | Offset x, y, z (Å) | Moved (Å) |
|---|---|---|---|
| N1 (the defect's) | 0.00 | 0.00 0.00 0.00 | 0.42 |
| P88 | 1.58 | 0.01 1.54 0.36 | 0.23 |
| P73 | 1.61 | 0.41 −0.78 −1.35 | 0.31 |
| O29 | 2.56 | −0.34 −2.08 −1.45 | 0.25 |
| O48 | 2.57 | −0.85 1.88 1.53 | 0.24 |
| O2 | 2.58 | 2.01 −1.17 −1.12 | 0.24 |
| O49 | 2.59 | −0.43 2.36 −0.98 | 0.14 |
| O44 | 2.60 | 1.46 2.08 0.57 | 0.63 |
| O9 | 2.64 | 0.43 0.05 −2.61 | 0.24 |
| Tl115 | 2.96 | −1.12 −2.51 1.09 | 0.27 |
| O36 | 2.96 | 1.98 −1.71 1.39 | 0.38 |
| O5 | 3.28 | −2.60 1.16 −1.63 | 0.10 |
| P84 | 3.32 | 2.63 −2.02 0.09 | 0.27 |
| Rb112 | 3.39 | 0.68 −0.07 3.32 | 0.08 |
| K104 | 4.09 | −2.75 −1.34 −2.72 | 0.31 |
| Tl118 | 4.64 | 1.63 4.09 1.45 | 0.26 |
| O56 | 4.91 | −0.75 4.83 0.52 | 0.45 |
| O10 | 5.04 | 2.84 2.79 3.09 | 0.43 |
| O53 | 5.15 | 1.92 4.72 −0.71 | 0.92 |
| O33 | 5.47 | 3.07 −3.65 −2.68 | 0.42 |
| O20 | 5.60 | −1.85 −5.26 0.45 | 0.59 |
| O72 | 5.95 | −5.63 −1.37 1.34 | 0.49 |
| O31 | 6.14 | −1.07 −1.41 −5.88 | 0.37 |
| O23 | 6.15 | −1.83 −3.54 −4.68 | 0.35 |
| O61 | 6.21 | −3.84 −4.78 −0.98 | 0.41 |

VASP's levels round the last filled one were these, in eV.

```
 k-point     1 :       0.2300    0.2700   -0.2500
  band No.  band energies     occupation
    378      -0.2610      2.00000
    379      -0.2065      2.00000
    380      -0.1498      2.00000
    381      -0.0234      2.00000
    382       0.0662      2.00000
    383       0.1577      2.00000
    384       1.3170      0.00000
    385       5.3389      0.00000
    386       5.4735      0.00000
    387       5.5182      0.00000
    388       5.5918      0.00000
    389       5.6619      0.00000
```

The mean potential at the atoms differs from the perfect cell's so that +0.021 eV is added to each, and the perfect cell's highest filled level, −0.106 eV, is taken away. The shares are from VASP's projections on the atoms.

| Band | Level (eV) | Filling | Atoms spanned | Largest shares |
|---|---|---|---|---|
| 381 | 0.10 | 1.00 | 8.7 | Tl115 23%, O29 19%, O9 11% |
| 382 | 0.19 | 1.00 | 4.6 | N1 43%, O48 14%, O29 9% |
| 383 | 0.29 | 1.00 | 6.9 | O9 25%, N1 23%, Tl116 16% |
| 384 | 1.44 | 0.00 | 3.9 | Tl118 47%, O44 12%, O22 8% |

VASP's potentials at the atoms were these, in eV.

```
       1 -68.8952       2 -78.6438       3 -79.2850       4 -79.2762       5 -76.8662
       6 -77.1554       7 -76.9893       8 -77.1221       9 -76.6936      10 -77.8924
      11 -77.0568      12 -77.0221      13 -79.2227      14 -79.2764      15 -79.0013
      16 -79.0720      17 -76.9776      18 -76.8032      19 -76.9458      20 -77.3211
      21 -76.8162      22 -78.1758      23 -77.0438      24 -77.0804      25 -79.0922
      26 -79.1929      27 -79.3662      28 -79.0035      29 -76.6157      30 -76.8292
      31 -77.0351      32 -76.8866      33 -76.7966      34 -76.8222      35 -77.1081
      36 -76.6723      37 -79.2326      38 -79.0320      39 -78.9662      40 -79.1848
      41 -76.9938      42 -76.8593      43 -76.9244      44 -78.1073      45 -77.0584
      46 -76.9362      47 -76.8701      48 -76.6552      49 -78.8735      50 -79.0423
      51 -79.1781      52 -79.4038      53 -78.1001      54 -77.1746      55 -76.8087
      56 -77.3786      57 -76.9811      58 -76.8039      59 -76.8128      60 -77.9307
      61 -79.5357      62 -79.1242      63 -79.0948      64 -79.4470      65 -77.0537
      66 -76.9878      67 -76.9345      68 -76.9921      69 -77.2854      70 -76.9814
      71 -77.0668      72 -76.9774      73 -91.3489      74 -92.4992      75 -92.1195
      76 -92.1608      77 -91.9177      78 -92.6062      79 -92.2010      80 -92.2197
      81 -91.9787      82 -91.9346      83 -92.1744      84 -91.8405      85 -92.1553
      86 -91.9966      87 -91.9343      88 -91.6833      89 -92.1288      90 -91.9184
      91 -91.9670      92 -92.5866      93 -92.6131      94 -92.1011      95 -92.0722
      96 -92.1364      97 -14.3705      98 -14.0755      99 -14.5707     100 -13.8206
     101 -14.0083     102 -14.2662     103 -14.0865     104 -14.3983     105 -14.4113
     106 -14.6106     107 -14.3980     108 -14.3381     109 -14.7838     110 -14.2767
     111 -14.4921     112 -14.5635     113 -92.6792     114 -92.6368     115 -92.5234
     116 -92.4108     117 -92.7298     118 -94.4493     119 -92.7445     120 -92.5455
```

Tl118, 4.6 Å away, lies 1.7 V from the far atoms' median. So the alignment leaves out O22 and O60.

The point-charge model gives +0.218 eV for the images. Beyond 6.27 Å the 54 remaining far atoms' potentials differ from the model's by +0.096 V, with a scatter of 0.155 V. So E_corr = 0.218 − (+1)(0.096) = +0.121 eV.

E_defect − E_perfect = −1483.4570 − (−1484.4159) = 0.959 eV.

With the second sampling of k the same atoms gave this.

```
   1 F= -.14834393E+04 E0= -.14834393E+04  d E =-.573931E-31
```

There the difference is −1483.4393 − (−1484.3995) = 0.960 eV. The error bar is √(0.001² + 0.155² + 0.006²), which is rounded to 0.16 eV.

Against the pure elements, with E_F = 0, E_f = 0.959 + (0.121) + (−5.676) − (−8.919) + (+1)(−0.576) = 3.75 ± 0.16 eV. It becomes 3.75 + (−1.17) − (0.00) = 2.57 eV when O-rich and 3.75 + (−3.40) − (−0.82) = 1.17 eV when O-poor.

##### Charge +1, another start, with two parallel spins

VASP printed this energy after each step of the relaxation, in eV, and then these last iterations.

```
   1 F= -.14829804E+04 E0= -.14829762E+04  d E =-.854893E-02  mag=     2.0000
   1 F= -.14825205E+04 E0= -.14825175E+04  d E =-.148252E+04  mag=     2.0000
   2 F= -.14830434E+04 E0= -.14830397E+04  d E =-.148304E+04  mag=     2.0000
   3 F= -.14831067E+04 E0= -.14831039E+04  d E =-.148311E+04  mag=     2.0000
   4 F= -.14830870E+04 E0= -.14830870E+04  d E =-.148309E+04  mag=     2.0000
   5 F= -.14831618E+04 E0= -.14831618E+04  d E =-.148316E+04  mag=     2.0000
   6 F= -.14828396E+04 E0= -.14828395E+04  d E =-.148284E+04  mag=     2.0000
   7 F= -.14832639E+04 E0= -.14832639E+04  d E =-.148326E+04  mag=     2.0000
   8 F= -.14830681E+04 E0= -.14830681E+04  d E =-.148307E+04  mag=     2.0000
   9 F= -.14833002E+04 E0= -.14833002E+04  d E =-.148330E+04  mag=     2.0000
  10 F= -.14832457E+04 E0= -.14832457E+04  d E =-.148325E+04  mag=     2.0000
  11 F= -.14833217E+04 E0= -.14833217E+04  d E =-.148332E+04  mag=     2.0000
  12 F= -.14832780E+04 E0= -.14832780E+04  d E =-.148328E+04  mag=     2.0000
  13 F= -.14833311E+04 E0= -.14833311E+04  d E =-.148333E+04  mag=     2.0000
  14 F= -.14833163E+04 E0= -.14833163E+04  d E =-.148332E+04  mag=     2.0000
  15 F= -.14833269E+04 E0= -.14833269E+04  d E =-.148333E+04  mag=     2.0000
  16 F= -.14832955E+04 E0= -.14832955E+04  d E =-.148330E+04  mag=     2.0000
  17 F= -.14833309E+04 E0= -.14833309E+04  d E =-.148333E+04  mag=     2.0000
  18 F= -.14833144E+04 E0= -.14833144E+04  d E =-.148331E+04  mag=     2.0000
  19 F= -.14833288E+04 E0= -.14833288E+04  d E =-.148333E+04  mag=     2.0000
  20 F= -.14832720E+04 E0= -.14832720E+04  d E =-.148327E+04  mag=     2.0000
   1 F= -.14833289E+04 E0= -.14833289E+04  d E =-.128710E-21  mag=     2.0000

       N       E                     dE             d eps       ncg     rms          rms(c)
...
DAV:   5    -0.148334416326E+04    0.19790E-01   -0.18409E-01  1648   0.959E-01    0.804E-01
DAV:   6    -0.148333613135E+04    0.80319E-02   -0.41917E-02  1656   0.500E-01    0.401E-01
DAV:   7    -0.148333085143E+04    0.52799E-02   -0.11613E-02  1664   0.321E-01    0.176E-01
DAV:   8    -0.148332887613E+04    0.19753E-02   -0.10727E-02  2024   0.370E-01    0.139E-01
DAV:   9    -0.148332905247E+04   -0.17634E-03   -0.61579E-03  1616   0.165E-01    0.151E-01
DAV:  10    -0.148332892658E+04    0.12589E-03   -0.39812E-04   960   0.443E-02
   1 F= -.14833289E+04 E0= -.14833289E+04  d E =-.128710E-21  mag=     2.0000

  free  energy   TOTEN  =     -1483.32892658 eV
  energy  without entropy=    -1483.32892658  energy(sigma->0) =    -1483.32892658
```

It has 2 holes more than the nominal charges would give. It started from the neutral state's atoms. In 22 steps F fell by 0.35 eV, E0 ended at −1483.3289 eV, and the largest force ended at 0.236 eV/Å. The cell's moment was held at 2.00 μB. The relaxation and the second sampling of k took 101 min of wall time on 16 CPU cores.

Its atoms are N 1, O 2 to 72, P 73 to 96, K 97 to 104, Rb 105 to 112 and Tl 113 to 120. These are the relaxed atoms nearest to the defect, and any others that moved far or hold much spin, with the moments that VASP found in their spheres.

| Atom | From the defect (Å) | Offset x, y, z (Å) | Moved (Å) | Moment (μB) |
|---|---|---|---|---|
| N1 (the defect's) | 0.00 | 0.00 0.00 0.00 | 0.06 | 0.50 |
| P88 | 1.64 | 0.26 1.56 0.45 | 0.07 | −0.02 |
| P73 | 1.66 | 0.52 −0.90 −1.29 | 0.11 | −0.01 |
| O44 | 2.50 | 1.76 1.68 0.56 | 0.09 | 0.15 |
| O2 | 2.50 | 2.06 −1.10 −0.88 | 0.05 | 0.04 |
| O29 | 2.55 | −0.25 −2.18 −1.29 | 0.11 | 0.03 |
| O48 | 2.56 | −0.56 1.89 1.64 | 0.12 | 0.02 |
| O49 | 2.61 | −0.17 2.48 −0.80 | 0.10 | 0.00 |
| O9 | 2.68 | 0.56 −0.17 −2.61 | 0.29 | 0.12 |
| O5 | 2.97 | −2.31 1.26 −1.37 | 0.12 | 0.03 |
| O36 | 3.00 | 1.92 −1.64 1.62 | 0.04 | 0.00 |
| Tl115 | 3.12 | −0.93 −2.62 1.41 | 0.05 | 0.00 |
| P84 | 3.31 | 2.65 −1.95 0.37 | 0.03 | 0.00 |
| P77 | 3.39 | −1.69 2.61 −1.35 | 0.06 | 0.00 |
| O34 | 4.32 | −2.27 −0.92 3.56 | 0.36 | 0.02 |
| Tl116 | 4.95 | 1.43 −1.85 −4.36 | 0.14 | 0.36 |
| O71 | 5.26 | 3.21 −0.04 −4.17 | 0.37 | 0.06 |
| O30 | 6.75 | −4.30 −0.83 5.14 | 0.41 | 0.08 |
| O43 | 7.05 | 4.28 2.07 −5.21 | 0.31 | 0.01 |

VASP's levels round the last filled one were these, in eV.

```
 spin component 1
 k-point     1 :       0.2300    0.2700   -0.2500
  band No.  band energies     occupation
    379      -0.3426      1.00000
    380      -0.2605      1.00000
    381      -0.1804      1.00000
    382      -0.1734      1.00000
    383      -0.0915      1.00000
    384       0.0710      1.00000
    385       5.3378      0.00000
    386       5.5006      0.00000
    387       5.5406      0.00000
    388       5.6363      0.00000
    389       5.7080      0.00000
    390       5.8139      0.00000
 spin component 2
 k-point     1 :       0.2300    0.2700   -0.2500
  band No.  band energies     occupation
    377      -0.4298      1.00000
    378      -0.3314      1.00000
    379      -0.2511      1.00000
    380      -0.1908      1.00000
    381      -0.1682      1.00000
    382      -0.0879      1.00000
    383       0.6928      0.00000
    384       0.8898      0.00000
    385       5.3612      0.00000
    386       5.5232      0.00000
    387       5.5644      0.00000
    388       5.6479      0.00000
```

The mean potential at the atoms differs from the perfect cell's so that +0.017 eV is added to each, and the perfect cell's highest filled level, −0.106 eV, is taken away. The shares are from VASP's projections on the atoms.

| Spin | Band | Level (eV) | Filling | Atoms spanned | Largest shares |
|---|---|---|---|---|---|
| up | 384 | 0.19 | 1.00 | 5.1 | Tl116 40%, O9 11%, O30 8% |
| up | 385 | 5.46 | 0.00 | 15.7 | Tl117 20%, Tl118 10%, Tl119 7% |
| down | 382 | 0.04 | 1.00 | 13.9 | Tl120 17%, Tl113 12%, O45 10% |
| down | 383 | 0.82 | 0.00 | 4.6 | Tl116 43%, O9 10%, O30 8% |
| down | 384 | 1.01 | 0.00 | 3.4 | N1 50%, O44 16%, Tl116 5% |

VASP's potentials at the atoms were these, in eV.

```
       1 -70.5749       2 -79.2784       3 -79.0627       4 -79.0753       5 -77.0364
       6 -76.9014       7 -76.8645       8 -77.0646       9 -77.6359      10 -76.9381
      11 -76.9481      12 -76.9528      13 -79.1019      14 -79.2430      15 -79.3109
      16 -79.1613      17 -77.0568      18 -76.8071      19 -77.0348      20 -77.0276
      21 -76.9340      22 -77.0072      23 -77.1051      24 -76.9794      25 -79.1205
      26 -79.1333      27 -79.0969      28 -79.1508      29 -77.1750      30 -77.7871
      31 -77.6600      32 -76.9332      33 -77.1716      34 -77.1859      35 -76.9538
      36 -77.0040      37 -79.1003      38 -79.1361      39 -79.0915      40 -79.1024
      41 -76.9703      42 -76.9463      43 -77.2167      44 -77.6067      45 -77.0002
      46 -77.0331      47 -76.9092      48 -77.1222      49 -79.1882      50 -79.1270
      51 -79.2980      52 -79.1133      53 -77.1076      54 -76.9676      55 -76.8790
      56 -77.0120      57 -76.8941      58 -76.9159      59 -76.9500      60 -77.0189
      61 -79.1012      62 -79.4064      63 -79.3093      64 -79.1461      65 -77.0044
      66 -77.0097      67 -77.0243      68 -76.9022      69 -76.9445      70 -76.9774
      71 -77.6299      72 -76.9540      73 -92.1487      74 -92.0272      75 -92.0618
      76 -92.0797      77 -92.0787      78 -92.0885      79 -92.3947      80 -92.0863
      81 -92.1617      82 -92.4566      83 -92.0191      84 -92.0712      85 -92.0792
      86 -92.1069      87 -92.0040      88 -92.0192      89 -92.0282      90 -91.9877
      91 -92.1113      92 -92.0845      93 -92.0930      94 -92.0994      95 -92.4279
      96 -92.0346      97 -14.1041      98 -14.0683      99 -13.9813     100 -14.0782
     101 -14.4409     102 -14.2285     103 -14.0083     104 -14.1066     105 -14.5195
     106 -14.4321     107 -14.4091     108 -14.6648     109 -14.5733     110 -14.3802
     111 -14.4294     112 -14.7803     113 -92.6091     114 -92.5744     115 -92.6474
     116 -93.5295     117 -92.8362     118 -92.6853     119 -92.6181     120 -92.4909
```

The point-charge model gives +0.218 eV for the images. Beyond 6.27 Å the 53 far atoms' potentials differ from the model's by +0.064 V, with a scatter of 0.144 V. So E_corr = 0.218 − (+1)(0.064) = +0.153 eV.

E_defect − E_perfect = −1483.3289 − (−1484.4159) = 1.087 eV.

With the second sampling of k the same atoms gave this.

```
   1 F= -.14833120E+04 E0= -.14833120E+04  d E =-.374435E-14  mag=     2.0000
```

There the difference is −1483.3120 − (−1484.3995) = 1.088 eV. The error bar is √(0.001² + 0.144² + 0.008²), which is rounded to 0.15 eV.

Against the pure elements, with E_F = 0, E_f = 1.087 + (0.153) + (−5.676) − (−8.919) + (+1)(−0.576) = 3.91 ± 0.15 eV. It becomes 3.91 + (−1.17) − (0.00) = 2.73 eV when O-rich and 3.91 + (−3.40) − (−0.82) = 1.33 eV when O-poor. The first start shown for this charge has a formation energy lower by 0.160 eV, and that one counts.

##### Charge 0

VASP printed this energy after each step of the relaxation, in eV, and then these last iterations.

```
   1 F= -.14823795E+04 E0= -.14823795E+04  d E =-.238138E-34  mag=     1.0000
   1 F= -.14821239E+04 E0= -.14821239E+04  d E =-.148212E+04  mag=     1.0000
   2 F= -.14827845E+04 E0= -.14827845E+04  d E =-.148278E+04  mag=     1.0000
   3 F= -.14820690E+04 E0= -.14820690E+04  d E =-.148207E+04  mag=     1.0000
   4 F= -.14829533E+04 E0= -.14829533E+04  d E =-.148295E+04  mag=     1.0000
   5 F= -.14827711E+04 E0= -.14827711E+04  d E =-.148277E+04  mag=     1.0000
   6 F= -.14830504E+04 E0= -.14830504E+04  d E =-.148305E+04  mag=     1.0000
   7 F= -.14829404E+04 E0= -.14829404E+04  d E =-.148294E+04  mag=     1.0000
   8 F= -.14830713E+04 E0= -.14830713E+04  d E =-.148307E+04  mag=     1.0000
   9 F= -.14830442E+04 E0= -.14830442E+04  d E =-.148304E+04  mag=     1.0000
  10 F= -.14830939E+04 E0= -.14830939E+04  d E =-.148309E+04  mag=     1.0000
  11 F= -.14830873E+04 E0= -.14830873E+04  d E =-.148309E+04  mag=     1.0000
  12 F= -.14830943E+04 E0= -.14830943E+04  d E =-.148309E+04  mag=     1.0000
  13 F= -.14830640E+04 E0= -.14830640E+04  d E =-.148306E+04  mag=     1.0000
  14 F= -.14831048E+04 E0= -.14831048E+04  d E =-.148310E+04  mag=     1.0000
  15 F= -.14830887E+04 E0= -.14830887E+04  d E =-.148309E+04  mag=     1.0000
  16 F= -.14831034E+04 E0= -.14831034E+04  d E =-.148310E+04  mag=     1.0000
  17 F= -.14830612E+04 E0= -.14830612E+04  d E =-.148306E+04  mag=     1.0000
  18 F= -.14831038E+04 E0= -.14831038E+04  d E =-.148310E+04  mag=     1.0000
  19 F= -.14830986E+04 E0= -.14830986E+04  d E =-.148310E+04  mag=     1.0000
  20 F= -.14831022E+04 E0= -.14831022E+04  d E =-.148310E+04  mag=     1.0000
  21 F= -.14830871E+04 E0= -.14830871E+04  d E =-.148309E+04  mag=     1.0000
   1 F= -.14830871E+04 E0= -.14830871E+04  d E =-.441639E-21  mag=     1.0000
   1 F= -.14831049E+04 E0= -.14831049E+04  d E =-.220876E-17  mag=     1.0000

       N       E                     dE             d eps       ncg     rms          rms(c)
...
DAV:   4    -0.148311442020E+04    0.20561E-01   -0.39465E-01  1760   0.137E+00    0.856E-01
DAV:   5    -0.148310967540E+04    0.47448E-02   -0.53873E-02  1640   0.524E-01    0.448E-01
DAV:   6    -0.148310705667E+04    0.26187E-02   -0.15911E-02  1632   0.293E-01    0.206E-01
DAV:   7    -0.148310557960E+04    0.14771E-02   -0.36850E-03  1640   0.189E-01    0.101E-01
DAV:   8    -0.148310474926E+04    0.83033E-03   -0.44800E-03  1792   0.278E-01    0.657E-02
DAV:   9    -0.148310489434E+04   -0.14508E-03   -0.20205E-03  1608   0.810E-02
   1 F= -.14831049E+04 E0= -.14831049E+04  d E =-.220876E-17  mag=     1.0000

  free  energy   TOTEN  =     -1483.10489434 eV
  energy  without entropy=    -1483.10489434  energy(sigma->0) =    -1483.10489434
```

It has 1 hole more than the nominal charges would give. It started from PET-MAD's structure, with the bonds round one or two ions bent to hold the extra charge, slightly shaken. In 24 steps F fell by 0.73 eV, E0 ended at −1483.1049 eV, and the largest force ended at 0.196 eV/Å. The cell's moment is 1.00 μB. The relaxation and the second sampling of k took 117 min of wall time on 16 CPU cores.

Its atoms are N 1, O 2 to 72, P 73 to 96, K 97 to 104, Rb 105 to 112 and Tl 113 to 120. These are the relaxed atoms nearest to the defect, and any others that moved far or hold much spin, with the moments that VASP found in their spheres.

| Atom | From the defect (Å) | Offset x, y, z (Å) | Moved (Å) | Moment (μB) |
|---|---|---|---|---|
| N1 (the defect's) | 0.00 | 0.00 0.00 0.00 | 0.16 | 0.49 |
| P88 | 1.65 | 0.24 1.59 0.37 | 0.09 | −0.02 |
| P73 | 1.67 | 0.48 −0.77 −1.40 | 0.02 | −0.01 |
| O44 | 2.49 | 1.73 1.73 0.46 | 0.15 | 0.14 |
| O2 | 2.52 | 2.03 −1.08 −1.03 | 0.02 | 0.03 |
| O29 | 2.55 | −0.30 −2.04 −1.49 | 0.07 | 0.03 |
| O48 | 2.58 | −0.58 1.98 1.54 | 0.16 | 0.02 |
| O49 | 2.64 | −0.20 2.46 −0.92 | 0.07 | 0.00 |
| O9 | 2.67 | 0.53 0.10 −2.62 | 0.03 | 0.01 |
| O36 | 2.92 | 1.91 −1.65 1.47 | 0.07 | 0.01 |
| Tl115 | 3.02 | −0.94 −2.58 1.24 | 0.06 | 0.00 |
| O5 | 3.06 | −2.37 1.27 −1.47 | 0.11 | 0.02 |
| P84 | 3.28 | 2.63 −1.94 0.21 | 0.03 | 0.00 |
| P77 | 3.44 | −1.72 2.60 −1.47 | 0.03 | 0.00 |

VASP's levels round the last filled one were these, in eV.

```
 spin component 1
 k-point     1 :       0.2300    0.2700   -0.2500
  band No.  band energies     occupation
    379      -0.3518      1.00000
    380      -0.2562      1.00000
    381      -0.2245      1.00000
    382      -0.2083      1.00000
    383      -0.1322      1.00000
    384      -0.0874      1.00000
    385       5.3021      0.00000
    386       5.4705      0.00000
    387       5.5422      0.00000
    388       5.5872      0.00000
    389       5.6853      0.00000
    390       5.8134      0.00000
 spin component 2
 k-point     1 :       0.2300    0.2700   -0.2500
  band No.  band energies     occupation
    378      -0.3495      1.00000
    379      -0.2682      1.00000
    380      -0.2361      1.00000
    381      -0.2008      1.00000
    382      -0.1278      1.00000
    383      -0.0563      1.00000
    384       0.9874      0.00000
    385       5.3098      0.00000
    386       5.4781      0.00000
    387       5.5486      0.00000
    388       5.5941      0.00000
    389       5.6926      0.00000
```

The mean potential at the atoms differs from the perfect cell's so that −0.006 eV is added to each, and the perfect cell's highest filled level, −0.106 eV, is taken away. The shares are from VASP's projections on the atoms.

| Spin | Band | Level (eV) | Filling | Atoms spanned | Largest shares |
|---|---|---|---|---|---|
| up | 384 | 0.01 | 1.00 | 10 | Tl116 25%, O9 11%, O71 7% |
| up | 385 | 5.40 | 0.00 | 24.2 | Tl114 9%, Tl113 8%, Tl119 8% |
| down | 383 | 0.04 | 1.00 | 9.2 | Tl116 25%, O9 14%, O71 7% |
| down | 384 | 1.09 | 0.00 | 2.7 | N1 58%, O44 18%, O2 5% |

E_defect − E_perfect = −1483.1049 − (−1484.4159) = 1.311 eV.

With the second sampling of k the same atoms gave this.

```
   1 F= -.14830885E+04 E0= -.14830885E+04  d E =-.106113E-13  mag=     1.0000
```

There the difference is −1483.0885 − (−1484.3995) = 1.311 eV. The error bar is √(0.000² + 0.006²), which is rounded to 0.01 eV.

Against the pure elements, with E_F = 0, E_f = 1.311 + (−5.676) − (−8.919) = 4.55 ± 0.01 eV. It becomes 4.55 + (−1.17) − (0.00) = 3.38 eV when O-rich and 4.55 + (−3.40) − (−0.82) = 1.98 eV when O-poor.

##### Charge −1

VASP printed this energy after each step of the relaxation, in eV, and then these last iterations.

```
   1 F= -.14810678E+04 E0= -.14810678E+04  d E =-.778292E-11
   1 F= -.14815377E+04 E0= -.14815377E+04  d E =-.148154E+04
   2 F= -.14809321E+04 E0= -.14809321E+04  d E =-.148093E+04
   3 F= -.14821682E+04 E0= -.14821682E+04  d E =-.148217E+04
   4 F= -.14812159E+04 E0= -.14812159E+04  d E =-.148122E+04
   5 F= -.14823873E+04 E0= -.14823873E+04  d E =-.148239E+04
   6 F= -.14816831E+04 E0= -.14816831E+04  d E =-.148168E+04
   7 F= -.14824614E+04 E0= -.14824614E+04  d E =-.148246E+04
   8 F= -.14823537E+04 E0= -.14823537E+04  d E =-.148235E+04
   9 F= -.14825087E+04 E0= -.14825087E+04  d E =-.148251E+04
  10 F= -.14824054E+04 E0= -.14824054E+04  d E =-.148241E+04
  11 F= -.14825277E+04 E0= -.14825277E+04  d E =-.148253E+04
  12 F= -.14825010E+04 E0= -.14825010E+04  d E =-.148250E+04
  13 F= -.14825248E+04 E0= -.14825248E+04  d E =-.148252E+04
  14 F= -.14825186E+04 E0= -.14825186E+04  d E =-.148252E+04
  15 F= -.14825199E+04 E0= -.14825199E+04  d E =-.148252E+04
  16 F= -.14825137E+04 E0= -.14825137E+04  d E =-.148251E+04
  17 F= -.14825134E+04 E0= -.14825134E+04  d E =-.148251E+04
  18 F= -.14824761E+04 E0= -.14824761E+04  d E =-.148248E+04
   1 F= -.14825135E+04 E0= -.14825135E+04  d E =-.334195E-30

       N       E                     dE             d eps       ncg     rms          rms(c)
...
DAV:   5    -0.148252298176E+04    0.11860E-01   -0.16539E-01   816   0.928E-01    0.702E-01
DAV:   6    -0.148251796144E+04    0.50203E-02   -0.43922E-02   824   0.488E-01    0.324E-01
DAV:   7    -0.148251490818E+04    0.30533E-02   -0.85783E-03   816   0.272E-01    0.152E-01
DAV:   8    -0.148251331464E+04    0.15935E-02   -0.65904E-03  1008   0.337E-01    0.860E-02
DAV:   9    -0.148251357270E+04   -0.25805E-03   -0.39479E-03   800   0.117E-01    0.102E-01
DAV:  10    -0.148251350016E+04    0.72533E-04   -0.15996E-04   432   0.274E-02
   1 F= -.14825135E+04 E0= -.14825135E+04  d E =-.334195E-30

  free  energy   TOTEN  =     -1482.51350016 eV
  energy  without entropy=    -1482.51350016  energy(sigma->0) =    -1482.51350016
```

At this charge every ion could keep its nominal one. It started from the perfect crystal's positions, slightly shaken. In 20 steps F fell by 1.45 eV, E0 ended at −1482.5135 eV, and the largest force ended at 0.447 eV/Å. Its electrons are even in number, and this run had no unpaired spins. The relaxation and the second sampling of k took 51 min of wall time on 16 CPU cores.

Its atoms are N 1, O 2 to 72, P 73 to 96, K 97 to 104, Rb 105 to 112 and Tl 113 to 120. These are the relaxed atoms nearest to the defect, and any others that moved far.

| Atom | From the defect (Å) | Offset x, y, z (Å) | Moved (Å) |
|---|---|---|---|
| N1 (the defect's) | 0.00 | 0.00 0.00 0.00 | 0.13 |
| P88 | 1.60 | 0.41 1.50 0.37 | 0.08 |
| P73 | 1.61 | 0.61 −0.77 −1.28 | 0.09 |
| O29 | 2.56 | −0.05 −2.12 −1.43 | 0.12 |
| O48 | 2.58 | −0.30 2.00 1.59 | 0.14 |
| O49 | 2.60 | −0.09 2.44 −0.91 | 0.03 |
| O44 | 2.62 | 1.91 1.77 0.35 | 0.05 |
| O2 | 2.64 | 2.22 −1.05 −0.96 | 0.04 |
| O9 | 2.64 | 0.70 0.04 −2.55 | 0.07 |
| Tl115 | 2.84 | −0.76 −2.45 1.21 | 0.20 |
| O36 | 3.09 | 2.14 −1.61 1.54 | 0.13 |
| O5 | 3.15 | −2.34 1.41 −1.56 | 0.14 |
| P84 | 3.40 | 2.82 −1.89 0.26 | 0.06 |
| P77 | 3.41 | −1.56 2.67 −1.45 | 0.05 |

VASP's levels round the last filled one were these, in eV.

```
 k-point     1 :       0.2300    0.2700   -0.2500
  band No.  band energies     occupation
    379      -0.2539      2.00000
    380      -0.2198      2.00000
    381      -0.1618      2.00000
    382       0.0346      2.00000
    383       0.3684      2.00000
    384       0.4524      2.00000
    385       5.2973      0.00000
    386       5.5297      0.00000
    387       5.5575      0.00000
    388       5.5978      0.00000
    389       5.7272      0.00000
    390       5.8058      0.00000
```

The mean potential at the atoms differs from the perfect cell's so that −0.019 eV is added to each, and the perfect cell's highest filled level, −0.106 eV, is taken away. The shares are from VASP's projections on the atoms.

| Band | Level (eV) | Filling | Atoms spanned | Largest shares |
|---|---|---|---|---|
| 382 | 0.12 | 1.00 | 8.7 | Tl115 19%, O29 17%, O9 15% |
| 383 | 0.46 | 1.00 | 7.9 | N1 24%, O9 17%, O44 16% |
| 384 | 0.54 | 1.00 | 4 | N1 46%, O44 14%, O9 10% |
| 385 | 5.38 | 0.00 | 18.2 | Tl113 14%, Tl114 11%, Tl119 11% |

VASP's potentials at the atoms were these, in eV.

```
       1 -68.4912       2 -78.5730       3 -79.1897       4 -79.1984       5 -76.8241
       6 -77.0225       7 -77.0473       8 -77.2489       9 -76.4959      10 -77.0612
      11 -76.9948      12 -77.1760      13 -79.2200      14 -79.2150      15 -79.1924
      16 -79.0500      17 -77.0798      18 -76.9952      19 -76.9573      20 -77.0249
      21 -76.7629      22 -77.0307      23 -77.0394      24 -77.1024      25 -79.1676
      26 -79.2635      27 -79.2085      28 -79.0765      29 -76.5363      30 -77.0202
      31 -77.0900      32 -76.8075      33 -76.9940      34 -76.9847      35 -77.1230
      36 -76.7838      37 -79.2905      38 -79.1835      39 -79.1911      40 -79.2941
      41 -77.0633      42 -77.0548      43 -77.0222      44 -76.6305      45 -77.1881
      46 -77.0816      47 -76.9907      48 -76.4565      49 -78.6247      50 -79.2080
      51 -79.2212      52 -79.2135      53 -77.1838      54 -76.9896      55 -77.0490
      56 -77.1062      57 -77.0143      58 -77.0041      59 -77.0886      60 -77.0408
      61 -79.2172      62 -79.2055      63 -79.1864      64 -79.2203      65 -77.2535
      66 -77.1269      67 -77.0766      68 -77.0341      69 -77.0286      70 -77.0554
      71 -77.0944      72 -77.1218      73 -91.1686      74 -92.1545      75 -92.1033
      76 -92.2854      77 -91.8527      78 -92.1409      79 -92.1829      80 -92.1580
      81 -92.1181      82 -92.1293      83 -92.1968      84 -91.8399      85 -92.3032
      86 -92.1724      87 -92.1358      88 -91.1909      89 -92.1521      90 -92.1306
      91 -92.1917      92 -92.1505      93 -92.1952      94 -92.1946      95 -92.1672
      96 -92.1873      97 -14.4394      98 -14.2652      99 -14.1691     100 -14.1430
     101 -14.3173     102 -14.2080     103 -14.2615     104 -14.1119     105 -14.5893
     106 -14.5778     107 -14.5359     108 -14.7168     109 -14.6392     110 -14.5370
     111 -14.5941     112 -14.5815     113 -92.7079     114 -92.7661     115 -92.5004
     116 -92.4989     117 -92.5655     118 -92.5924     119 -92.7839     120 -92.6959
```

The point-charge model gives +0.218 eV for the images. Beyond 6.27 Å the 52 far atoms' potentials differ from the model's by −0.002 V, with a scatter of 0.035 V. So E_corr = 0.218 − (−1)(−0.002) = +0.216 eV.

E_defect − E_perfect = −1482.5135 − (−1484.4159) = 1.902 eV.

With the second sampling of k the same atoms gave this.

```
   1 F= -.14824975E+04 E0= -.14824975E+04  d E =-.562327E-32
```

There the difference is −1482.4975 − (−1484.3995) = 1.902 eV. The error bar is √(0.000² + 0.035² + 0.020²), which is rounded to 0.04 eV.

Against the pure elements, with E_F = 0, E_f = 1.902 + (0.216) + (−5.676) − (−8.919) + (−1)(−0.576) = 5.94 ± 0.04 eV. It becomes 5.94 + (−1.17) − (0.00) = 4.76 eV when O-rich and 5.94 + (−3.40) − (−0.82) = 3.36 eV when O-poor.

##### Its transition levels

Its lowest states cross where E_F = (4.55 − (3.75))/1 = 0.81 eV, from +1 to 0 and E_F = (5.94 − (4.55))/1 = 1.38 eV, from 0 to −1.

#### The F-on-O substitute, on site O33

##### Charge +1

VASP printed this energy after each step of the relaxation, in eV, and then these last iterations.

```
   1 F= -.14821707E+04 E0= -.14821707E+04  d E =-.287753E-21
   1 F= -.14829024E+04 E0= -.14829024E+04  d E =-.148290E+04
   2 F= -.14806516E+04 E0= -.14806516E+04  d E =-.148065E+04
   3 F= -.14832644E+04 E0= -.14832644E+04  d E =-.148326E+04
   4 F= -.14829973E+04 E0= -.14829973E+04  d E =-.148300E+04
   5 F= -.14833788E+04 E0= -.14833788E+04  d E =-.148338E+04
   6 F= -.14831394E+04 E0= -.14831394E+04  d E =-.148314E+04
   7 F= -.14834161E+04 E0= -.14834161E+04  d E =-.148342E+04
   8 F= -.14833636E+04 E0= -.14833636E+04  d E =-.148336E+04
   9 F= -.14834296E+04 E0= -.14834296E+04  d E =-.148343E+04
  10 F= -.14834023E+04 E0= -.14834023E+04  d E =-.148340E+04
  11 F= -.14834355E+04 E0= -.14834355E+04  d E =-.148344E+04
  12 F= -.14834261E+04 E0= -.14834261E+04  d E =-.148343E+04
  13 F= -.14834369E+04 E0= -.14834369E+04  d E =-.148344E+04
  14 F= -.14834134E+04 E0= -.14834134E+04  d E =-.148341E+04
  15 F= -.14834356E+04 E0= -.14834356E+04  d E =-.148344E+04
  16 F= -.14834333E+04 E0= -.14834333E+04  d E =-.148343E+04
  17 F= -.14834326E+04 E0= -.14834326E+04  d E =-.148343E+04
  18 F= -.14834286E+04 E0= -.14834286E+04  d E =-.148343E+04
   1 F= -.14834284E+04 E0= -.14834284E+04  d E =-.583254E-30

       N       E                     dE             d eps       ncg     rms          rms(c)
DAV:   1    -0.148342865292E+04   -0.14834E+04   -0.48699E-03   776   0.198E-01    0.114E-01
DAV:   2    -0.148342836430E+04    0.28862E-03   -0.19375E-03   832   0.106E-01    0.478E-02
DAV:   3    -0.148342837069E+04   -0.63913E-05   -0.69000E-04   600   0.558E-02    0.271E-02
DAV:   4    -0.148342836096E+04    0.97262E-05   -0.75567E-05   408   0.243E-02
   1 F= -.14834284E+04 E0= -.14834284E+04  d E =-.583254E-30

  free  energy   TOTEN  =     -1483.42836096 eV
  energy  without entropy=    -1483.42836096  energy(sigma->0) =    -1483.42836096
```

At this charge every ion could keep its nominal one. It started from the perfect crystal's positions, slightly shaken. In 20 steps F fell by 1.26 eV, E0 ended at −1483.4284 eV, and the largest force ended at 0.300 eV/Å. Its electrons are even in number, and this run had no unpaired spins. The relaxation and the second sampling of k took 52 min of wall time on 16 CPU cores.

Its atoms are O 1 to 71, F 72, P 73 to 96, K 97 to 104, Rb 105 to 112 and Tl 113 to 120. These are the relaxed atoms nearest to the defect, and any others that moved far.

| Atom | From the defect (Å) | Offset x, y, z (Å) | Moved (Å) |
|---|---|---|---|
| F72 (the defect's) | 0.00 | 0.00 0.00 0.00 | 0.19 |
| P81 | 1.56 | −0.20 −0.94 1.23 | 0.11 |
| O25 | 2.37 | 1.28 −1.20 1.59 | 0.01 |
| O28 | 2.45 | −0.85 −0.02 2.30 | 0.08 |
| O17 | 2.49 | −1.02 −2.09 0.89 | 0.26 |
| K100 | 2.90 | 1.87 2.23 0.03 | 0.21 |
| O1 | 2.96 | −1.07 2.33 1.48 | 0.06 |
| Tl116 | 3.08 | −1.66 1.52 −2.11 | 0.15 |
| Rb107 | 3.10 | 0.79 −2.15 −2.09 | 0.09 |
| O58 | 3.14 | 2.60 0.09 −1.76 | 0.12 |
| P84 | 3.15 | −0.43 1.54 2.72 | 0.09 |
| O32 | 3.26 | 1.04 1.65 2.61 | 0.11 |
| O19 | 3.66 | −1.77 −1.17 −2.98 | 0.07 |
| O29 | 3.77 | −3.36 1.29 1.12 | 0.02 |

VASP's levels round the last filled one were these, in eV.

```
 k-point     1 :       0.2300    0.2700   -0.2500
  band No.  band energies     occupation
    379      -0.4089      2.00000
    380      -0.2616      2.00000
    381      -0.2233      2.00000
    382      -0.1914      2.00000
    383      -0.1243      2.00000
    384      -0.0697      2.00000
    385       5.0403      0.00000
    386       5.4222      0.00000
    387       5.5047      0.00000
    388       5.5923      0.00000
    389       5.6805      0.00000
    390       5.7385      0.00000
```

The mean potential at the atoms differs from the perfect cell's so that +0.010 eV is added to each, and the perfect cell's highest filled level, −0.106 eV, is taken away. The shares are from VASP's projections on the atoms.

| Band | Level (eV) | Filling | Atoms spanned | Largest shares |
|---|---|---|---|---|
| 384 | 0.05 | 1.00 | 10.5 | Tl120 25%, O34 9%, O44 8% |
| 385 | 5.16 | 0.00 | 8.6 | Tl114 32%, O17 5%, Tl113 4% |

VASP's potentials at the atoms were these, in eV.

```
       1 -79.3500       2 -79.0269       3 -79.0602       4 -79.2012       5 -77.0114
       6 -76.8831       7 -76.9282       8 -77.1036       9 -77.1293      10 -76.9251
      11 -76.8642      12 -77.0135      13 -79.1229      14 -79.0721      15 -79.0987
      16 -79.3947      17 -78.1372      18 -76.8848      19 -76.8691      20 -77.0382
      21 -77.0351      22 -76.9297      23 -76.9272      24 -77.3564      25 -80.0954
      26 -79.1186      27 -79.0432      28 -80.0539      29 -77.1423      30 -77.0628
      31 -77.0486      32 -77.2884      33 -76.9223      34 -77.0078      35 -77.2627
      36 -79.1471      37 -79.0638      38 -79.0222      39 -79.1564      40 -76.9453
      41 -76.9321      42 -76.8759      43 -77.1188      44 -77.0875      45 -77.0016
      46 -76.9005      47 -77.0454      48 -79.1640      49 -79.0775      50 -79.1060
      51 -79.1422      52 -77.0164      53 -76.8542      54 -76.8554      55 -77.3285
      56 -76.8713      57 -76.9851      58 -76.9283      59 -76.9934      60 -79.1159
      61 -79.1167      62 -79.1245      63 -79.1061      64 -77.0352      65 -76.9703
      66 -76.9630      67 -76.9245      68 -76.8921      69 -76.9196      70 -77.0102
      71 -76.9762      72 -85.7255      73 -92.2274      74 -91.9935      75 -91.9686
      76 -92.1314      77 -92.1329      78 -91.9973      79 -92.0733      80 -92.4907
      81 -93.8627      82 -92.0643      83 -92.0480      84 -92.4207      85 -92.1393
      86 -92.0533      87 -91.9692      88 -92.1581      89 -92.0166      90 -92.0209
      91 -92.0483      92 -92.0921      93 -92.0382      94 -92.0412      95 -92.0412
      96 -92.0468      97 -14.1920      98 -14.0503      99 -14.1431     100 -14.2093
     101 -14.2251     102 -14.0755     103 -14.1750     104 -14.0012     105 -14.5040
     106 -14.3805     107 -14.5875     108 -14.4965     109 -14.5551     110 -14.4409
     111 -14.3399     112 -14.5735     113 -92.6346     114 -92.8978     115 -92.6570
     116 -92.6619     117 -92.5653     118 -92.5956     119 -92.6677     120 -92.4581
```

The point-charge model gives +0.218 eV for the images. Beyond 6.27 Å the 52 far atoms' potentials differ from the model's by +0.006 V, with a scatter of 0.036 V. So E_corr = 0.218 − (+1)(0.006) = +0.211 eV.

E_defect − E_perfect = −1483.4284 − (−1484.4159) = 0.987 eV.

With the second sampling of k the same atoms gave this.

```
   1 F= -.14834119E+04 E0= -.14834119E+04  d E =-.358632E-36
```

There the difference is −1483.4119 − (−1484.3995) = 0.988 eV. The error bar is √(0.000² + 0.036² + 0.015²), which is rounded to 0.04 eV.

Against the pure elements, with E_F = 0, E_f = 0.987 + (0.211) + (−5.676) − (−2.857) + (+1)(−0.576) = −2.20 ± 0.04 eV. It becomes −2.20 + (−1.17) − (−2.25) = −1.12 eV when O-rich and −2.20 + (−3.40) − (−3.63) = −1.96 eV when O-poor.

##### Charge 0

VASP printed this energy after each step of the relaxation, in eV, and then these last iterations.

```
   1 F= -.14773226E+04 E0= -.14773226E+04  d E =-.710879E-17  mag=     1.0000
   1 F= -.14766455E+04 E0= -.14766455E+04  d E =-.147665E+04  mag=     1.0000
   2 F= -.14777540E+04 E0= -.14777540E+04  d E =-.147775E+04  mag=     1.0000
   3 F= -.14786780E+04 E0= -.14786780E+04  d E =-.147868E+04  mag=     1.0000
   4 F= -.14775225E+04 E0= -.14775225E+04  d E =-.147752E+04  mag=     1.0000
   5 F= -.14791497E+04 E0= -.14791497E+04  d E =-.147915E+04  mag=     1.0000
   6 F= -.14788451E+04 E0= -.14788451E+04  d E =-.147885E+04  mag=     1.0000
   7 F= -.14793490E+04 E0= -.14793490E+04  d E =-.147935E+04  mag=     1.0000
   8 F= -.14791672E+04 E0= -.14791672E+04  d E =-.147917E+04  mag=     1.0000
   9 F= -.14794240E+04 E0= -.14794240E+04  d E =-.147942E+04  mag=     1.0000
  10 F= -.14792809E+04 E0= -.14792809E+04  d E =-.147928E+04  mag=     1.0000
  11 F= -.14794658E+04 E0= -.14794658E+04  d E =-.147947E+04  mag=     1.0000
  12 F= -.14793813E+04 E0= -.14793813E+04  d E =-.147938E+04  mag=     1.0000
  13 F= -.14794596E+04 E0= -.14794596E+04  d E =-.147946E+04  mag=     1.0000
  14 F= -.14794070E+04 E0= -.14794070E+04  d E =-.147941E+04  mag=     1.0000
  15 F= -.14794961E+04 E0= -.14794961E+04  d E =-.147950E+04  mag=     1.0000
  16 F= -.14794586E+04 E0= -.14794586E+04  d E =-.147946E+04  mag=     1.0000
  17 F= -.14795050E+04 E0= -.14795050E+04  d E =-.147950E+04  mag=     1.0000
  18 F= -.14795024E+04 E0= -.14795024E+04  d E =-.147950E+04  mag=     1.0000
  19 F= -.14794988E+04 E0= -.14794988E+04  d E =-.147950E+04  mag=     1.0000
  20 F= -.14794905E+04 E0= -.14794905E+04  d E =-.147949E+04  mag=     1.0000
  21 F= -.14794845E+04 E0= -.14794845E+04  d E =-.147948E+04  mag=     1.0000
  22 F= -.14794705E+04 E0= -.14794705E+04  d E =-.147947E+04  mag=     1.0000
  23 F= -.14794704E+04 E0= -.14794704E+04  d E =-.147947E+04  mag=     1.0000
  24 F= -.14794517E+04 E0= -.14794517E+04  d E =-.147945E+04  mag=     1.0000
   1 F= -.14794521E+04 E0= -.14794521E+04  d E =-.126569E-40  mag=     1.0000
   1 F= -.14795056E+04 E0= -.14795056E+04  d E =-.125263E-23  mag=     1.0000

       N       E                     dE             d eps       ncg     rms          rms(c)
DAV:   1    -0.147950554975E+04   -0.14795E+04   -0.11096E-04   880   0.200E-02    0.624E-03
DAV:   2    -0.147950555138E+04   -0.16315E-05   -0.17059E-05   888   0.713E-03    0.758E-03
DAV:   3    -0.147950555199E+04   -0.60702E-06   -0.50379E-06   848   0.347E-03
   1 F= -.14795056E+04 E0= -.14795056E+04  d E =-.125263E-23  mag=     1.0000

  free  energy   TOTEN  =     -1479.50555199 eV
  energy  without entropy=    -1479.50555199  energy(sigma->0) =    -1479.50555199
```

It has 1 electron more than the nominal charges would give. It started from PET-MAD's structure, with the bonds round one or two ions bent to hold the extra charge, slightly shaken. In 27 steps F fell by 2.18 eV, E0 ended at −1479.5056 eV, and the largest force ended at 0.419 eV/Å. The cell's moment is 1.00 μB. The relaxation and the second sampling of k took 140 min of wall time on 16 CPU cores.

Its atoms are O 1 to 71, F 72, P 73 to 96, K 97 to 104, Rb 105 to 112 and Tl 113 to 120. These are the relaxed atoms nearest to the defect, and any others that moved far or hold much spin, with the moments that VASP found in their spheres.

| Atom | From the defect (Å) | Offset x, y, z (Å) | Moved (Å) | Moment (μB) |
|---|---|---|---|---|
| F72 (the defect's) | 0.00 | 0.00 0.00 0.00 | 0.41 | 0.00 |
| P81 | 1.67 | −0.33 −1.16 1.15 | 0.38 | 0.18 |
| O25 | 2.27 | 1.31 −1.23 1.38 | 0.11 | 0.08 |
| O28 | 2.35 | −1.04 −0.01 2.11 | 0.16 | 0.06 |
| O17 | 2.35 | −1.10 −2.07 0.24 | 0.63 | 0.14 |
| K100 | 2.73 | 1.72 2.12 −0.16 | 0.07 | 0.00 |
| O1 | 2.86 | −1.12 2.34 1.21 | 0.06 | 0.01 |
| P84 | 2.94 | −0.56 1.49 2.47 | 0.07 | 0.01 |
| O32 | 3.05 | 0.91 1.61 2.43 | 0.07 | 0.00 |
| Rb107 | 3.13 | 0.69 −2.06 −2.25 | 0.09 | 0.00 |
| Tl116 | 3.18 | −1.65 1.45 −2.29 | 0.04 | 0.00 |
| O58 | 3.30 | 2.61 0.11 −2.02 | 0.07 | 0.00 |
| O29 | 3.76 | −3.42 1.33 0.79 | 0.07 | 0.00 |
| P73 | 3.82 | −2.66 2.61 0.82 | 0.06 | 0.00 |

VASP's levels round the last filled one were these, in eV.

```
 spin component 1
 k-point     1 :       0.2300    0.2700   -0.2500
  band No.  band energies     occupation
    380      -0.3009      1.00000
    381      -0.2747      1.00000
    382      -0.2307      1.00000
    383      -0.1726      1.00000
    384      -0.1295      1.00000
    385       2.4541      1.00000
    386       5.3329      0.00000
    387       5.4453      0.00000
    388       5.5394      0.00000
    389       5.6612      0.00000
    390       5.6851      0.00000
    391       5.7312      0.00000
 spin component 2
 k-point     1 :       0.2300    0.2700   -0.2500
  band No.  band energies     occupation
    379      -0.4202      1.00000
    380      -0.2986      1.00000
    381      -0.2670      1.00000
    382      -0.2257      1.00000
    383      -0.1657      1.00000
    384      -0.1247      1.00000
    385       4.3798      0.00000
    386       5.3515      0.00000
    387       5.4666      0.00000
    388       5.5529      0.00000
    389       5.6827      0.00000
    390       5.7133      0.00000
```

The mean potential at the atoms differs from the perfect cell's so that −0.008 eV is added to each, and the perfect cell's highest filled level, −0.106 eV, is taken away. The shares are from VASP's projections on the atoms.

| Spin | Band | Level (eV) | Filling | Atoms spanned | Largest shares |
|---|---|---|---|---|---|
| up | 385 | 2.55 | 1.00 | 5.6 | P81 26%, O17 24%, O25 14% |
| up | 386 | 5.43 | 0.00 | 23.6 | Tl113 9%, Tl114 9%, Tl118 8% |
| down | 384 | −0.03 | 1.00 | 23.1 | Tl120 10%, Tl113 9%, Tl117 7% |
| down | 385 | 4.48 | 0.00 | 7.1 | Tl114 24%, P81 19%, O17 17% |

E_defect − E_perfect = −1479.5056 − (−1484.4159) = 4.910 eV.

With the second sampling of k the same atoms gave this.

```
   1 F= -.14794886E+04 E0= -.14794886E+04  d E =-.176965E-18  mag=     1.0000
```

There the difference is −1479.4886 − (−1484.3995) = 4.911 eV. The error bar is √(0.001² + 0.006²), which is rounded to 0.01 eV.

Against the pure elements, with E_F = 0, E_f = 4.910 + (−5.676) − (−2.857) = 2.09 ± 0.01 eV. It becomes 2.09 + (−1.17) − (−2.25) = 3.17 eV when O-rich and 2.09 + (−3.40) − (−3.63) = 2.33 eV when O-poor.

##### Charge −1

VASP printed this energy after each step of the relaxation, in eV, and then these last iterations.

```
   1 F= -.14749644E+04 E0= -.14749644E+04  d E =-.289184E-26
   1 F= -.14758021E+04 E0= -.14758021E+04  d E =-.147580E+04
   2 F= -.14753203E+04 E0= -.14753203E+04  d E =-.147532E+04
   3 F= -.14761200E+04 E0= -.14761200E+04  d E =-.147612E+04
   4 F= -.14757768E+04 E0= -.14757768E+04  d E =-.147578E+04
   5 F= -.14762738E+04 E0= -.14762738E+04  d E =-.147627E+04
   6 F= -.14763321E+04 E0= -.14763321E+04  d E =-.147633E+04
   7 F= -.14764219E+04 E0= -.14764219E+04  d E =-.147642E+04
   8 F= -.14764311E+04 E0= -.14764311E+04  d E =-.147643E+04
   9 F= -.14765659E+04 E0= -.14765659E+04  d E =-.147657E+04
  10 F= -.14759282E+04 E0= -.14759282E+04  d E =-.147593E+04
  11 F= -.14768176E+04 E0= -.14768176E+04  d E =-.147682E+04
  12 F= -.14767783E+04 E0= -.14767783E+04  d E =-.147678E+04
  13 F= -.14771208E+04 E0= -.14771208E+04  d E =-.147712E+04
  14 F= -.14769952E+04 E0= -.14769952E+04  d E =-.147700E+04
  15 F= -.14772347E+04 E0= -.14772347E+04  d E =-.147723E+04
  16 F= -.14770451E+04 E0= -.14770451E+04  d E =-.147705E+04
  17 F= -.14771823E+04 E0= -.14771823E+04  d E =-.147718E+04
  18 F= -.14772884E+04 E0= -.14772884E+04  d E =-.147729E+04
  19 F= -.14772900E+04 E0= -.14772900E+04  d E =-.147729E+04
  20 F= -.14772477E+04 E0= -.14772477E+04  d E =-.147725E+04
  21 F= -.14773188E+04 E0= -.14773188E+04  d E =-.147732E+04
  22 F= -.14772793E+04 E0= -.14772793E+04  d E =-.147728E+04
  23 F= -.14773309E+04 E0= -.14773309E+04  d E =-.147733E+04
  24 F= -.14773089E+04 E0= -.14773089E+04  d E =-.147731E+04
  25 F= -.14773341E+04 E0= -.14773341E+04  d E =-.147733E+04
  26 F= -.14773274E+04 E0= -.14773274E+04  d E =-.147733E+04
  27 F= -.14773322E+04 E0= -.14773322E+04  d E =-.147733E+04
  28 F= -.14773187E+04 E0= -.14773187E+04  d E =-.147732E+04
  29 F= -.14773277E+04 E0= -.14773277E+04  d E =-.147733E+04
  30 F= -.14772871E+04 E0= -.14772871E+04  d E =-.147729E+04
   1 F= -.14773276E+04 E0= -.14773276E+04  d E =-.109390E-18

       N       E                     dE             d eps       ncg     rms          rms(c)
...
DAV:   5    -0.147734286441E+04    0.18439E-01   -0.24771E-01   832   0.114E+00    0.823E-01
DAV:   6    -0.147733561311E+04    0.72513E-02   -0.55115E-02   840   0.601E-01    0.438E-01
DAV:   7    -0.147732946948E+04    0.61436E-02   -0.13356E-02   840   0.372E-01    0.162E-01
DAV:   8    -0.147732769317E+04    0.17763E-02   -0.10746E-02   952   0.376E-01    0.162E-01
DAV:   9    -0.147732773583E+04   -0.42665E-04   -0.74231E-03   832   0.196E-01    0.130E-01
DAV:  10    -0.147732758736E+04    0.14847E-03   -0.65396E-04   520   0.575E-02
   1 F= -.14773276E+04 E0= -.14773276E+04  d E =-.109390E-18

  free  energy   TOTEN  =     -1477.32758736 eV
  energy  without entropy=    -1477.32758736  energy(sigma->0) =    -1477.32758736
```

It has 2 electrons more than the nominal charges would give. It started from the neutral state's atoms. In 32 steps F fell by 2.36 eV, E0 ended at −1477.3276 eV, and the largest force ended at 0.198 eV/Å. Its electrons are even in number, and this run had no unpaired spins. The relaxation and the second sampling of k took 65 min of wall time on 16 CPU cores.

Its atoms are O 1 to 71, F 72, P 73 to 96, K 97 to 104, Rb 105 to 112 and Tl 113 to 120. These are the relaxed atoms nearest to the defect, and any others that moved far.

| Atom | From the defect (Å) | Offset x, y, z (Å) | Moved (Å) |
|---|---|---|---|
| F72 (the defect's) | 0.00 | 0.00 0.00 0.00 | 0.57 |
| P81 | 1.66 | 0.02 −1.42 0.87 | 0.72 |
| O25 | 2.37 | 1.66 −1.18 1.21 | 0.21 |
| O17 | 2.45 | −0.07 −2.44 −0.23 | 1.18 |
| O1 | 2.81 | −0.49 2.44 1.29 | 0.13 |
| O28 | 2.95 | −0.77 0.41 2.82 | 0.97 |
| K100 | 2.99 | 2.06 2.17 −0.07 | 0.28 |
| Tl116 | 3.05 | −1.11 1.61 −2.34 | 0.06 |
| K99 | 3.21 | −2.97 −1.16 −0.30 | 0.04 |
| P84 | 3.23 | −0.01 1.71 2.74 | 0.34 |
| O29 | 3.27 | −2.81 1.53 0.71 | 0.09 |
| O32 | 3.33 | 1.48 1.61 2.51 | 0.26 |
| Rb107 | 3.47 | 1.36 −2.00 −2.48 | 0.13 |
| P73 | 3.48 | −1.96 2.76 0.80 | 0.12 |
| O35 | 4.68 | −0.41 2.66 3.83 | 0.82 |

VASP's levels round the last filled one were these, in eV.

```
 k-point     1 :       0.2300    0.2700   -0.2500
  band No.  band energies     occupation
    380      -0.1351      2.00000
    381      -0.0407      2.00000
    382       0.0193      2.00000
    383       0.0896      2.00000
    384       0.4103      2.00000
    385       1.1048      2.00000
    386       5.1742      0.00000
    387       5.3444      0.00000
    388       5.4702      0.00000
    389       5.5261      0.00000
    390       5.6590      0.00000
    391       5.7386      0.00000
```

The mean potential at the atoms differs from the perfect cell's so that −0.045 eV is added to each, and the perfect cell's highest filled level, −0.106 eV, is taken away. The shares are from VASP's projections on the atoms.

| Band | Level (eV) | Filling | Atoms spanned | Largest shares |
|---|---|---|---|---|
| 383 | 0.15 | 1.00 | 7.6 | Tl113 31%, O44 10%, O17 10% |
| 384 | 0.47 | 1.00 | 5.5 | O32 26%, O35 26%, O28 20% |
| 385 | 1.17 | 1.00 | 6.7 | P81 22%, O28 20%, O17 19% |
| 386 | 5.24 | 0.00 | 9.3 | Tl114 25%, P81 17%, O17 7% |

VASP's potentials at the atoms were these, in eV.

```
       1 -78.3693       2 -79.2180       3 -79.1848       4 -78.9917       5 -77.0050
       6 -77.0875       7 -77.1241       8 -77.0914       9 -76.9713      10 -77.0863
      11 -76.9112      12 -77.0830      13 -79.2087      14 -79.2816      15 -79.2959
      16 -79.0615      17 -76.7098      18 -77.0751      19 -77.0306      20 -77.2244
      21 -76.7997      22 -77.0636      23 -77.1521      24 -76.9486      25 -78.5609
      26 -79.2796      27 -79.2335      28 -76.1658      29 -76.8294      30 -77.2416
      31 -77.2790      32 -76.1505      33 -77.0306      34 -77.1375      35 -75.8789
      36 -79.1749      37 -79.2219      38 -79.2450      39 -79.1818      40 -77.0556
      41 -77.0398      42 -77.1107      43 -77.0558      44 -77.0553      45 -77.0074
      46 -77.0381      47 -77.0433      48 -79.0520      49 -79.2926      50 -79.2835
      51 -79.2565      52 -77.1970      53 -77.0425      54 -77.0219      55 -77.0179
      56 -77.0229      57 -77.0694      58 -77.1534      59 -77.1589      60 -79.2948
      61 -79.2834      62 -79.2133      63 -79.2416      64 -77.1683      65 -77.1141
      66 -77.0923      67 -76.9027      68 -77.0989      69 -77.0929      70 -77.1002
      71 -76.9889      72 -83.4262      73 -91.8923      74 -92.1968      75 -92.1002
      76 -92.1855      77 -92.0037      78 -92.1745      79 -92.3138      80 -91.9700
      81 -90.8474      82 -92.2371      83 -92.2341      84 -90.7434      85 -92.2031
      86 -92.1451      87 -92.1518      88 -92.1028      89 -92.1628      90 -92.1992
      91 -92.2469      92 -92.2730      93 -92.2417      94 -92.2123      95 -92.2138
      96 -92.0866      97 -14.4311      98 -14.1361      99 -14.4587     100 -14.2258
     101 -14.4584     102 -14.2708     103 -14.2286     104 -14.0924     105 -14.6681
     106 -14.6693     107 -14.3058     108 -14.7358     109 -14.3316     110 -14.4596
     111 -14.6458     112 -14.4257     113 -92.4520     114 -92.5861     115 -92.4670
     116 -92.8163     117 -92.6038     118 -92.7820     119 -92.5724     120 -92.7084
```

The point-charge model gives +0.218 eV for the images. Beyond 6.27 Å the 52 far atoms' potentials differ from the model's by −0.003 V, with a scatter of 0.071 V. So E_corr = 0.218 − (−1)(−0.003) = +0.214 eV.

E_defect − E_perfect = −1477.3276 − (−1484.4159) = 7.088 eV.

With the second sampling of k the same atoms gave this.

```
   1 F= -.14773101E+04 E0= -.14773101E+04  d E =-.114265E-21
```

There the difference is −1477.3101 − (−1484.3995) = 7.089 eV. The error bar is √(0.001² + 0.071² + 0.013²), which is rounded to 0.07 eV.

Against the pure elements, with E_F = 0, E_f = 7.088 + (0.214) + (−5.676) − (−2.857) + (−1)(−0.576) = 5.06 ± 0.07 eV. It becomes 5.06 + (−1.17) − (−2.25) = 6.13 eV when O-rich and 5.06 + (−3.40) − (−3.63) = 5.30 eV when O-poor.

##### Its transition levels

Its lowest states cross where E_F = (5.06 − (−2.20))/2 = 3.63 eV, from +1 to −1.

#### The Ba-on-Tl substitute, on site Tl4

##### Charge +1

VASP printed this energy after each step of the relaxation, in eV, and then these last iterations.

```
   1 F= -.14644415E+04 E0= -.14644415E+04  d E =-.980524E-14
   1 F= -.14626820E+04 E0= -.14626820E+04  d E =-.146268E+04
   2 F= -.14647264E+04 E0= -.14647264E+04  d E =-.146473E+04
   3 F= -.14642229E+04 E0= -.14642229E+04  d E =-.146422E+04
   4 F= -.14648622E+04 E0= -.14648622E+04  d E =-.146486E+04
   5 F= -.14646807E+04 E0= -.14646807E+04  d E =-.146468E+04
   6 F= -.14648986E+04 E0= -.14648986E+04  d E =-.146490E+04
   7 F= -.14648216E+04 E0= -.14648216E+04  d E =-.146482E+04
   8 F= -.14649321E+04 E0= -.14649321E+04  d E =-.146493E+04
   9 F= -.14648695E+04 E0= -.14648695E+04  d E =-.146487E+04
  10 F= -.14649375E+04 E0= -.14649375E+04  d E =-.146494E+04
  11 F= -.14649124E+04 E0= -.14649124E+04  d E =-.146491E+04
  12 F= -.14649337E+04 E0= -.14649337E+04  d E =-.146493E+04
  13 F= -.14649333E+04 E0= -.14649333E+04  d E =-.146493E+04
  14 F= -.14649202E+04 E0= -.14649202E+04  d E =-.146492E+04
  15 F= -.14649146E+04 E0= -.14649146E+04  d E =-.146491E+04
   1 F= -.14649146E+04 E0= -.14649146E+04  d E =-.589369E-37
   1 F= -.14649376E+04 E0= -.14649376E+04  d E =-.297282E-42

       N       E                     dE             d eps       ncg     rms          rms(c)
...
DAV:   4    -0.146495067063E+04    0.14027E-01   -0.64290E-01   864   0.161E+00    0.937E-01
DAV:   5    -0.146494359100E+04    0.70796E-02   -0.65364E-02   840   0.571E-01    0.575E-01
DAV:   6    -0.146494025855E+04    0.33325E-02   -0.28197E-02   824   0.362E-01    0.269E-01
DAV:   7    -0.146493878318E+04    0.14754E-02   -0.96754E-03   832   0.259E-01    0.148E-01
DAV:   8    -0.146493751879E+04    0.12644E-02   -0.73380E-03   984   0.334E-01    0.764E-02
DAV:   9    -0.146493762762E+04   -0.10883E-03   -0.22271E-03   808   0.889E-02
   1 F= -.14649376E+04 E0= -.14649376E+04  d E =-.297282E-42

  free  energy   TOTEN  =     -1464.93762762 eV
  energy  without entropy=    -1464.93762762  energy(sigma->0) =    -1464.93762762
```

At this charge every ion could keep its nominal one. It started from the perfect crystal's positions, slightly shaken. In 18 steps F fell by 0.50 eV, E0 ended at −1464.9376 eV, and the largest force ended at 0.248 eV/Å. Its electrons are even in number, and this run had no unpaired spins. The relaxation and the second sampling of k took 40 min of wall time on 16 CPU cores.

Its atoms are O 1 to 72, P 73 to 96, K 97 to 104, Rb 105 to 112, Ba 113 and Tl 114 to 120. These are the relaxed atoms nearest to the defect, and any others that moved far.

| Atom | From the defect (Å) | Offset x, y, z (Å) | Moved (Å) |
|---|---|---|---|
| Ba113 (the defect's) | 0.00 | 0.00 0.00 0.00 | 0.06 |
| O33 | 2.70 | 1.33 −1.43 1.86 | 0.10 |
| O30 | 2.72 | 0.69 0.43 −2.60 | 0.12 |
| O19 | 2.72 | −0.24 −2.51 −1.02 | 0.09 |
| O71 | 2.74 | 1.88 2.00 0.12 | 0.19 |
| O31 | 2.77 | −2.43 0.83 −1.06 | 0.15 |
| O9 | 2.83 | −0.95 1.95 1.81 | 0.15 |
| O15 | 3.13 | 2.74 −0.29 −1.48 | 0.05 |
| P79 | 3.41 | −3.21 −0.44 −1.07 | 0.06 |
| O23 | 3.42 | −3.17 −1.27 0.16 | 0.12 |
| P73 | 3.42 | −1.00 1.15 3.07 | 0.06 |
| O29 | 3.48 | −1.72 −0.15 3.02 | 0.11 |
| P82 | 3.52 | 2.17 0.59 −2.71 | 0.06 |
| O63 | 3.61 | 0.49 3.26 −1.48 | 0.04 |

VASP's levels round the last filled one were these, in eV.

```
 k-point     1 :       0.2300    0.2700   -0.2500
  band No.  band energies     occupation
    377      -0.4252      2.00000
    378      -0.3577      2.00000
    379      -0.2461      2.00000
    380      -0.2056      2.00000
    381      -0.1830      2.00000
    382      -0.0895      2.00000
    383       5.3284      0.00000
    384       5.4953      0.00000
    385       5.5812      0.00000
    386       5.6194      0.00000
    387       5.6986      0.00000
    388       5.7948      0.00000
```

The mean potential at the atoms differs from the perfect cell's so that +0.017 eV is added to each, and the perfect cell's highest filled level, −0.106 eV, is taken away. The shares are from VASP's projections on the atoms.

| Band | Level (eV) | Filling | Atoms spanned | Largest shares |
|---|---|---|---|---|
| 382 | 0.03 | 1.00 | 11.8 | Tl120 19%, Tl114 13%, O45 10% |
| 383 | 5.45 | 0.00 | 24 | Tl118 9%, Tl116 8%, Tl117 7% |

VASP's potentials at the atoms were these, in eV.

```
       1 -79.2431       2 -79.1717       3 -79.1406       4 -79.2985       5 -76.9728
       6 -76.9431       7 -76.9627       8 -77.1345       9 -77.3607      10 -76.9396
      11 -77.0239      12 -77.0053      13 -79.1374      14 -79.2096      15 -79.2883
      16 -79.1654      17 -77.1651      18 -76.8768      19 -77.2403      20 -77.0690
      21 -76.9689      22 -77.0236      23 -77.1472      24 -77.0384      25 -79.2512
      26 -79.1201      27 -79.0929      28 -79.2250      29 -77.2482      30 -77.3358
      31 -77.2929      32 -77.0019      33 -77.3645      34 -77.0967      35 -76.9993
      36 -77.0763      37 -79.1419      38 -79.1012      39 -79.1424      40 -79.1295
      41 -76.9691      42 -76.9546      43 -77.0552      44 -77.1804      45 -77.0543
      46 -76.9983      47 -76.9330      48 -77.0964      49 -79.1562      50 -79.1118
      51 -79.2863      52 -79.1417      53 -77.0918      54 -76.9775      55 -76.8823
      56 -77.0520      57 -76.9205      58 -76.9796      59 -77.0231      60 -77.0426
      61 -79.1290      62 -79.2941      63 -79.1951      64 -79.1395      65 -77.0725
      66 -77.0406      67 -77.0407      68 -76.9071      69 -76.9555      70 -77.0083
      71 -77.3618      72 -76.9454      73 -92.3489      74 -92.0577      75 -92.1905
      76 -92.1301      77 -92.0699      78 -92.1006      79 -92.2984      80 -92.1444
      81 -92.3033      82 -92.2777      83 -92.0636      84 -92.1273      85 -92.1331
      86 -92.0750      87 -92.0190      88 -92.2182      89 -92.0455      90 -92.0431
      91 -92.1309      92 -92.1158      93 -92.0979      94 -92.1241      95 -92.2652
      96 -92.0398      97 -14.1869      98 -14.0859      99 -14.1610     100 -14.1811
     101 -14.4053     102 -14.2157     103 -14.0913     104 -14.1272     105 -14.5453
     106 -14.4885     107 -14.5232     108 -14.5801     109 -14.5366     110 -14.4196
     111 -14.4572     112 -14.6507     113 -42.3857     114 -92.5968     115 -92.6331
     116 -92.6919     117 -92.6891     118 -92.6364     119 -92.6324     120 -92.4984
```

The point-charge model gives +0.218 eV for the images. Beyond 6.27 Å the 54 far atoms' potentials differ from the model's by +0.028 V, with a scatter of 0.041 V. So E_corr = 0.218 − (+1)(0.028) = +0.190 eV.

E_defect − E_perfect = −1464.9376 − (−1484.4159) = 19.478 eV.

With the second sampling of k the same atoms gave this.

```
   1 F= -.14649200E+04 E0= -.14649200E+04  d E =-.990207E-17
```

There the difference is −1464.9200 − (−1484.3995) = 19.479 eV. The error bar is √(0.001² + 0.041² + 0.006²), which is rounded to 0.04 eV.

Against the pure elements, with E_F = 0, E_f = 19.478 + (0.190) + (−52.815) − (−26.195) + (+1)(−0.576) = −7.53 ± 0.04 eV. It becomes −7.53 + (−1.49) − (−4.41) = −4.61 eV when O-rich and −7.53 + (−0.11) − (−2.19) = −5.45 eV when O-poor.

##### Charge 0

VASP printed this energy after each step of the relaxation, in eV, and then these last iterations.

```
   1 F= -.14582941E+04 E0= -.14582941E+04  d E =-.873934E-06  mag=     1.0014
   1 F= -.14581342E+04 E0= -.14581342E+04  d E =-.145813E+04  mag=     1.0000
   2 F= -.14589393E+04 E0= -.14589393E+04  d E =-.145894E+04  mag=     0.9999
   3 F= -.14584581E+04 E0= -.14584581E+04  d E =-.145846E+04  mag=     0.9999
   4 F= -.14593665E+04 E0= -.14593665E+04  d E =-.145937E+04  mag=     1.0000
   5 F= -.14586028E+04 E0= -.14586028E+04  d E =-.145860E+04  mag=     1.0000
   6 F= -.14595399E+04 E0= -.14595399E+04  d E =-.145954E+04  mag=     1.0000
   7 F= -.14593456E+04 E0= -.14593456E+04  d E =-.145935E+04  mag=     1.0000
   8 F= -.14596551E+04 E0= -.14596551E+04  d E =-.145966E+04  mag=     1.0000
   9 F= -.14593960E+04 E0= -.14593960E+04  d E =-.145940E+04  mag=     1.0001
  10 F= -.14597167E+04 E0= -.14597167E+04  d E =-.145972E+04  mag=     1.0000
  11 F= -.14597691E+04 E0= -.14597691E+04  d E =-.145977E+04  mag=     1.0000
  12 F= -.14597240E+04 E0= -.14597240E+04  d E =-.145972E+04  mag=     1.0000
  13 F= -.14598223E+04 E0= -.14598223E+04  d E =-.145982E+04  mag=     1.0000
  14 F= -.14598864E+04 E0= -.14598864E+04  d E =-.145989E+04  mag=     1.0000
  15 F= -.14598534E+04 E0= -.14598534E+04  d E =-.145985E+04  mag=     1.0000
  16 F= -.14599265E+04 E0= -.14599265E+04  d E =-.145993E+04  mag=     1.0000
  17 F= -.14599564E+04 E0= -.14599564E+04  d E =-.145996E+04  mag=     1.0000
  18 F= -.14599120E+04 E0= -.14599120E+04  d E =-.145991E+04  mag=     1.0000
  19 F= -.14599736E+04 E0= -.14599736E+04  d E =-.145997E+04  mag=     1.0000
  20 F= -.14599165E+04 E0= -.14599165E+04  d E =-.145992E+04  mag=     1.0000
  21 F= -.14599881E+04 E0= -.14599881E+04  d E =-.145999E+04  mag=     1.0000
  22 F= -.14599643E+04 E0= -.14599643E+04  d E =-.145996E+04  mag=     1.0000
  23 F= -.14599928E+04 E0= -.14599928E+04  d E =-.145999E+04  mag=     1.0000
  24 F= -.14599811E+04 E0= -.14599811E+04  d E =-.145998E+04  mag=     1.0000
  25 F= -.14599908E+04 E0= -.14599908E+04  d E =-.145999E+04  mag=     1.0000
  26 F= -.14599669E+04 E0= -.14599669E+04  d E =-.145997E+04  mag=     1.0000
  27 F= -.14599926E+04 E0= -.14599926E+04  d E =-.145999E+04  mag=     1.0000
  28 F= -.14599831E+04 E0= -.14599831E+04  d E =-.145998E+04  mag=     1.0000
   1 F= -.14599831E+04 E0= -.14599831E+04  d E =-.547706E-24  mag=     1.0000

       N       E                     dE             d eps       ncg     rms          rms(c)
DAV:   1    -0.145998315055E+04   -0.14600E+04   -0.47632E-04  1056   0.875E-02    0.286E-02
DAV:   2    -0.145998314374E+04    0.68044E-05   -0.21536E-04   864   0.337E-02    0.243E-02
DAV:   3    -0.145998313553E+04    0.82152E-05   -0.94518E-05   816   0.219E-02    0.135E-02
DAV:   4    -0.145998313406E+04    0.14652E-05   -0.20181E-05   816   0.125E-02
   1 F= -.14599831E+04 E0= -.14599831E+04  d E =-.547706E-24  mag=     1.0000

  free  energy   TOTEN  =     -1459.98313406 eV
  energy  without entropy=    -1459.98313406  energy(sigma->0) =    -1459.98313406
```

It has 1 electron more than the nominal charges would give. It started from PET-MAD's structure, with the bonds round one or two ions bent to hold the extra charge, slightly shaken. In 30 steps F fell by 1.69 eV, E0 ended at −1459.9831 eV, and the largest force ended at 0.426 eV/Å. The cell's moment is 1.00 μB. The relaxation and the second sampling of k took 85 min of wall time on 16 CPU cores.

Its atoms are O 1 to 72, P 73 to 96, K 97 to 104, Rb 105 to 112, Ba 113 and Tl 114 to 120. These are the relaxed atoms nearest to the defect, and any others that moved far or hold much spin, with the moments that VASP found in their spheres.

| Atom | From the defect (Å) | Offset x, y, z (Å) | Moved (Å) | Moment (μB) |
|---|---|---|---|---|
| Ba113 (the defect's) | 0.00 | 0.00 0.00 0.00 | 0.07 | 0.00 |
| O30 | 2.69 | 0.69 0.49 −2.55 | 0.18 | 0.00 |
| O33 | 2.69 | 1.54 −1.35 1.76 | 0.22 | 0.00 |
| O19 | 2.73 | −0.19 −2.50 −1.07 | 0.07 | 0.00 |
| O71 | 2.77 | 1.87 2.04 0.17 | 0.17 | 0.00 |
| O31 | 2.79 | −2.44 0.86 −1.04 | 0.13 | 0.00 |
| O9 | 2.88 | −0.85 2.10 1.78 | 0.19 | 0.00 |
| O15 | 3.10 | 2.73 −0.26 −1.45 | 0.08 | 0.00 |
| O29 | 3.20 | −1.51 −0.11 2.82 | 0.39 | 0.00 |
| P73 | 3.35 | −0.87 1.22 2.99 | 0.19 | 0.00 |
| O23 | 3.38 | −3.13 −1.27 0.15 | 0.17 | 0.00 |
| P79 | 3.39 | −3.19 −0.43 −1.07 | 0.08 | 0.00 |
| P82 | 3.51 | 2.18 0.65 −2.67 | 0.09 | 0.00 |
| O63 | 3.62 | 0.49 3.30 −1.42 | 0.09 | 0.00 |
| O28 | 4.51 | 0.98 −1.29 4.21 | 0.32 | 0.01 |
| O32 | 5.34 | 2.81 0.40 4.52 | 0.32 | 0.00 |
| O36 | 5.97 | 0.65 0.50 5.91 | 0.34 | 0.00 |
| Tl116 | 6.13 | −1.97 −1.03 5.71 | 0.60 | 0.14 |
| O20 | 6.64 | −2.82 −3.49 4.89 | 0.32 | 0.00 |
| Tl115 | 6.89 | −0.19 −3.81 5.74 | 0.29 | 0.12 |

These pairs are much closer than any of their kind in the perfect crystal: Tl–Tl at 3.30 Å.

VASP's levels round the last filled one were these, in eV.

```
 spin component 1
 k-point     1 :       0.2300    0.2700   -0.2500
  band No.  band energies     occupation
    378      -0.3342      1.00000
    379      -0.2438      1.00000
    380      -0.1851      1.00000
    381      -0.1456      1.00000
    382      -0.0927      1.00000
    383       4.4490      1.00000
    384       5.3785      0.00000
    385       5.5037      0.00000
    386       5.5781      0.00000
    387       5.6219      0.00000
    388       5.7486      0.00000
    389       5.8148      0.00000
 spin component 2
 k-point     1 :       0.2300    0.2700   -0.2500
  band No.  band energies     occupation
    377      -0.4065      1.00000
    378      -0.3156      1.00000
    379      -0.2350      1.00000
    380      -0.1587      1.00000
    381      -0.1179      1.00000
    382       0.0134      1.00000
    383       5.3363      0.00000
    384       5.4298      0.00000
    385       5.5677      0.00000
    386       5.6306      0.00000
    387       5.6837      0.00000
    388       5.8103      0.00000
```

The mean potential at the atoms differs from the perfect cell's so that +0.034 eV is added to each, and the perfect cell's highest filled level, −0.106 eV, is taken away. The shares are from VASP's projections on the atoms.

| Spin | Band | Level (eV) | Filling | Atoms spanned | Largest shares |
|---|---|---|---|---|---|
| up | 383 | 4.59 | 1.00 | 3.6 | Tl116 40%, Tl115 34%, O28 3% |
| up | 384 | 5.52 | 0.00 | 22.7 | Tl118 13%, Tl119 10%, Tl114 6% |
| down | 382 | 0.15 | 1.00 | 7.6 | Tl116 30%, Tl115 14%, O20 9% |
| down | 383 | 5.48 | 0.00 | 14.8 | Tl115 16%, Tl116 16%, Tl114 8% |

E_defect − E_perfect = −1459.9831 − (−1484.4159) = 24.433 eV.

With the second sampling of k the same atoms gave this.

```
   1 F= -.14599658E+04 E0= -.14599658E+04  d E =-.138165E-16  mag=     1.0000
```

There the difference is −1459.9658 − (−1484.3995) = 24.434 eV. The error bar is √(0.001² + 0.016²), which is rounded to 0.02 eV.

Against the pure elements, with E_F = 0, E_f = 24.433 + (−52.815) − (−26.195) = −2.19 ± 0.02 eV. It becomes −2.19 + (−1.49) − (−4.41) = 0.73 eV when O-rich and −2.19 + (−0.11) − (−2.19) = −0.11 eV when O-poor.

##### Charge −1

VASP printed this energy after each step of the relaxation, in eV, and then these last iterations.

```
   1 F= -.14545913E+04 E0= -.14545912E+04  d E =-.719661E-04
   1 F= -.14536763E+04 E0= -.14536763E+04  d E =-.145368E+04
   2 F= -.14546530E+04 E0= -.14546530E+04  d E =-.145465E+04
   3 F= -.14545575E+04 E0= -.14545575E+04  d E =-.145456E+04
   4 F= -.14547213E+04 E0= -.14547213E+04  d E =-.145472E+04
   5 F= -.14545780E+04 E0= -.14545780E+04  d E =-.145458E+04
   6 F= -.14547596E+04 E0= -.14547596E+04  d E =-.145476E+04
   7 F= -.14547153E+04 E0= -.14547153E+04  d E =-.145472E+04
   8 F= -.14547793E+04 E0= -.14547793E+04  d E =-.145478E+04
   9 F= -.14547586E+04 E0= -.14547586E+04  d E =-.145476E+04
  10 F= -.14547907E+04 E0= -.14547907E+04  d E =-.145479E+04
  11 F= -.14547882E+04 E0= -.14547882E+04  d E =-.145479E+04
  12 F= -.14547891E+04 E0= -.14547891E+04  d E =-.145479E+04
  13 F= -.14547828E+04 E0= -.14547828E+04  d E =-.145478E+04
  14 F= -.14547954E+04 E0= -.14547954E+04  d E =-.145480E+04
  15 F= -.14547653E+04 E0= -.14547653E+04  d E =-.145477E+04
  16 F= -.14548077E+04 E0= -.14548077E+04  d E =-.145481E+04
  17 F= -.14548201E+04 E0= -.14548201E+04  d E =-.145482E+04
  18 F= -.14548350E+04 E0= -.14548350E+04  d E =-.145484E+04
  19 F= -.14548613E+04 E0= -.14548613E+04  d E =-.145486E+04
  20 F= -.14547861E+04 E0= -.14547861E+04  d E =-.145479E+04
  21 F= -.14549596E+04 E0= -.14549596E+04  d E =-.145496E+04
  22 F= -.14549308E+04 E0= -.14549308E+04  d E =-.145493E+04
  23 F= -.14550286E+04 E0= -.14550286E+04  d E =-.145503E+04
  24 F= -.14549580E+04 E0= -.14549580E+04  d E =-.145496E+04
  25 F= -.14550595E+04 E0= -.14550595E+04  d E =-.145506E+04
  26 F= -.14550091E+04 E0= -.14550091E+04  d E =-.145501E+04
  27 F= -.14550840E+04 E0= -.14550840E+04  d E =-.145508E+04
  28 F= -.14550427E+04 E0= -.14550427E+04  d E =-.145504E+04
  29 F= -.14550921E+04 E0= -.14550921E+04  d E =-.145509E+04
  30 F= -.14550701E+04 E0= -.14550701E+04  d E =-.145507E+04
  31 F= -.14551025E+04 E0= -.14551025E+04  d E =-.145510E+04
  32 F= -.14550815E+04 E0= -.14550815E+04  d E =-.145508E+04
  33 F= -.14551013E+04 E0= -.14551013E+04  d E =-.145510E+04
  34 F= -.14550989E+04 E0= -.14550989E+04  d E =-.145510E+04
  35 F= -.14550948E+04 E0= -.14550948E+04  d E =-.145509E+04
  36 F= -.14550928E+04 E0= -.14550928E+04  d E =-.145509E+04
  37 F= -.14550867E+04 E0= -.14550867E+04  d E =-.145509E+04
  38 F= -.14550782E+04 E0= -.14550782E+04  d E =-.145508E+04
   1 F= -.14550781E+04 E0= -.14550781E+04  d E =-.173162E-20
   1 F= -.14551025E+04 E0= -.14551025E+04  d E =-.898498E-16

       N       E                     dE             d eps       ncg     rms          rms(c)
...
DAV:   7    -0.145510849168E+04    0.10956E-01   -0.63690E-02   832   0.645E-01    0.361E-01
DAV:   8    -0.145510260783E+04    0.58839E-02   -0.38636E-02  1104   0.800E-01    0.215E-01
DAV:   9    -0.145510305713E+04   -0.44930E-03   -0.12784E-02   832   0.232E-01    0.197E-01
DAV:  10    -0.145510299841E+04    0.58715E-04   -0.34477E-03   792   0.118E-01    0.174E-01
DAV:  11    -0.145510260179E+04    0.39662E-03   -0.92159E-04   600   0.103E-01    0.567E-02
DAV:  12    -0.145510247623E+04    0.12556E-03   -0.12906E-03   728   0.108E-01
   1 F= -.14551025E+04 E0= -.14551025E+04  d E =-.898498E-16

  free  energy   TOTEN  =     -1455.10247623 eV
  energy  without entropy=    -1455.10247623  energy(sigma->0) =    -1455.10247623
```

It has 2 electrons more than the nominal charges would give. It started from the neutral state's atoms. In 41 steps F fell by 0.51 eV, E0 ended at −1455.1025 eV, and the largest force ended at 0.187 eV/Å. Its electrons are even in number, and this run had no unpaired spins. The relaxation and the second sampling of k took 68 min of wall time on 16 CPU cores.

Its atoms are O 1 to 72, P 73 to 96, K 97 to 104, Rb 105 to 112, Ba 113 and Tl 114 to 120. These are the relaxed atoms nearest to the defect, and any others that moved far.

| Atom | From the defect (Å) | Offset x, y, z (Å) | Moved (Å) |
|---|---|---|---|
| Ba113 (the defect's) | 0.00 | 0.00 0.00 0.00 | 0.06 |
| O33 | 2.65 | 1.76 −1.08 1.67 | 0.64 |
| O30 | 2.71 | 0.73 0.44 −2.57 | 0.14 |
| O19 | 2.72 | −0.21 −2.50 −1.05 | 0.16 |
| O71 | 2.75 | 1.86 2.02 0.11 | 0.15 |
| O31 | 2.81 | −2.46 0.82 −1.07 | 0.12 |
| O9 | 2.87 | −0.87 2.06 1.78 | 0.21 |
| O15 | 3.15 | 2.77 −0.30 −1.46 | 0.06 |
| O29 | 3.20 | −1.45 −0.15 2.85 | 0.43 |
| P73 | 3.34 | −0.85 1.20 3.00 | 0.24 |
| O23 | 3.39 | −3.13 −1.29 0.17 | 0.17 |
| P79 | 3.41 | −3.21 −0.47 −1.07 | 0.08 |
| P82 | 3.54 | 2.21 0.59 −2.69 | 0.07 |
| O63 | 3.65 | 0.54 3.27 −1.53 | 0.11 |
| O1 | 3.65 | 0.71 1.10 3.41 | 0.35 |
| P81 | 3.80 | 1.58 −2.03 2.80 | 0.56 |
| K100 | 4.12 | 3.60 0.80 1.85 | 0.43 |
| O17 | 4.13 | 0.66 −3.17 2.57 | 0.76 |
| O28 | 4.42 | 1.08 −1.26 4.10 | 0.51 |
| P84 | 4.80 | 1.42 0.23 4.58 | 0.44 |
| O25 | 5.12 | 3.03 −2.56 3.24 | 0.40 |
| O32 | 5.30 | 2.88 0.46 4.43 | 0.50 |
| O36 | 5.95 | 0.76 0.45 5.88 | 0.46 |
| Tl116 | 6.18 | −1.63 −1.37 5.79 | 1.02 |

These pairs are much closer than any of their kind in the perfect crystal: Tl–Tl at 3.19 Å and Tl–Tl at 3.23 Å.

VASP's levels round the last filled one were these, in eV.

```
 k-point     1 :       0.2300    0.2700   -0.2500
  band No.  band energies     occupation
    378      -0.3706      2.00000
    379      -0.2342      2.00000
    380      -0.1807      2.00000
    381      -0.1224      2.00000
    382       0.2154      2.00000
    383       4.5434      2.00000
    384       5.3126      0.00000
    385       5.3775      0.00000
    386       5.4897      0.00000
    387       5.5955      0.00000
    388       5.7012      0.00000
    389       5.8824      0.00000
```

The mean potential at the atoms differs from the perfect cell's so that +0.054 eV is added to each, and the perfect cell's highest filled level, −0.106 eV, is taken away. The shares are from VASP's projections on the atoms.

| Band | Level (eV) | Filling | Atoms spanned | Largest shares |
|---|---|---|---|---|
| 382 | 0.37 | 1.00 | 6.1 | Tl116 33%, Tl115 17%, O58 10% |
| 383 | 4.70 | 1.00 | 4.6 | Tl115 33%, Tl116 24%, Tl114 22% |
| 384 | 5.47 | 0.00 | 17.7 | Tl115 15%, Tl118 10%, Tl114 9% |

VASP's potentials at the atoms were these, in eV.

```
       1 -79.3709       2 -79.2429       3 -79.3115       4 -79.3942       5 -77.0083
       6 -77.0815       7 -76.9570       8 -76.6959       9 -77.4345      10 -77.0140
      11 -76.9416      12 -76.8904      13 -79.1411      14 -79.3741      15 -79.3705
      16 -79.2603      17 -77.2105      18 -77.0485      19 -77.3514      20 -77.0873
      21 -77.0549      22 -77.1361      23 -77.3695      24 -77.0825      25 -79.3112
      26 -79.1230      27 -79.1568      28 -79.3119      29 -77.3378      30 -77.4532
      31 -77.4925      32 -76.9382      33 -77.4070      34 -76.9712      35 -76.9196
      36 -77.1098      37 -79.0826      38 -79.2515      39 -79.2062      40 -79.0356
      41 -76.9558      42 -77.0328      43 -77.2533      44 -77.2555      45 -76.9225
      46 -77.0081      47 -77.0618      48 -77.2632      49 -79.3045      50 -79.2851
      51 -79.4236      52 -79.1790      53 -77.1250      54 -77.1410      55 -77.0259
      56 -77.0982      57 -77.0143      58 -76.9065      59 -77.0118      60 -77.1950
      61 -79.2775      62 -79.4022      63 -79.3117      64 -79.1684      65 -76.9186
      66 -77.1499      67 -77.1560      68 -76.6841      69 -77.1072      70 -77.0171
      71 -77.4675      72 -76.8951      73 -92.4812      74 -92.1761      75 -92.2513
      76 -91.9544      77 -92.1546      78 -92.2640      79 -92.5121      80 -92.2328
      81 -92.4002      82 -92.3094      83 -92.0675      84 -92.1893      85 -92.0407
      86 -92.1642      87 -92.1659      88 -92.3537      89 -92.1108      90 -92.0989
      91 -92.2167      92 -92.1889      93 -92.2002      94 -92.2006      95 -92.4104
      96 -91.9480      97 -14.2966      98 -14.2912      99 -14.3324     100 -13.8099
     101 -14.7060     102 -14.3216     103 -13.9948     104 -14.2437     105 -14.4419
     106 -14.6748     107 -14.6193     108 -14.6677     109 -14.4469     110 -14.5417
     111 -14.8107     112 -14.9081     113 -42.5149     114 -91.9963     115 -91.5894
     116 -91.6248     117 -92.6512     118 -92.7939     119 -92.5413     120 -92.6173
```

The point-charge model gives +0.218 eV for the images. Beyond 6.27 Å the 52 far atoms' potentials differ from the model's by −0.119 V, with a scatter of 0.232 V. So E_corr = 0.218 − (−1)(−0.119) = +0.098 eV.

E_defect − E_perfect = −1455.1025 − (−1484.4159) = 29.313 eV.

With the second sampling of k the same atoms gave this.

```
   1 F= -.14550756E+04 E0= -.14550756E+04  d E =-.985581E-20
```

There the difference is −1455.0756 − (−1484.3995) = 29.324 eV. The error bar is √(0.011² + 0.232² + 0.006²), which is rounded to 0.23 eV.

Against the pure elements, with E_F = 0, E_f = 29.313 + (0.098) + (−52.815) − (−26.195) + (−1)(−0.576) = 3.37 ± 0.23 eV. It becomes 3.37 + (−1.49) − (−4.41) = 6.29 eV when O-rich and 3.37 + (−0.11) − (−2.19) = 5.45 eV when O-poor.

##### Its transition levels

Its lowest states cross where E_F = (−2.19 − (−7.53))/1 = 5.34 eV, from +1 to 0 and E_F = (3.37 − (−2.19))/1 = 5.55 eV, from 0 to −1.

#### The Ba-on-Rb substitute, on site Rb2

##### Charge +1

VASP printed this energy after each step of the relaxation, in eV, and then these last iterations.

```
   1 F= -.15013479E+04 E0= -.15013479E+04  d E =-.655029E-24
   1 F= -.15004096E+04 E0= -.15004096E+04  d E =-.150041E+04
   2 F= -.15016814E+04 E0= -.15016814E+04  d E =-.150168E+04
   3 F= -.15008952E+04 E0= -.15008952E+04  d E =-.150090E+04
   4 F= -.15018201E+04 E0= -.15018201E+04  d E =-.150182E+04
   5 F= -.15016423E+04 E0= -.15016423E+04  d E =-.150164E+04
   6 F= -.15018907E+04 E0= -.15018907E+04  d E =-.150189E+04
   7 F= -.15017282E+04 E0= -.15017282E+04  d E =-.150173E+04
   8 F= -.15019443E+04 E0= -.15019443E+04  d E =-.150194E+04
   9 F= -.15018657E+04 E0= -.15018657E+04  d E =-.150187E+04
  10 F= -.15019568E+04 E0= -.15019568E+04  d E =-.150196E+04
  11 F= -.15019199E+04 E0= -.15019199E+04  d E =-.150192E+04
  12 F= -.15019648E+04 E0= -.15019648E+04  d E =-.150196E+04
  13 F= -.15019515E+04 E0= -.15019515E+04  d E =-.150195E+04
  14 F= -.15019614E+04 E0= -.15019614E+04  d E =-.150196E+04
  15 F= -.15019248E+04 E0= -.15019248E+04  d E =-.150192E+04
  16 F= -.15019595E+04 E0= -.15019595E+04  d E =-.150196E+04
  17 F= -.15019593E+04 E0= -.15019593E+04  d E =-.150196E+04
  18 F= -.15019478E+04 E0= -.15019478E+04  d E =-.150195E+04
  19 F= -.15019517E+04 E0= -.15019517E+04  d E =-.150195E+04
   1 F= -.15019517E+04 E0= -.15019517E+04  d E =-.186880E-11

       N       E                     dE             d eps       ncg     rms          rms(c)
DAV:   1    -0.150195165355E+04   -0.15020E+04   -0.16932E-04   440   0.577E-02    0.161E-02
DAV:   2    -0.150195165896E+04   -0.54023E-05   -0.11115E-04   424   0.213E-02    0.179E-02
DAV:   3    -0.150195165690E+04    0.20603E-05   -0.11334E-05   424   0.748E-03    0.161E-02
DAV:   4    -0.150195165099E+04    0.59085E-05   -0.12029E-05   424   0.138E-02
   1 F= -.15019517E+04 E0= -.15019517E+04  d E =-.186880E-11

  free  energy   TOTEN  =     -1501.95165099 eV
  energy  without entropy=    -1501.95165099  energy(sigma->0) =    -1501.95165099
```

At this charge every ion could keep its nominal one. It started from the perfect crystal's positions, slightly shaken. In 21 steps F fell by 0.60 eV, E0 ended at −1501.9516 eV, and the largest force ended at 0.333 eV/Å. Its electrons are even in number, and this run had no unpaired spins. The relaxation and the second sampling of k took 50 min of wall time on 16 CPU cores.

Its atoms are O 1 to 72, P 73 to 96, K 97 to 104, Rb 105 to 111, Ba 112 and Tl 113 to 120. These are the relaxed atoms nearest to the defect, and any others that moved far.

| Atom | From the defect (Å) | Offset x, y, z (Å) | Moved (Å) |
|---|---|---|---|
| Ba112 (the defect's) | 0.00 | 0.00 0.00 0.00 | 0.09 |
| O22 | 2.72 | −2.64 −0.66 −0.01 | 0.23 |
| O60 | 2.73 | 0.82 −1.85 −1.84 | 0.11 |
| O18 | 2.74 | 2.39 −0.79 1.08 | 0.07 |
| O19 | 2.78 | −0.80 −0.35 2.64 | 0.28 |
| O30 | 2.81 | −0.01 2.51 1.27 | 0.14 |
| O72 | 2.83 | −1.39 1.68 −1.80 | 0.15 |
| O2 | 3.13 | −0.94 −2.53 1.59 | 0.09 |
| O34 | 3.24 | 2.19 2.39 0.00 | 0.13 |
| P82 | 3.36 | 1.46 2.75 1.25 | 0.07 |
| P96 | 3.49 | −0.71 1.43 −3.11 | 0.04 |
| P75 | 3.58 | −1.55 −1.63 2.79 | 0.14 |
| O68 | 3.64 | 0.76 1.60 −3.19 | 0.05 |
| O64 | 3.68 | −1.12 −0.08 −3.51 | 0.02 |

VASP's levels round the last filled one were these, in eV.

```
 k-point     1 :       0.2300    0.2700   -0.2500
  band No.  band energies     occupation
    380      -0.2436      2.00000
    381      -0.1614      2.00000
    382      -0.1005      2.00000
    383      -0.0601      2.00000
    384      -0.0169      2.00000
    385       0.0386      2.00000
    386       5.3539      0.00000
    387       5.5525      0.00000
    388       5.5976      0.00000
    389       5.6899      0.00000
    390       5.7538      0.00000
    391       5.8460      0.00000
```

The mean potential at the atoms differs from the perfect cell's so that −0.098 eV is added to each, and the perfect cell's highest filled level, −0.106 eV, is taken away. The shares are from VASP's projections on the atoms.

| Band | Level (eV) | Filling | Atoms spanned | Largest shares |
|---|---|---|---|---|
| 385 | 0.05 | 1.00 | 16.2 | Tl120 18%, Tl113 8%, O35 8% |
| 386 | 5.36 | 0.00 | 21.1 | Tl115 12%, Tl118 11%, Tl119 8% |

VASP's potentials at the atoms were these, in eV.

```
       1 -79.0527       2 -79.1188       3 -79.1582       4 -79.0917       5 -76.8533
       6 -76.8656       7 -76.7701       8 -77.0484       9 -76.9942      10 -76.8363
      11 -76.9481      12 -76.9008      13 -79.0591      14 -79.1345      15 -79.0928
      16 -79.0359      17 -76.9242      18 -77.1514      19 -77.0997      20 -77.0349
      21 -76.7649      22 -77.1570      23 -76.8394      24 -76.9250      25 -79.0171
      26 -78.9872      27 -78.9348      28 -79.0488      29 -77.0044      30 -77.2385
      31 -76.8373      32 -76.8889      33 -76.8311      34 -77.0565      35 -76.8594
      36 -76.9178      37 -79.2006      38 -79.0347      39 -79.1022      40 -79.1314
      41 -76.8454      42 -76.8131      43 -76.8654      44 -77.0614      45 -76.9805
      46 -76.8369      47 -76.7768      48 -76.9625      49 -79.0276      50 -79.1271
      51 -79.0026      52 -79.1212      53 -77.0363      54 -76.9271      55 -76.7589
      56 -76.9931      57 -76.8071      58 -76.9497      59 -76.8833      60 -77.2830
      61 -79.1110      62 -79.2108      63 -79.0538      64 -79.1521      65 -76.9992
      66 -76.8413      67 -76.8833      68 -76.9724      69 -76.8958      70 -76.8132
      71 -76.9353      72 -77.1806      73 -92.0682      74 -91.9454      75 -92.0944
      76 -92.0545      77 -91.9114      78 -92.1247      79 -91.9590      80 -92.0192
      81 -91.9616      82 -92.2053      83 -91.9064      84 -91.9856      85 -92.0904
      86 -91.9407      87 -91.9140      88 -92.0679      89 -91.9630      90 -92.1330
      91 -92.0040      92 -92.1939      93 -92.0505      94 -91.9226      95 -92.0218
      96 -92.1666      97 -14.2098      98 -14.1111      99 -13.9872     100 -13.9390
     101 -14.1328     102 -13.8908     103 -14.0028     104 -13.9377     105 -14.5036
     106 -14.3205     107 -14.4901     108 -14.3390     109 -14.3653     110 -14.4410
     111 -14.4593     112 -42.2866     113 -92.4951     114 -92.4902     115 -92.6026
     116 -92.4368     117 -92.4842     118 -92.6406     119 -92.6135     120 -92.3580
```

The point-charge model gives +0.218 eV for the images. Beyond 6.27 Å the 55 far atoms' potentials differ from the model's by −0.083 V, with a scatter of 0.050 V. So E_corr = 0.218 − (+1)(−0.083) = +0.301 eV.

E_defect − E_perfect = −1501.9516 − (−1484.4159) = −17.536 eV.

With the second sampling of k the same atoms gave this.

```
   1 F= -.15019350E+04 E0= -.15019350E+04  d E =-.102702E-41
```

There the difference is −1501.9350 − (−1484.3995) = −17.536 eV. The error bar is √(0.000² + 0.050² + 0.019²), which is rounded to 0.06 eV.

Against the pure elements, with E_F = 0, E_f = −17.536 + (0.301) + (−13.638) − (−26.195) + (+1)(−0.576) = −5.25 ± 0.06 eV. It becomes −5.25 + (−3.80) − (−4.41) = −4.65 eV when O-rich and −5.25 + (−2.42) − (−2.19) = −5.49 eV when O-poor.

##### Charge 0

VASP printed this energy after each step of the relaxation, in eV, and then these last iterations.

```
   1 F= -.14951684E+04 E0= -.14951684E+04  d E =-.917250E-13  mag=     1.0000
   1 F= -.14954407E+04 E0= -.14954407E+04  d E =-.149544E+04  mag=     1.0000
   2 F= -.14952884E+04 E0= -.14952884E+04  d E =-.149529E+04  mag=     1.0000
   3 F= -.14961126E+04 E0= -.14961126E+04  d E =-.149611E+04  mag=     1.0000
   4 F= -.14963002E+04 E0= -.14963002E+04  d E =-.149630E+04  mag=     1.0000
   5 F= -.14958863E+04 E0= -.14958863E+04  d E =-.149589E+04  mag=     1.0000
   6 F= -.14966956E+04 E0= -.14966956E+04  d E =-.149670E+04  mag=     1.0000
   7 F= -.14961241E+04 E0= -.14961241E+04  d E =-.149612E+04  mag=     1.0000
   8 F= -.14968405E+04 E0= -.14968405E+04  d E =-.149684E+04  mag=     1.0000
   9 F= -.14965254E+04 E0= -.14965254E+04  d E =-.149653E+04  mag=     1.0000
  10 F= -.14969015E+04 E0= -.14969015E+04  d E =-.149690E+04  mag=     1.0000
  11 F= -.14968271E+04 E0= -.14968271E+04  d E =-.149683E+04  mag=     1.0000
  12 F= -.14969353E+04 E0= -.14969353E+04  d E =-.149694E+04  mag=     1.0000
  13 F= -.14969201E+04 E0= -.14969201E+04  d E =-.149692E+04  mag=     1.0000
  14 F= -.14969270E+04 E0= -.14969270E+04  d E =-.149693E+04  mag=     1.0000
  15 F= -.14969096E+04 E0= -.14969096E+04  d E =-.149691E+04  mag=     1.0000
  16 F= -.14969100E+04 E0= -.14969100E+04  d E =-.149691E+04  mag=     1.0000
  17 F= -.14968663E+04 E0= -.14968663E+04  d E =-.149687E+04  mag=     1.0000
  18 F= -.14969467E+04 E0= -.14969467E+04  d E =-.149695E+04  mag=     1.0000
  19 F= -.14968995E+04 E0= -.14968995E+04  d E =-.149690E+04  mag=     1.0000
  20 F= -.14969509E+04 E0= -.14969509E+04  d E =-.149695E+04  mag=     1.0000
  21 F= -.14969397E+04 E0= -.14969397E+04  d E =-.149694E+04  mag=     1.0000
  22 F= -.14969475E+04 E0= -.14969475E+04  d E =-.149695E+04  mag=     1.0000
  23 F= -.14969260E+04 E0= -.14969260E+04  d E =-.149693E+04  mag=     1.0000
  24 F= -.14969530E+04 E0= -.14969530E+04  d E =-.149695E+04  mag=     1.0000
  25 F= -.14969292E+04 E0= -.14969292E+04  d E =-.149693E+04  mag=     1.0000
  26 F= -.14969496E+04 E0= -.14969496E+04  d E =-.149695E+04  mag=     1.0000
  27 F= -.14969401E+04 E0= -.14969401E+04  d E =-.149694E+04  mag=     1.0000
   1 F= -.14969400E+04 E0= -.14969400E+04  d E =-.552805E-14  mag=     1.0000

       N       E                     dE             d eps       ncg     rms          rms(c)
DAV:   1    -0.149694006535E+04   -0.14969E+04   -0.71882E-04  1152   0.913E-02    0.378E-02
DAV:   2    -0.149694003251E+04    0.32847E-04   -0.23898E-04   848   0.393E-02    0.275E-02
DAV:   3    -0.149694002895E+04    0.35592E-05   -0.23987E-04   848   0.331E-02    0.146E-02
DAV:   4    -0.149694003175E+04   -0.28035E-05   -0.40760E-05   848   0.172E-02
   1 F= -.14969400E+04 E0= -.14969400E+04  d E =-.552805E-14  mag=     1.0000

  free  energy   TOTEN  =     -1496.94003175 eV
  energy  without entropy=    -1496.94003175  energy(sigma->0) =    -1496.94003175
```

It has 1 electron more than the nominal charges would give. It started from PET-MAD's structure, with the bonds round one or two ions bent to hold the extra charge, slightly shaken. In 29 steps F fell by 1.77 eV, E0 ended at −1496.9400 eV, and the largest force ended at 0.484 eV/Å. The cell's moment is 1.00 μB. The relaxation and the second sampling of k took 155 min of wall time on 16 CPU cores.

Its atoms are O 1 to 72, P 73 to 96, K 97 to 104, Rb 105 to 111, Ba 112 and Tl 113 to 120. These are the relaxed atoms nearest to the defect, and any others that moved far or hold much spin, with the moments that VASP found in their spheres.

| Atom | From the defect (Å) | Offset x, y, z (Å) | Moved (Å) | Moment (μB) |
|---|---|---|---|---|
| Ba112 (the defect's) | 0.00 | 0.00 0.00 0.00 | 0.19 | 0.06 |
| O18 | 2.76 | 2.24 −0.89 1.33 | 0.21 | 0.01 |
| O22 | 2.77 | −2.70 −0.61 0.00 | 0.27 | 0.00 |
| O19 | 2.82 | −0.86 −0.37 2.66 | 0.33 | 0.00 |
| O60 | 2.82 | 0.55 −2.14 −1.75 | 0.27 | 0.01 |
| O72 | 2.87 | −1.31 1.83 −1.78 | 0.29 | 0.00 |
| O30 | 2.87 | −0.07 2.54 1.33 | 0.11 | 0.00 |
| O2 | 3.23 | −1.04 −2.58 1.64 | 0.11 | 0.00 |
| O34 | 3.27 | 2.15 2.46 0.11 | 0.07 | 0.00 |
| P82 | 3.39 | 1.40 2.79 1.34 | 0.05 | 0.00 |
| P96 | 3.54 | −0.72 1.52 −3.11 | 0.15 | 0.00 |
| O64 | 3.59 | −1.15 −0.01 −3.40 | 0.11 | 0.00 |
| P75 | 3.64 | −1.63 −1.63 2.82 | 0.16 | 0.00 |
| Tl115 | 3.76 | 3.19 0.42 −1.95 | 0.26 | 0.17 |
| O36 | 6.88 | 6.39 1.85 −1.77 | 0.42 | 0.01 |

VASP's levels round the last filled one were these, in eV.

```
 spin component 1
 k-point     1 :       0.2300    0.2700   -0.2500
  band No.  band energies     occupation
    381      -0.1631      1.00000
    382      -0.1160      1.00000
    383      -0.1098      1.00000
    384      -0.0469      1.00000
    385       0.0612      1.00000
    386       4.6297      1.00000
    387       5.4008      0.00000
    388       5.5676      0.00000
    389       5.6276      0.00000
    390       5.6518      0.00000
    391       5.8030      0.00000
    392       5.8554      0.00000
 spin component 2
 k-point     1 :       0.2300    0.2700   -0.2500
  band No.  band energies     occupation
    380      -0.2501      1.00000
    381      -0.1473      1.00000
    382      -0.1087      1.00000
    383      -0.0532      1.00000
    384       0.0023      1.00000
    385       0.0917      1.00000
    386       5.3590      0.00000
    387       5.5544      0.00000
    388       5.6198      0.00000
    389       5.6500      0.00000
    390       5.7607      0.00000
    391       5.8447      0.00000
```

The mean potential at the atoms differs from the perfect cell's so that −0.087 eV is added to each, and the perfect cell's highest filled level, −0.106 eV, is taken away. The shares are from VASP's projections on the atoms.

| Spin | Band | Level (eV) | Filling | Atoms spanned | Largest shares |
|---|---|---|---|---|---|
| up | 386 | 4.65 | 1.00 | 3.4 | Tl115 51%, Ba112 16%, Tl114 7% |
| up | 387 | 5.42 | 0.00 | 10.6 | Tl119 27%, Tl118 11%, Tl113 4% |
| down | 385 | 0.11 | 1.00 | 11.7 | Tl117 18%, Tl115 15%, O9 11% |
| down | 386 | 5.38 | 0.00 | 16.5 | Tl119 19%, Tl118 8%, Tl114 7% |

E_defect − E_perfect = −1496.9400 − (−1484.4159) = −12.524 eV.

With the second sampling of k the same atoms gave this.

```
   1 F= -.14969219E+04 E0= -.14969219E+04  d E =-.135574E-15  mag=     1.0000
```

There the difference is −1496.9218 − (−1484.3995) = −12.522 eV. The error bar is √(0.002² + 0.019²), which is rounded to 0.02 eV.

Against the pure elements, with E_F = 0, E_f = −12.524 + (−13.638) − (−26.195) = 0.03 ± 0.02 eV. It becomes 0.03 + (−3.80) − (−4.41) = 0.64 eV when O-rich and 0.03 + (−2.42) − (−2.19) = −0.20 eV when O-poor.

##### Charge −1

VASP printed this energy after each step of the relaxation, in eV, and then these last iterations.

```
   1 F= -.14914785E+04 E0= -.14914785E+04  d E =-.618353E-12
   1 F= -.14902859E+04 E0= -.14902859E+04  d E =-.149029E+04
   2 F= -.14915527E+04 E0= -.14915527E+04  d E =-.149155E+04
   3 F= -.14916418E+04 E0= -.14916418E+04  d E =-.149164E+04
   4 F= -.14916083E+04 E0= -.14916083E+04  d E =-.149161E+04
   5 F= -.14916906E+04 E0= -.14916906E+04  d E =-.149169E+04
   6 F= -.14915461E+04 E0= -.14915461E+04  d E =-.149155E+04
   7 F= -.14917312E+04 E0= -.14917312E+04  d E =-.149173E+04
   8 F= -.14916648E+04 E0= -.14916648E+04  d E =-.149166E+04
   9 F= -.14917543E+04 E0= -.14917543E+04  d E =-.149175E+04
  10 F= -.14917499E+04 E0= -.14917499E+04  d E =-.149175E+04
  11 F= -.14917547E+04 E0= -.14917547E+04  d E =-.149175E+04
  12 F= -.14917417E+04 E0= -.14917417E+04  d E =-.149174E+04
  13 F= -.14917357E+04 E0= -.14917357E+04  d E =-.149174E+04
  14 F= -.14917226E+04 E0= -.14917226E+04  d E =-.149172E+04
  15 F= -.14917258E+04 E0= -.14917258E+04  d E =-.149173E+04
  16 F= -.14916794E+04 E0= -.14916794E+04  d E =-.149168E+04
   1 F= -.14917259E+04 E0= -.14917259E+04  d E =-.735431E-31
   1 F= -.14917547E+04 E0= -.14917547E+04  d E =-.216854E-28

       N       E                     dE             d eps       ncg     rms          rms(c)
...
DAV:   5    -0.149176621083E+04    0.24669E-01   -0.22785E-01   840   0.108E+00    0.100E+00
DAV:   6    -0.149176190875E+04    0.43021E-02   -0.52911E-02   832   0.502E-01    0.531E-01
DAV:   7    -0.149175626852E+04    0.56402E-02   -0.20903E-02   840   0.425E-01    0.196E-01
DAV:   8    -0.149175469731E+04    0.15712E-02   -0.10653E-02   984   0.371E-01    0.149E-01
DAV:   9    -0.149175489676E+04   -0.19945E-03   -0.62662E-03   824   0.162E-01    0.143E-01
DAV:  10    -0.149175474759E+04    0.14918E-03   -0.37269E-04   456   0.473E-02
   1 F= -.14917547E+04 E0= -.14917547E+04  d E =-.216854E-28

  free  energy   TOTEN  =     -1491.75474759 eV
  energy  without entropy=    -1491.75474759  energy(sigma->0) =    -1491.75474759
```

It has 2 electrons more than the nominal charges would give. It started from the neutral state's atoms. In 19 steps F fell by 0.28 eV, E0 ended at −1491.7548 eV, and the largest force ended at 0.349 eV/Å. Its electrons are even in number, and this run had no unpaired spins. The relaxation and the second sampling of k took 44 min of wall time on 16 CPU cores.

Its atoms are O 1 to 72, P 73 to 96, K 97 to 104, Rb 105 to 111, Ba 112 and Tl 113 to 120. These are the relaxed atoms nearest to the defect, and any others that moved far.

| Atom | From the defect (Å) | Offset x, y, z (Å) | Moved (Å) |
|---|---|---|---|
| Ba112 (the defect's) | 0.00 | 0.00 0.00 0.00 | 0.28 |
| O18 | 2.78 | 2.10 −1.00 1.52 | 0.38 |
| O22 | 2.82 | −2.75 −0.63 0.05 | 0.30 |
| O60 | 2.84 | 0.34 −2.24 −1.71 | 0.40 |
| O72 | 2.88 | −1.42 1.80 −1.73 | 0.26 |
| O19 | 2.89 | −0.94 −0.43 2.70 | 0.33 |
| O30 | 2.90 | −0.18 2.52 1.42 | 0.11 |
| O34 | 3.20 | 2.05 2.45 0.19 | 0.11 |
| O2 | 3.34 | −1.13 −2.64 1.69 | 0.12 |
| P82 | 3.37 | 1.29 2.77 1.42 | 0.10 |
| P96 | 3.52 | −0.83 1.50 −3.07 | 0.15 |
| O64 | 3.57 | −1.23 −0.04 −3.35 | 0.12 |
| P75 | 3.74 | −1.72 −1.69 2.86 | 0.15 |
| O15 | 3.76 | 1.86 1.89 2.66 | 0.10 |
| Tl115 | 3.78 | 3.28 0.10 −1.89 | 0.56 |
| O68 | 3.79 | 0.60 1.74 −3.31 | 0.31 |
| P90 | 3.95 | 3.58 −0.78 1.49 | 0.30 |
| O20 | 4.53 | 2.67 −2.31 −2.83 | 0.44 |
| O58 | 4.55 | 4.38 −1.17 0.31 | 0.44 |
| Tl114 | 6.09 | 5.23 −2.35 −2.05 | 0.52 |
| O29 | 6.41 | 3.97 1.20 −4.88 | 0.31 |
| O36 | 6.85 | 6.36 1.81 −1.76 | 0.47 |
| O32 | 7.72 | −6.76 1.74 −3.30 | 0.36 |

These pairs are much closer than any of their kind in the perfect crystal: Tl–Tl at 3.14 Å.

VASP's levels round the last filled one were these, in eV.

```
 k-point     1 :       0.2300    0.2700   -0.2500
  band No.  band energies     occupation
    381      -0.1988      2.00000
    382      -0.1342      2.00000
    383      -0.0810      2.00000
    384       0.0277      2.00000
    385       0.1918      2.00000
    386       4.9246      2.00000
    387       5.3970      0.00000
    388       5.5504      0.00000
    389       5.5909      0.00000
    390       5.6745      0.00000
    391       5.7755      0.00000
    392       5.8087      0.00000
```

The mean potential at the atoms differs from the perfect cell's so that −0.072 eV is added to each, and the perfect cell's highest filled level, −0.106 eV, is taken away. The shares are from VASP's projections on the atoms.

| Band | Level (eV) | Filling | Atoms spanned | Largest shares |
|---|---|---|---|---|
| 385 | 0.23 | 1.00 | 6.1 | Tl115 34%, Tl114 17%, O20 9% |
| 386 | 4.96 | 1.00 | 4.7 | Tl115 37%, Tl114 25%, Ba112 11% |
| 387 | 5.43 | 0.00 | 11.7 | Tl119 24%, Tl118 13%, Tl117 5% |

VASP's potentials at the atoms were these, in eV.

```
       1 -78.9915       2 -79.1634       3 -79.2371       4 -78.9996       5 -76.8982
       6 -77.0363       7 -76.9054       8 -76.8362       9 -76.9244      10 -76.9327
      11 -76.9923      12 -76.9042      13 -79.0763      14 -79.2821      15 -79.1340
      16 -79.1310      17 -76.8930      18 -77.2009      19 -77.0582      20 -77.0767
      21 -76.9196      22 -77.2254      23 -77.0178      24 -76.9258      25 -79.0419
      26 -79.1557      27 -79.1581      28 -78.9310      29 -76.7631      30 -77.2441
      31 -77.0514      32 -76.7427      33 -76.8204      34 -76.8557      35 -77.0024
      36 -76.6912      37 -79.0669      38 -79.1201      39 -79.1271      40 -78.9934
      41 -76.8171      42 -76.8917      43 -77.0294      44 -77.0987      45 -77.0352
      46 -76.7174      47 -76.9203      48 -77.0158      49 -79.1062      50 -79.2098
      51 -79.2024      52 -79.1263      53 -77.0392      54 -77.1101      55 -76.9233
      56 -77.0535      57 -76.9239      58 -76.9765      59 -76.9485      60 -77.3614
      61 -79.2083      62 -79.1835      63 -78.9830      64 -79.1483      65 -76.9996
      66 -77.0605      67 -77.0349      68 -76.6109      69 -76.9890      70 -76.9437
      71 -76.9948      72 -77.0934      73 -91.9820      74 -92.0973      75 -92.1449
      76 -91.9788      77 -92.0378      78 -92.2640      79 -92.1756      80 -92.0726
      81 -91.9638      82 -92.1363      83 -92.0898      84 -91.8830      85 -92.0788
      86 -91.9366      87 -92.0540      88 -92.1256      89 -92.0219      90 -92.1526
      91 -92.1097      92 -92.2273      93 -92.1116      94 -92.1177      95 -92.0875
      96 -91.9956      97 -14.3746      98 -14.3374      99 -14.2049     100 -13.6537
     101 -14.4409     102 -14.0885     103 -13.9608     104 -13.9648     105 -14.3870
     106 -14.3561     107 -14.6286     108 -14.3695     109 -14.5801     110 -14.6998
     111 -14.5535     112 -42.1143     113 -92.7045     114 -91.5583     115 -91.1777
     116 -92.5652     117 -92.4685     118 -92.6128     119 -92.7139     120 -92.5195
```

The point-charge model gives +0.218 eV for the images. Beyond 6.27 Å the 53 far atoms' potentials differ from the model's by −0.172 V, with a scatter of 0.132 V. So E_corr = 0.218 − (−1)(−0.172) = +0.046 eV.

E_defect − E_perfect = −1491.7548 − (−1484.4159) = −7.339 eV.

With the second sampling of k the same atoms gave this.

```
   1 F= -.14917197E+04 E0= -.14917197E+04  d E =-.480715E-39
```

There the difference is −1491.7197 − (−1484.3995) = −7.320 eV. The error bar is √(0.019² + 0.132² + 0.006²), which is rounded to 0.14 eV.

Against the pure elements, with E_F = 0, E_f = −7.339 + (0.046) + (−13.638) − (−26.195) + (−1)(−0.576) = 5.84 ± 0.14 eV. It becomes 5.84 + (−3.80) − (−4.41) = 6.44 eV when O-rich and 5.84 + (−2.42) − (−2.19) = 5.61 eV when O-poor.

##### Its transition levels

Its lowest states cross where E_F = (0.03 − (−5.25))/1 = 5.29 eV, from +1 to 0 and E_F = (5.84 − (0.03))/1 = 5.81 eV, from 0 to −1.

#### The H interstitial, from void 8

##### Charge +1

VASP printed this energy after each step of the relaxation, in eV, and then these last iterations.

```
   1 F= -.14891786E+04 E0= -.14891786E+04  d E =-.101538E-11
   1 F= -.14882502E+04 E0= -.14882502E+04  d E =-.148825E+04
   2 F= -.14892807E+04 E0= -.14892807E+04  d E =-.148928E+04
   3 F= -.14891057E+04 E0= -.14891057E+04  d E =-.148911E+04
   4 F= -.14893793E+04 E0= -.14893793E+04  d E =-.148938E+04
   5 F= -.14893477E+04 E0= -.14893477E+04  d E =-.148935E+04
   6 F= -.14894273E+04 E0= -.14894273E+04  d E =-.148943E+04
   7 F= -.14894400E+04 E0= -.14894400E+04  d E =-.148944E+04
   8 F= -.14894159E+04 E0= -.14894159E+04  d E =-.148942E+04
   9 F= -.14894645E+04 E0= -.14894645E+04  d E =-.148946E+04
  10 F= -.14894262E+04 E0= -.14894262E+04  d E =-.148943E+04
  11 F= -.14894762E+04 E0= -.14894762E+04  d E =-.148948E+04
  12 F= -.14894574E+04 E0= -.14894574E+04  d E =-.148946E+04
  13 F= -.14894703E+04 E0= -.14894703E+04  d E =-.148947E+04
  14 F= -.14894419E+04 E0= -.14894419E+04  d E =-.148944E+04
  15 F= -.14894755E+04 E0= -.14894755E+04  d E =-.148948E+04
  16 F= -.14894585E+04 E0= -.14894585E+04  d E =-.148946E+04
  17 F= -.14894678E+04 E0= -.14894678E+04  d E =-.148947E+04
  18 F= -.14894260E+04 E0= -.14894260E+04  d E =-.148943E+04
   1 F= -.14894678E+04 E0= -.14894678E+04  d E =-.515073E-23

       N       E                     dE             d eps       ncg     rms          rms(c)
...
DAV:   5    -0.148947392580E+04    0.78104E-02   -0.16664E-01   824   0.915E-01    0.712E-01
DAV:   6    -0.148947065105E+04    0.32748E-02   -0.44398E-02   824   0.488E-01    0.343E-01
DAV:   7    -0.148946839390E+04    0.22571E-02   -0.92333E-03   816   0.264E-01    0.140E-01
DAV:   8    -0.148946796619E+04    0.42771E-03   -0.47326E-03   840   0.210E-01    0.121E-01
DAV:   9    -0.148946784053E+04    0.12567E-03   -0.38836E-03   800   0.150E-01    0.773E-02
DAV:  10    -0.148946776322E+04    0.77302E-04   -0.55566E-04   480   0.574E-02
   1 F= -.14894678E+04 E0= -.14894678E+04  d E =-.515073E-23

  free  energy   TOTEN  =     -1489.46776322 eV
  energy  without entropy=    -1489.46776322  energy(sigma->0) =    -1489.46776322
```

At this charge every ion could keep its nominal one. It started from PET-MAD's structure, slightly shaken. In 20 steps F fell by 0.29 eV, E0 ended at −1489.4678 eV, and the largest force ended at 0.331 eV/Å. Its electrons are even in number, and this run had no unpaired spins. The relaxation and the second sampling of k took 49 min of wall time on 16 CPU cores.

Its atoms are H 1, O 2 to 73, P 74 to 97, K 98 to 105, Rb 106 to 113 and Tl 114 to 121. These are the relaxed atoms nearest to the defect, and any others that moved far.

| Atom | From the defect (Å) | Offset x, y, z (Å) | Moved (Å) |
|---|---|---|---|
| H1 (the defect's) | 0.00 | 0.00 0.00 0.00 |  |
| O30 | 1.02 | 0.33 0.23 0.94 | 0.48 |
| O24 | 1.61 | −0.78 −0.66 −1.25 | 0.50 |
| P74 | 2.26 | 1.21 1.50 1.17 | 0.25 |
| K105 | 2.68 | −2.41 1.10 0.43 | 0.42 |
| O10 | 2.72 | 1.32 2.39 0.00 | 0.22 |
| P80 | 2.73 | −0.86 0.01 −2.59 | 0.27 |
| K100 | 2.82 | 0.37 −2.77 0.40 | 0.30 |
| O32 | 3.04 | −0.18 1.32 −2.74 | 0.21 |
| Tl117 | 3.11 | 2.44 0.27 −1.91 | 0.24 |
| O2 | 3.26 | 2.63 1.02 1.63 | 0.27 |
| O5 | 3.32 | 0.57 2.17 2.45 | 0.29 |
| O52 | 3.84 | −2.42 0.12 −2.98 | 0.27 |
| O15 | 3.88 | −0.31 −0.95 −3.75 | 0.26 |

VASP's levels round the last filled one were these, in eV.

```
 k-point     1 :       0.2300    0.2700   -0.2500
  band No.  band energies     occupation
    379      -0.3632      2.00000
    380      -0.2863      2.00000
    381      -0.1966      2.00000
    382      -0.1671      2.00000
    383      -0.1164      2.00000
    384       0.0020      2.00000
    385       5.1960      0.00000
    386       5.4568      0.00000
    387       5.4882      0.00000
    388       5.5819      0.00000
    389       5.6660      0.00000
    390       5.7530      0.00000
```

The mean potential at the atoms differs from the perfect cell's so that +0.009 eV is added to each, and the perfect cell's highest filled level, −0.106 eV, is taken away. The shares are from VASP's projections on the atoms.

| Band | Level (eV) | Filling | Atoms spanned | Largest shares |
|---|---|---|---|---|
| 384 | 0.12 | 1.00 | 9.3 | Tl121 25%, Tl114 12%, O46 10% |
| 385 | 5.31 | 0.00 | 15.1 | Tl116 20%, Tl118 9%, Tl119 9% |

VASP's potentials at the atoms were these, in eV.

```
       1 -40.8114       2 -79.6090       3 -79.0864       4 -79.1314       5 -79.6521
       6 -76.9982       7 -76.9101       8 -76.8806       9 -77.0732      10 -77.6211
      11 -76.9021      12 -76.9586      13 -76.9690      14 -79.1127      15 -79.1852
      16 -79.1222      17 -79.1887      18 -77.0925      19 -76.9049      20 -76.8976
      21 -77.0087      22 -76.9059      23 -76.9542      24 -77.7098      25 -76.9647
      26 -79.1553      27 -79.0576      28 -79.0676      29 -79.2748      30 -79.5600
      31 -77.1103      32 -77.1086      33 -77.0553      34 -76.9188      35 -77.0018
      36 -77.0089      37 -77.2205      38 -79.1489      39 -79.0181      40 -79.0556
      41 -79.1096      42 -76.9368      43 -76.8266      44 -76.8422      45 -77.2271
      46 -76.9963      47 -76.8862      48 -76.9104      49 -77.1170      50 -79.2189
      51 -79.0544      52 -79.2251      53 -79.1147      54 -77.0971      55 -76.8235
      56 -76.8257      57 -77.0548      58 -76.9237      59 -77.0006      60 -76.9209
      61 -77.0154      62 -79.1797      63 -79.0949      64 -79.0008      65 -79.2030
      66 -76.9932      67 -77.0423      68 -76.9728      69 -76.9928      70 -76.9826
      71 -76.9329      72 -76.9508      73 -77.0038      74 -93.2091      75 -92.0069
      76 -92.0226      77 -92.0936      78 -92.0648      79 -92.0406      80 -92.4188
      81 -92.1039      82 -92.1094      83 -92.1105      84 -92.0217      85 -92.2636
      86 -92.0839      87 -91.9516      88 -91.9601      89 -92.3099      90 -92.0251
      91 -92.0314      92 -92.0354      93 -92.0925      94 -92.1258      95 -92.0931
      96 -91.9936      97 -92.0877      98 -14.1576      99 -14.0170     100 -14.4844
     101 -13.9617     102 -14.2713     103 -13.9499     104 -14.0840     105 -14.2913
     106 -14.4928     107 -14.3925     108 -14.2979     109 -14.4446     110 -14.5713
     111 -14.4340     112 -14.5524     113 -14.5515     114 -92.5312     115 -92.5897
     116 -92.8168     117 -92.5986     118 -92.6004     119 -92.7652     120 -92.5933
     121 -92.4290
```

The point-charge model gives +0.218 eV for the images. Beyond 6.27 Å the 46 far atoms' potentials differ from the model's by +0.006 V, with a scatter of 0.049 V. So E_corr = 0.218 − (+1)(0.006) = +0.212 eV.

E_defect − E_perfect = −1489.4678 − (−1484.4159) = −5.052 eV.

With the second sampling of k the same atoms gave this.

```
   1 F= -.14894504E+04 E0= -.14894504E+04  d E =-.563214E-12
```

There the difference is −1489.4504 − (−1484.3995) = −5.051 eV. The error bar is √(0.001² + 0.049² + 0.014²), which is rounded to 0.05 eV.

Against the pure elements, with E_F = 0, E_f = −5.052 + (0.212) − (−3.410) + (+1)(−0.576) = −2.01 ± 0.05 eV. It becomes −2.01 − (−1.03) = −0.97 eV when O-rich and −2.01 − (0.00) = −2.01 eV when O-poor.

##### Charge 0

VASP printed this energy after each step of the relaxation, in eV, and then these last iterations.

```
   1 F= -.14840212E+04 E0= -.14840212E+04  d E =-.633594E-10  mag=     1.0000
   1 F= -.14827114E+04 E0= -.14827114E+04  d E =-.148271E+04  mag=     1.0000
   2 F= -.14842213E+04 E0= -.14842213E+04  d E =-.148422E+04  mag=     1.0000
   3 F= -.14839177E+04 E0= -.14839177E+04  d E =-.148392E+04  mag=     1.0000
   4 F= -.14843393E+04 E0= -.14843393E+04  d E =-.148434E+04  mag=     1.0000
   5 F= -.14843818E+04 E0= -.14843818E+04  d E =-.148438E+04  mag=     1.0000
   6 F= -.14843417E+04 E0= -.14843417E+04  d E =-.148434E+04  mag=     1.0000
   7 F= -.14844909E+04 E0= -.14844909E+04  d E =-.148449E+04  mag=     1.0000
   8 F= -.14846604E+04 E0= -.14846604E+04  d E =-.148466E+04  mag=     1.0000
   9 F= -.14847856E+04 E0= -.14847856E+04  d E =-.148479E+04  mag=     1.0000
  10 F= -.14848420E+04 E0= -.14848420E+04  d E =-.148484E+04  mag=     1.0000
  11 F= -.14849311E+04 E0= -.14849311E+04  d E =-.148493E+04  mag=     1.0000
  12 F= -.14850097E+04 E0= -.14850097E+04  d E =-.148501E+04  mag=     1.0000
  13 F= -.14849464E+04 E0= -.14849464E+04  d E =-.148495E+04  mag=     1.0000
  14 F= -.14851445E+04 E0= -.14851445E+04  d E =-.148514E+04  mag=     1.0000
  15 F= -.14852901E+04 E0= -.14852901E+04  d E =-.148529E+04  mag=     1.0000
  16 F= -.14853145E+04 E0= -.14853145E+04  d E =-.148531E+04  mag=     1.0000
  17 F= -.14852456E+04 E0= -.14852456E+04  d E =-.148525E+04  mag=     1.0000
  18 F= -.14853957E+04 E0= -.14853957E+04  d E =-.148540E+04  mag=     1.0000
  19 F= -.14852857E+04 E0= -.14852857E+04  d E =-.148529E+04  mag=     1.0000
  20 F= -.14854257E+04 E0= -.14854257E+04  d E =-.148543E+04  mag=     1.0000
  21 F= -.14854513E+04 E0= -.14854513E+04  d E =-.148545E+04  mag=     1.0000
  22 F= -.14854042E+04 E0= -.14854042E+04  d E =-.148540E+04  mag=     1.0000
  23 F= -.14854671E+04 E0= -.14854671E+04  d E =-.148547E+04  mag=     1.0000
  24 F= -.14854485E+04 E0= -.14854485E+04  d E =-.148545E+04  mag=     1.0000
  25 F= -.14854716E+04 E0= -.14854716E+04  d E =-.148547E+04  mag=     1.0000
  26 F= -.14854001E+04 E0= -.14854001E+04  d E =-.148540E+04  mag=     1.0000
  27 F= -.14854769E+04 E0= -.14854769E+04  d E =-.148548E+04  mag=     1.0000
  28 F= -.14854671E+04 E0= -.14854671E+04  d E =-.148547E+04  mag=     1.0000
  29 F= -.14854775E+04 E0= -.14854775E+04  d E =-.148548E+04  mag=     1.0000
  30 F= -.14854363E+04 E0= -.14854363E+04  d E =-.148544E+04  mag=     1.0000
  31 F= -.14854817E+04 E0= -.14854817E+04  d E =-.148548E+04  mag=     1.0000
  32 F= -.14854731E+04 E0= -.14854731E+04  d E =-.148547E+04  mag=     1.0000
  33 F= -.14854795E+04 E0= -.14854795E+04  d E =-.148548E+04  mag=     1.0000
  34 F= -.14854515E+04 E0= -.14854515E+04  d E =-.148545E+04  mag=     1.0000
   1 F= -.14854795E+04 E0= -.14854795E+04  d E =-.206526E-32  mag=     1.0000

       N       E                     dE             d eps       ncg     rms          rms(c)
...
DAV:   5    -0.148548259302E+04    0.12123E-01   -0.12047E-01  1664   0.799E-01    0.574E-01
DAV:   6    -0.148548213017E+04    0.46286E-03   -0.21743E-02  1840   0.367E-01    0.337E-01
DAV:   7    -0.148547996472E+04    0.21654E-02   -0.46195E-03  1648   0.212E-01    0.120E-01
DAV:   8    -0.148547969280E+04    0.27191E-03   -0.47413E-03  1712   0.197E-01    0.123E-01
DAV:   9    -0.148547953338E+04    0.15942E-03   -0.26940E-03  1600   0.131E-01    0.651E-02
DAV:  10    -0.148547947594E+04    0.57444E-04   -0.35133E-04   896   0.463E-02
   1 F= -.14854795E+04 E0= -.14854795E+04  d E =-.206526E-32  mag=     1.0000

  free  energy   TOTEN  =     -1485.47947594 eV
  energy  without entropy=    -1485.47947594  energy(sigma->0) =    -1485.47947594
```

It has 1 electron more than the nominal charges would give. It started from PET-MAD's structure, with the bonds round one or two ions bent to hold the extra charge, slightly shaken. In 36 steps F fell by 1.46 eV, E0 ended at −1485.4795 eV, and the largest force ended at 0.338 eV/Å. The cell's moment is 1.00 μB. The relaxation and the second sampling of k took 146 min of wall time on 16 CPU cores.

Its atoms are H 1, O 2 to 73, P 74 to 97, K 98 to 105, Rb 106 to 113 and Tl 114 to 121. These are the relaxed atoms nearest to the defect, and any others that moved far or hold much spin, with the moments that VASP found in their spheres.

| Atom | From the defect (Å) | Offset x, y, z (Å) | Moved (Å) | Moment (μB) |
|---|---|---|---|---|
| H1 (the defect's) | 0.00 | 0.00 0.00 0.00 |  | 0.28 |
| Tl117 | 1.94 | 0.51 0.88 −1.66 | 0.12 | 0.18 |
| O30 | 2.28 | −1.41 0.68 1.66 | 0.17 | 0.04 |
| O34 | 2.35 | 2.23 −0.68 0.34 | 0.30 | 0.03 |
| K100 | 2.56 | −1.44 −2.04 0.56 | 0.07 | 0.02 |
| P74 | 2.58 | −0.60 1.93 1.60 | 0.10 | 0.00 |
| O2 | 2.72 | 0.94 1.65 1.95 | 0.10 | 0.00 |
| O10 | 2.87 | −0.60 2.78 0.38 | 0.13 | 0.00 |
| P82 | 2.94 | 1.99 −1.55 1.51 | 0.15 | 0.00 |
| O29 | 3.08 | 1.28 −0.72 2.71 | 0.10 | 0.00 |
| O24 | 3.15 | −2.80 −0.53 −1.35 | 0.03 | 0.00 |
| O20 | 3.18 | 0.31 −1.80 −2.60 | 0.02 | 0.00 |
| O18 | 3.36 | 1.20 −2.80 1.41 | 0.21 | 0.00 |
| O32 | 3.62 | −2.01 1.61 −2.54 | 0.05 | 0.01 |

VASP's levels round the last filled one were these, in eV.

```
 spin component 1
 k-point     1 :       0.2300    0.2700   -0.2500
  band No.  band energies     occupation
    380      -0.3468      1.00000
    381      -0.2437      1.00000
    382      -0.2019      1.00000
    383      -0.1878      1.00000
    384      -0.1270      1.00000
    385       1.1408      1.00000
    386       5.3290      0.00000
    387       5.5010      0.00000
    388       5.5427      0.00000
    389       5.6423      0.00000
    390       5.7035      0.00000
    391       5.8054      0.00000
 spin component 2
 k-point     1 :       0.2300    0.2700   -0.2500
  band No.  band energies     occupation
    379      -0.3839      1.00000
    380      -0.3361      1.00000
    381      -0.2422      1.00000
    382      -0.1971      1.00000
    383      -0.1779      1.00000
    384      -0.1228      1.00000
    385       3.1578      0.00000
    386       5.3350      0.00000
    387       5.5108      0.00000
    388       5.5512      0.00000
    389       5.6524      0.00000
    390       5.7122      0.00000
```

The mean potential at the atoms differs from the perfect cell's so that −0.007 eV is added to each, and the perfect cell's highest filled level, −0.106 eV, is taken away. The shares are from VASP's projections on the atoms.

| Spin | Band | Level (eV) | Filling | Atoms spanned | Largest shares |
|---|---|---|---|---|---|
| up | 385 | 1.24 | 1.00 | 4.4 | Tl117 40%, H1 22%, O31 9% |
| up | 386 | 5.43 | 0.00 | 23.2 | Tl115 9%, Tl120 9%, Tl114 9% |
| down | 384 | −0.02 | 1.00 | 19.6 | Tl121 15%, Tl114 8%, O46 7% |
| down | 385 | 3.26 | 0.00 | 3.7 | Tl117 41%, H1 30%, O30 6% |

E_defect − E_perfect = −1485.4795 − (−1484.4159) = −1.064 eV.

With the second sampling of k the same atoms gave this.

```
   1 F= -.14854623E+04 E0= -.14854623E+04  d E =-.146886E-13  mag=     1.0000
```

There the difference is −1485.4623 − (−1484.3995) = −1.063 eV. The error bar is √(0.001² + 0.008²), which is rounded to 0.01 eV.

Against the pure elements, with E_F = 0, E_f = −1.064 − (−3.410) = 2.35 ± 0.01 eV. It becomes 2.35 − (−1.03) = 3.38 eV when O-rich and 2.35 − (0.00) = 2.35 eV when O-poor.

##### Charge −1

VASP printed this energy after each step of the relaxation, in eV, and then these last iterations.

```
   1 F= -.14787248E+04 E0= -.14787248E+04  d E =-.276174E-08
   1 F= -.14774767E+04 E0= -.14774767E+04  d E =-.147748E+04
   2 F= -.14790065E+04 E0= -.14790065E+04  d E =-.147901E+04
   3 F= -.14784500E+04 E0= -.14784500E+04  d E =-.147845E+04
   4 F= -.14791831E+04 E0= -.14791831E+04  d E =-.147918E+04
   5 F= -.14792893E+04 E0= -.14792893E+04  d E =-.147929E+04
   6 F= -.14794796E+04 E0= -.14794796E+04  d E =-.147948E+04
   7 F= -.14798484E+04 E0= -.14798484E+04  d E =-.147985E+04
   8 F= -.14802058E+04 E0= -.14802058E+04  d E =-.148021E+04
   9 F= -.14807011E+04 E0= -.14807011E+04  d E =-.148070E+04
  10 F= -.14813314E+04 E0= -.14813314E+04  d E =-.148133E+04
  11 F= -.14815454E+04 E0= -.14815454E+04  d E =-.148155E+04
  12 F= -.14813623E+04 E0= -.14813623E+04  d E =-.148136E+04
  13 F= -.14820478E+04 E0= -.14820478E+04  d E =-.148205E+04
  14 F= -.14822402E+04 E0= -.14822402E+04  d E =-.148224E+04
  15 F= -.14817981E+04 E0= -.14817981E+04  d E =-.148180E+04
  16 F= -.14825121E+04 E0= -.14825121E+04  d E =-.148251E+04
  17 F= -.14825060E+04 E0= -.14825060E+04  d E =-.148251E+04
  18 F= -.14824978E+04 E0= -.14824978E+04  d E =-.148250E+04
  19 F= -.14824120E+04 E0= -.14824120E+04  d E =-.148241E+04
  20 F= -.14826987E+04 E0= -.14826987E+04  d E =-.148270E+04
  21 F= -.14828992E+04 E0= -.14828992E+04  d E =-.148290E+04
  22 F= -.14830635E+04 E0= -.14830635E+04  d E =-.148306E+04
  23 F= -.14830472E+04 E0= -.14830472E+04  d E =-.148305E+04
  24 F= -.14831478E+04 E0= -.14831478E+04  d E =-.148315E+04
  25 F= -.14824644E+04 E0= -.14824644E+04  d E =-.148246E+04
  26 F= -.14833139E+04 E0= -.14833139E+04  d E =-.148331E+04
  27 F= -.14832007E+04 E0= -.14832007E+04  d E =-.148320E+04
  28 F= -.14834374E+04 E0= -.14834374E+04  d E =-.148344E+04
  29 F= -.14834973E+04 E0= -.14834973E+04  d E =-.148350E+04
  30 F= -.14834519E+04 E0= -.14834519E+04  d E =-.148345E+04
  31 F= -.14835780E+04 E0= -.14835780E+04  d E =-.148358E+04
  32 F= -.14836649E+04 E0= -.14836649E+04  d E =-.148366E+04
  33 F= -.14837283E+04 E0= -.14837283E+04  d E =-.148373E+04
  34 F= -.14837907E+04 E0= -.14837907E+04  d E =-.148379E+04
  35 F= -.14839192E+04 E0= -.14839192E+04  d E =-.148392E+04
  36 F= -.14835840E+04 E0= -.14835840E+04  d E =-.148358E+04
  37 F= -.14840627E+04 E0= -.14840627E+04  d E =-.148406E+04
  38 F= -.14839588E+04 E0= -.14839588E+04  d E =-.148396E+04
  39 F= -.14841233E+04 E0= -.14841233E+04  d E =-.148412E+04
  40 F= -.14841414E+04 E0= -.14841414E+04  d E =-.148414E+04
  41 F= -.14840487E+04 E0= -.14840487E+04  d E =-.148405E+04
  42 F= -.14841739E+04 E0= -.14841739E+04  d E =-.148417E+04
  43 F= -.14841382E+04 E0= -.14841382E+04  d E =-.148414E+04
  44 F= -.14841872E+04 E0= -.14841872E+04  d E =-.148419E+04
  45 F= -.14841525E+04 E0= -.14841525E+04  d E =-.148415E+04
  46 F= -.14841928E+04 E0= -.14841928E+04  d E =-.148419E+04
  47 F= -.14841775E+04 E0= -.14841775E+04  d E =-.148418E+04
  48 F= -.14841881E+04 E0= -.14841881E+04  d E =-.148419E+04
  49 F= -.14841502E+04 E0= -.14841502E+04  d E =-.148415E+04
  50 F= -.14841890E+04 E0= -.14841890E+04  d E =-.148419E+04
  51 F= -.14841803E+04 E0= -.14841803E+04  d E =-.148418E+04
   1 F= -.14841803E+04 E0= -.14841803E+04  d E =-.167815E-18

       N       E                     dE             d eps       ncg     rms          rms(c)
DAV:   1    -0.148418033208E+04   -0.14842E+04   -0.86934E-04   624   0.969E-02    0.428E-02
DAV:   2    -0.148418029240E+04    0.39679E-04   -0.26533E-04   424   0.424E-02    0.292E-02
DAV:   3    -0.148418028880E+04    0.35973E-05   -0.30663E-04   424   0.376E-02    0.164E-02
DAV:   4    -0.148418028760E+04    0.11967E-05   -0.51254E-05   424   0.192E-02
   1 F= -.14841803E+04 E0= -.14841803E+04  d E =-.167815E-18

  free  energy   TOTEN  =     -1484.18028760 eV
  energy  without entropy=    -1484.18028760  energy(sigma->0) =    -1484.18028760
```

It has 2 electrons more than the nominal charges would give. It started from PET-MAD's structure, slightly shaken. In 53 steps F fell by 5.46 eV, E0 ended at −1484.1803 eV, and the largest force ended at 0.364 eV/Å. Its electrons are even in number, and this run had no unpaired spins. The relaxation and the second sampling of k took 134 min of wall time on 16 CPU cores.

Its atoms are H 1, O 2 to 73, P 74 to 97, K 98 to 105, Rb 106 to 113 and Tl 114 to 121. These are the relaxed atoms nearest to the defect, and any others that moved far.

| Atom | From the defect (Å) | Offset x, y, z (Å) | Moved (Å) |
|---|---|---|---|
| H1 (the defect's) | 0.00 | 0.00 0.00 0.00 |  |
| P74 | 1.38 | −0.60 0.90 0.85 | 0.85 |
| O34 | 2.23 | 1.93 −1.12 0.09 | 0.17 |
| O2 | 2.27 | 0.68 1.22 1.79 | 0.21 |
| O30 | 2.27 | −1.66 0.11 1.55 | 0.34 |
| O10 | 2.35 | −0.93 2.15 0.11 | 0.42 |
| Tl117 | 2.37 | 0.45 0.42 −2.29 | 0.52 |
| K100 | 2.93 | −1.57 −2.44 0.35 | 0.08 |
| P82 | 2.96 | 1.79 −1.96 1.31 | 0.13 |
| O29 | 2.98 | 1.11 −1.14 2.51 | 0.11 |
| P85 | 3.30 | 1.41 0.40 2.96 | 0.09 |
| O24 | 3.31 | −2.83 −0.80 −1.54 | 0.14 |
| O18 | 3.61 | 1.03 −3.23 1.25 | 0.18 |
| O20 | 3.64 | 0.25 −2.18 −2.91 | 0.14 |
| O5 | 4.39 | −1.60 2.50 3.24 | 0.70 |
| Tl118 | 4.50 | 1.15 4.31 0.59 | 0.36 |
| O31 | 5.01 | 1.27 0.93 −4.76 | 0.38 |
| O49 | 6.64 | −1.48 4.73 4.41 | 0.55 |
| O35 | 6.90 | 3.63 0.99 −5.78 | 0.42 |

VASP's levels round the last filled one were these, in eV.

```
 k-point     1 :       0.2300    0.2700   -0.2500
  band No.  band energies     occupation
    380      -0.1755      2.00000
    381      -0.1486      2.00000
    382      -0.1262      2.00000
    383       0.0730      2.00000
    384       0.2144      2.00000
    385       0.4075      2.00000
    386       5.3273      0.00000
    387       5.5109      0.00000
    388       5.5887      0.00000
    389       5.6516      0.00000
    390       5.7767      0.00000
    391       5.7818      0.00000
```

The mean potential at the atoms differs from the perfect cell's so that −0.041 eV is added to each, and the perfect cell's highest filled level, −0.106 eV, is taken away. The shares are from VASP's projections on the atoms.

| Band | Level (eV) | Filling | Atoms spanned | Largest shares |
|---|---|---|---|---|
| 383 | 0.14 | 1.00 | 8 | Tl119 25%, O45 17%, O5 13% |
| 384 | 0.28 | 1.00 | 8.7 | Tl116 28%, O30 11%, O5 10% |
| 385 | 0.47 | 1.00 | 3.8 | O5 38%, O49 30%, O45 17% |
| 386 | 5.39 | 0.00 | 15.4 | Tl114 16%, Tl115 15%, Tl121 8% |

VASP's potentials at the atoms were these, in eV.

```
       1 -37.7836       2 -78.9478       3 -79.2279       4 -79.2279       5 -76.0038
       6 -76.8509       7 -76.9755       8 -77.1005       9 -77.2252      10 -76.7182
      11 -77.1055      12 -77.0741      13 -77.1632      14 -79.2135      15 -79.2783
      16 -79.2742      17 -78.9787      18 -77.1004      19 -77.0087      20 -77.1859
      21 -76.9062      22 -76.7867      23 -77.0412      24 -77.1184      25 -77.0418
      26 -79.1402      27 -79.3078      28 -79.2730      29 -79.1846      30 -76.8395
      31 -77.3668      32 -77.1337      33 -76.8978      34 -76.9641      35 -77.0503
      36 -77.1731      37 -76.9149      38 -79.2867      39 -79.2460      40 -79.1155
      41 -79.2876      42 -77.0458      43 -77.0934      44 -77.0163      45 -76.4219
      46 -77.1945      47 -77.0485      48 -76.9899      49 -76.1846      50 -78.4695
      51 -79.1761      52 -79.3179      53 -79.1025      54 -76.9966      55 -77.0685
      56 -76.9738      57 -77.0449      58 -76.9979      59 -76.9641      60 -77.0564
      61 -76.9110      62 -79.1144      63 -79.2395      64 -79.2539      65 -79.1763
      66 -77.2230      67 -77.1855      68 -77.0551      69 -77.0142      70 -76.9528
      71 -77.1120      72 -77.1544      73 -77.1078      74 -91.2700      75 -92.1721
      76 -92.2199      77 -92.2759      78 -91.8412      79 -92.1773      80 -92.2478
      81 -92.1096      82 -92.1346      83 -92.2746      84 -92.2469      85 -92.0273
      86 -92.2974      87 -92.1930      88 -92.1010      89 -90.8635      90 -92.1222
      91 -92.1063      92 -92.1890      93 -92.0342      94 -92.0998      95 -92.2607
      96 -92.1991      97 -92.1743      98 -14.4055      99 -14.2878     100 -14.2552
     101 -14.0957     102 -14.1365     103 -14.1836     104 -14.2482     105 -13.9581
     106 -14.4932     107 -14.6671     108 -14.5346     109 -14.7838     110 -14.6553
     111 -14.5935     112 -14.5622     113 -14.4509     114 -92.6885     115 -92.7896
     116 -92.1576     117 -92.7838     118 -92.6259     119 -92.4446     120 -92.7338
     121 -92.6730
```

The point-charge model gives +0.218 eV for the images. Beyond 6.27 Å the 53 far atoms' potentials differ from the model's by −0.049 V, with a scatter of 0.162 V. So E_corr = 0.218 − (−1)(−0.049) = +0.168 eV.

E_defect − E_perfect = −1484.1803 − (−1484.4159) = 0.236 eV.

With the second sampling of k the same atoms gave this.

```
   1 F= -.14841629E+04 E0= -.14841629E+04  d E =-.476446E-19
```

There the difference is −1484.1629 − (−1484.3995) = 0.237 eV. The error bar is √(0.001² + 0.162² + 0.018²), which is rounded to 0.17 eV.

Against the pure elements, with E_F = 0, E_f = 0.236 + (0.168) − (−3.410) + (−1)(−0.576) = 4.39 ± 0.17 eV. It becomes 4.39 − (−1.03) = 5.42 eV when O-rich and 4.39 − (0.00) = 4.39 eV when O-poor.

##### Its transition levels

Its lowest states cross where E_F = (4.39 − (−2.01))/2 = 3.20 eV, from +1 to −1.

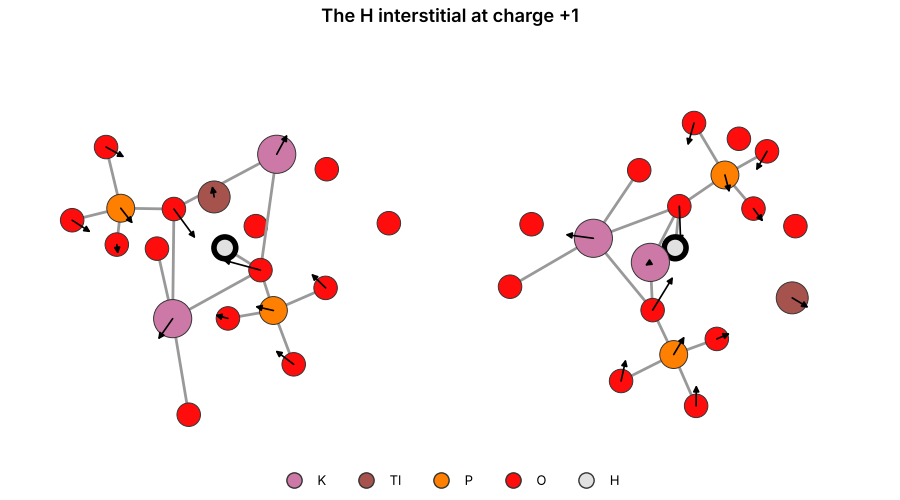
The relaxed atoms within 4.2 Å of the H interstitial at charge +1, in two views. The defect's own atom has a thick black ring. An arrow starts at an atom's new place and shows the move that brought it there, 2 times enlarged, where that is over 0.1 Å.

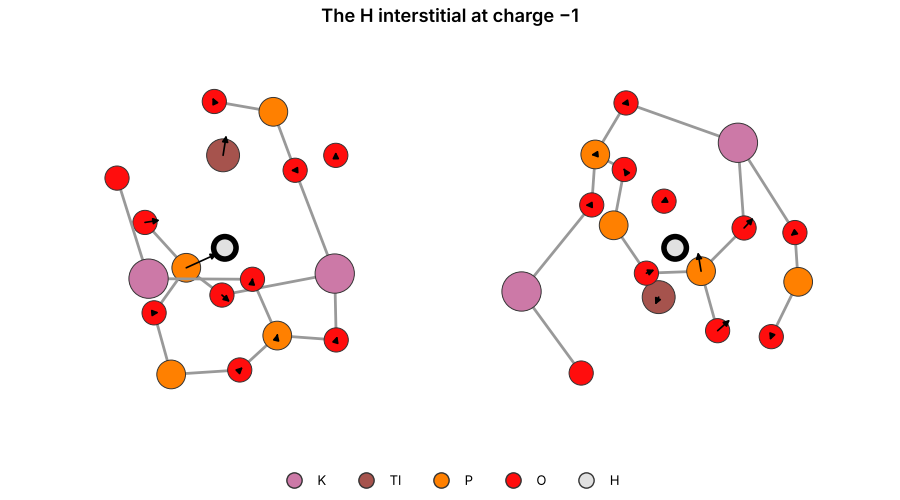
The relaxed atoms within 4.0 Å of the H interstitial at charge −1, in two views. The defect's own atom has a thick black ring. An arrow starts at an atom's new place and shows the move that brought it there, at true scale, where that is over 0.1 Å.

### All the dopants' energies

| Dopant | Charge | O-rich (eV) | O-poor (eV) | Error bar (eV) |
|---|---|---|---|---|
| Si-on-P substitute | +1 | 1.40 | 2.24 | 0.12 |
| Si-on-P substitute | 0 | 2.37 | 3.21 | 0.01 |
| Si-on-P substitute | −1 | 3.70 | 4.54 | 0.04 |
| Ba-on-K substitute | +1 | −4.60 | −5.44 | 0.04 |
| Ba-on-K substitute | 0 | 0.73 | −0.11 | 0.02 |
| Ba-on-K substitute | −1 | 6.29 | 5.45 | 0.26 |
| N-on-O substitute | +1 | 2.57 | 1.17 | 0.16 |
| N-on-O substitute | 0 | 3.38 | 1.98 | 0.01 |
| N-on-O substitute | −1 | 4.76 | 3.36 | 0.04 |
| F-on-O substitute | +1 | −1.12 | −1.96 | 0.04 |
| F-on-O substitute | 0 | 3.17 | 2.33 | 0.01 |
| F-on-O substitute | −1 | 6.13 | 5.30 | 0.07 |
| Ba-on-Tl substitute | +1 | −4.61 | −5.45 | 0.04 |
| Ba-on-Tl substitute | 0 | 0.73 | −0.11 | 0.02 |
| Ba-on-Tl substitute | −1 | 6.29 | 5.45 | 0.23 |
| Ba-on-Rb substitute | +1 | −4.65 | −5.49 | 0.06 |
| Ba-on-Rb substitute | 0 | 0.64 | −0.20 | 0.02 |
| Ba-on-Rb substitute | −1 | 6.44 | 5.61 | 0.14 |
| H interstitial | +1 | −0.97 | −2.01 | 0.05 |
| H interstitial | 0 | 3.38 | 2.35 | 0.01 |
| H interstitial | −1 | 5.42 | 4.39 | 0.17 |

These are for a Fermi level at the valence band's top. A value that stays negative at the crystal's own Fermi level means that the dopant would alloy with it, or form a compound that wasn't counted.

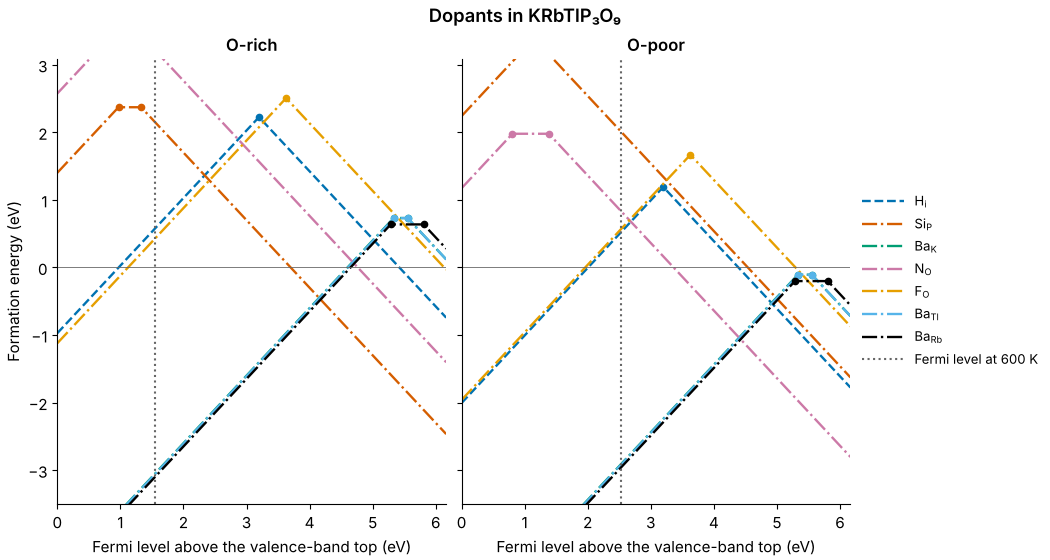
Each dopant's formation energy against the Fermi level, in the lowest of the charge states that gave an energy, under O-rich and O-poor conditions. A line's slope is the charge, and a dot is a transition level. Each dopant is as rich as its element and the binaries that were calculated allow, and its subscript is the site that it takes, or i between the sites. The dotted line is the Fermi level at which the undoped crystal is neutral at 600 K. Lines above 3.1 eV or below −3.5 eV are cut off.

| Dopant | Transition levels (eV above the valence band's top) |
|---|---|
| Si-on-P substitute | (+1/0) at 0.97 ± 0.12; (0/−1) at 1.33 ± 0.04; at +1 a hole is mainly on a host Tl |
| Ba-on-K substitute | (+1/0) at 5.33 ± 0.04; (0/−1) at 5.55 ± 0.26 |
| N-on-O substitute | (+1/0) at 0.81 ± 0.16; (0/−1) at 1.38 ± 0.04; at +1 a hole is mainly on a host Tl |
| F-on-O substitute | (+1/−1) at 3.63 ± 0.04 |
| Ba-on-Tl substitute | (+1/0) at 5.34 ± 0.04; (0/−1) at 5.55 ± 0.23 |
| Ba-on-Rb substitute | (+1/0) at 5.29 ± 0.06; (0/−1) at 5.81 ± 0.13; at 0 the electron is mainly on a host Tl |
| H interstitial | (+1/−1) at 3.20 ± 0.09 |

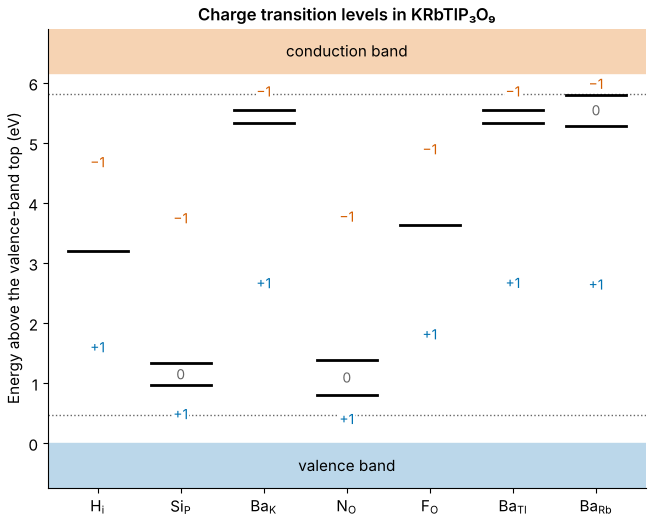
Each dopant's transition levels in the gap, as black bars, with the charge that it takes for a Fermi level between them. Only some charges were tried, so a level can be missing, most of all for a dear defect. One without a bar keeps one of those charges across the gap, and a range too narrow for a label has none. The band edges are HSE06's, and the dotted lines are those of r²SCAN+rVV10.

### What doping would give

For each dopant the neutrality of the crystal was solved again, with 1.0×10¹⁸ of its atoms per cm³ put in whether or not they would dissolve. The native defects reach equilibrium with them at 600 K, and all are then frozen and cooled to 300 K. Where native defects are cheap they take up a dopant's charge, and the carriers stay near the undoped crystal's, which has 4.7×10³ holes and under 1 electrons per cm³ when O-rich and under 1 holes and under 1 electrons per cm³ when O-poor. Holes are taken to trap themselves, by 0.39 ± 0.08 eV with HSE06's edge, though with the semilocal edge they wouldn't, and those that have aren't counted as free. Electrons are taken to trap themselves, by 0.44 ± 0.06 eV with HSE06's edge, and those that have aren't counted as free.

| Dopant | Condition | Fermi level at 600 K (eV) | Commonest native defect (cm⁻³) | Fermi level at 300 K (eV) | Free holes (cm⁻³) | Free electrons (cm⁻³) | Self-trapped carriers (cm⁻³) | The sought free carrier, middle 68% of 150 draws from the error bars |
|---|---|---|---|---|---|---|---|---|
| Si-on-P substitute | O-rich | 1.15 | K-on-Tl antisite, 8.0×10²⁰ | 1.15 | 2.7×10¹ | under 1 | 6.9×10⁸ | holes, 1.1×10⁰ to 1.3×10² |
| Si-on-P substitute | O-poor | 1.40 | K-on-Tl antisite, 8.0×10²⁰ | 1.36 | under 1 | under 1 | 1.7×10⁵ | holes, under 1 |
| Ba-on-K substitute | O-rich | 2.29 | K-on-Tl antisite, 8.0×10²⁰ | 1.71 | under 1 | under 1 | under 1 | electrons, under 1 |
| Ba-on-K substitute | O-poor | 3.67 | K-on-Tl antisite, 8.0×10²⁰ | 4.52 | under 1 | under 1 | 2.0×10¹ | electrons, under 1 |
| N-on-O substitute | O-rich | 1.12 | K-on-Tl antisite, 8.0×10²⁰ | 1.09 | 2.3×10² | under 1 | 5.7×10⁹ | holes, 1.0×10⁰ to 3.6×10² |
| N-on-O substitute | O-poor | 1.41 | K-on-Tl antisite, 8.0×10²⁰ | 1.40 | under 1 | under 1 | 4.7×10⁴ | holes, under 1 |
| F-on-O substitute | O-rich | 2.29 | K-on-Tl antisite, 8.0×10²⁰ | 1.71 | under 1 | under 1 | under 1 | electrons, under 1 |
| F-on-O substitute | O-poor | 3.61 | K-on-Tl antisite, 8.0×10²⁰ | 3.62 | under 1 | under 1 | under 1 | electrons, under 1 |
| Ba-on-Tl substitute | O-rich | 2.29 | K-on-Tl antisite, 8.0×10²⁰ | 1.71 | under 1 | under 1 | under 1 | electrons, under 1 |
| Ba-on-Tl substitute | O-poor | 3.67 | K-on-Tl antisite, 8.0×10²⁰ | 4.52 | under 1 | under 1 | 2.0×10¹ | electrons, under 1 |
| Ba-on-Rb substitute | O-rich | 2.29 | K-on-Tl antisite, 8.0×10²⁰ | 1.71 | under 1 | under 1 | under 1 | electrons, under 1 |
| Ba-on-Rb substitute | O-poor | 3.67 | K-on-Tl antisite, 8.0×10²⁰ | 4.52 | under 1 | under 1 | 2.0×10¹ | electrons, under 1 |
| H interstitial | O-rich | 2.29 | K-on-Tl antisite, 8.0×10²⁰ | 1.71 | under 1 | under 1 | under 1 | electrons, under 1 |
| H interstitial | O-poor | 3.20 | K-on-Tl antisite, 8.0×10²⁰ | 3.20 | under 1 | under 1 | under 1 | electrons, under 1 |

### Limits

Each dopant was tried on one site, from one start for each charge, or from two spin states for a second carrier on an anion or in a d shell, and all of hydrogen's charges started from its neutral structure. One that would rather sit elsewhere, or pair with a native defect, could compensate itself, and that wasn't tested. The error bars leave out the cell's size and the functional.

For the Ba-on-K substitute at 0 the last electron's orbital lies largely on two host Tl, 6.9 and 7.0 Å away; for the Ba-on-K substitute at −1 the last electron's orbital lies largely on two host Tl, 6.9 and 6.9 Å away, so the host may be trapping them rather than the defect; a level that involves such a charge is doubtful, as the charge correction puts the carrier at the defect.

## Optical transitions of the defects in polymorph F1 of KRbTlP₃O₉

Light moves an electron faster than the atoms can follow. So a defect absorbs at its level's distance from a band plus the energy by which its new charge then relaxes, and emits at that distance less the relaxation of its old one. Each of those relaxation energies needs one charge calculated with the atoms where the other charge had left them.

The supercell of 120 atoms, the settings of VASP's r²SCAN+rVV10, the formation energy and the crystal's chemical potentials are those of the native point defects. There the perfect cell's energy was −1484.4159 eV, and HSE06's band edges gave E_v = −0.576 eV and a gap of 6.17 eV.

In such a cell the atoms screen the old charge q′, and only the electrons screen the new one, q. A unit charge's images cost 0.6371 eV with the electronic permittivity (as DFT gave it for the dielectric response, with principal values of 2.64, 2.64 and 2.66) and 0.2177 eV with the static one, so the relaxed atoms hold a charge p = −q′(1 − 0.2177/0.6371). After Gake, Kumagai, Freysoldt and Oba, the correction is then the old charge's own, less 0.6371(q′ + p)², plus 0.6371(q + p)², less (q + p)C + (q − q′)C′. C is the constant by which the sudden change of potential at the far atoms differs from a point charge's, and C′ is the old charge's such constant, from its table. That point charge is put on the atom with the largest share of the orbital, if that is over a quarter, and otherwise on the defect. A transition's error bar has those two constants' scatter and the two states' change with k. Levels in the gap were taken with common defects first. The list needn't be complete, and some of its defects may be rare.

### The Tl-on-Rb antisite (0/−1)

Among the native defects, the two relaxed states gave these values.

| State | E_defect − E_perfect (eV) | Far atoms' constant (V) | E_corr (eV) | E_f against the pure elements, at E_F = 0 (eV) |
|---|---|---|---|---|
| Tl-on-Rb antisite at 0 | −36.866 | 0.000 | 0.000 | 2.31 |
| Tl-on-Rb antisite at −1 | −32.097 | −0.157 | 0.061 | 7.72 |

At charge 0, with the atoms of charge −1, VASP ended with these iterations and levels, in eV.

```
       N       E                     dE             d eps       ncg     rms          rms(c)
...
DAV:   3    -0.152050073182E+04    0.10681E-02   -0.87119E-01   824   0.167E+00    0.275E+00
DAV:   4    -0.152051501766E+04   -0.14286E-01   -0.27320E-01   840   0.100E+00    0.149E+00
DAV:   5    -0.152050884990E+04    0.61678E-02   -0.56436E-02   832   0.431E-01    0.404E-01
DAV:   6    -0.152050722007E+04    0.16298E-02   -0.21611E-02   848   0.290E-01    0.309E-01
DAV:   7    -0.152050821516E+04   -0.99509E-03   -0.73015E-03   840   0.165E-01    0.200E-01
DAV:   8    -0.152050808347E+04    0.13170E-03   -0.66390E-04   520   0.686E-02
   1 F= -.15205081E+04 E0= -.15205081E+04  d E =-.647800E-29

  free  energy   TOTEN  =     -1520.50808347 eV
  energy  without entropy=    -1520.50808347  energy(sigma->0) =    -1520.50808347

 k-point     1 :       0.2300    0.2700   -0.2500
  band No.  band energies     occupation
    382      -0.2169      2.00000
    383      -0.1591      2.00000
    384      -0.0898      2.00000
    385      -0.0261      2.00000
    386       0.0804      2.00000
    387       0.1133      2.00000
    388       3.7139      0.00000
    389       4.8147      0.00000
    390       5.0956      0.00000
    391       5.4689      0.00000
    392       5.5864      0.00000
    393       5.7390      0.00000
```

This single point took 4 min of wall time on 16 CPU cores. Its potentials at the atoms were these, and are compared with those of the old charge's relaxed cell. Its atoms are O 1 to 72, P 73 to 96, K 97 to 104, Rb 105 to 111 and Tl 112 to 120.

```
       1 -79.0293       2 -79.0231       3 -78.9446       4 -79.0920       5 -76.7347
       6 -76.7580       7 -76.7224       8 -76.9669       9 -76.8376      10 -76.8428
      11 -76.6697      12 -76.8862      13 -78.9954      14 -78.9858      15 -79.1624
      16 -78.9498      17 -76.9305      18 -77.3082      19 -76.8366      20 -77.2457
      21 -76.6694      22 -76.9810      23 -76.7729      24 -76.8346      25 -78.9281
      26 -78.8973      27 -78.8820      28 -79.0780      29 -76.9633      30 -77.1177
      31 -76.8400      32 -76.7366      33 -76.8085      34 -77.3243      35 -76.8222
      36 -76.8600      37 -79.0809      38 -78.9455      39 -79.0610      40 -79.0216
      41 -76.7431      42 -76.7507      43 -76.6963      44 -76.9710      45 -76.8490
      46 -76.7856      47 -76.7581      48 -76.8929      49 -78.9365      50 -79.2134
      51 -78.8820      52 -79.1095      53 -76.9549      54 -76.6922      55 -76.7401
      56 -76.8546      57 -76.6864      58 -77.1747      59 -76.8329      60 -77.5067
      61 -79.3191      62 -79.0352      63 -78.9352      64 -79.2710      65 -76.9025
      66 -76.8036      67 -76.8852      68 -77.2948      69 -76.8488      70 -76.7412
      71 -76.8083      72 -77.0736      73 -92.0339      74 -91.9105      75 -91.8960
      76 -92.0056      77 -91.8340      78 -91.9374      79 -91.9094      80 -91.9261
      81 -91.9675      82 -92.2148      83 -91.8632      84 -91.9499      85 -91.9909
      86 -91.8821      87 -91.8853      88 -92.0207      89 -91.8688      90 -92.2460
      91 -92.0261      92 -92.3538      93 -92.0678      94 -91.8609      95 -91.8764
      96 -92.2218      97 -14.2603      98 -13.8110      99 -14.0994     100 -13.6933
     101 -14.1800     102 -13.9535     103 -13.9264     104 -13.8326     105 -14.5042
     106 -14.2610     107 -14.4249     108 -14.4442     109 -14.3539     110 -14.1175
     111 -14.3996     112 -92.4836     113 -93.5639     114 -92.5639     115 -93.6481
     116 -92.4296     117 -92.3343     118 -92.5793     119 -92.5549     120 -92.3083
```

Here p = 0.658, and C = 0.069 V with a scatter of 0.087 V, so the correction is 0.061 − 0.6371 × (−0.342)² + 0.6371 × (0.658)² − (0.658)(0.069) − (+1)(−0.157) = +0.374 eV. Charge 0 then relaxes by (−1520.5081 + (0.374)) − (−1521.2822 + (0.000)) = 1.15 eV.

At charge −1, with the atoms of charge 0, VASP ended with these iterations and levels, in eV.

```
       N       E                     dE             d eps       ncg     rms          rms(c)
...
DAV:  11    -0.151596862293E+04   -0.63256E-01   -0.53237E-01  1712   0.153E+00    0.157E+00
DAV:  12    -0.151598642749E+04   -0.17805E-01   -0.13696E-01  1664   0.662E-01    0.719E-01
DAV:  13    -0.151598941662E+04   -0.29891E-02   -0.20280E-02  1680   0.273E-01    0.374E-01
DAV:  14    -0.151598846538E+04    0.95124E-03   -0.16758E-02  1552   0.246E-01    0.126E-01
DAV:  15    -0.151598816019E+04    0.30519E-03   -0.13891E-03  1440   0.887E-02    0.836E-02
DAV:  16    -0.151598811952E+04    0.40669E-04   -0.68951E-04  1072   0.550E-02
   1 F= -.15159881E+04 E0= -.15159881E+04  d E =-.527187E-13  mag=     1.0000

  free  energy   TOTEN  =     -1515.98811952 eV
  energy  without entropy=    -1515.98811952  energy(sigma->0) =    -1515.98811952

 spin component 1
 k-point     1 :       0.2300    0.2700   -0.2500
  band No.  band energies     occupation
    383      -0.0987      1.00000
    384      -0.0605      1.00000
    385      -0.0334      1.00000
    386       0.0306      1.00000
    387       0.1563      1.00000
    388       5.3049      1.00000
    389       5.5119      0.00000
    390       5.5962      0.00000
    391       5.6569      0.00000
    392       5.7380      0.00000
    393       5.8856      0.00000
    394       5.9373      0.00000
 spin component 2
 k-point     1 :       0.2300    0.2700   -0.2500
  band No.  band energies     occupation
    382      -0.1130      1.00000
    383      -0.0803      1.00000
    384      -0.0393      1.00000
    385      -0.0013      1.00000
    386       0.0705      1.00000
    387       0.1963      1.00000
    388       5.4419      0.00000
    389       5.6059      0.00000
    390       5.6745      0.00000
    391       5.7130      0.00000
    392       5.8018      0.00000
    393       5.9490      0.00000
```

This single point took 10 min of wall time on 16 CPU cores. Its potentials at the atoms were these, and are compared with those of the old charge's relaxed cell. Its atoms are O 1 to 72, P 73 to 96, K 97 to 104, Rb 105 to 111 and Tl 112 to 120.

```
       1 -79.0182       2 -78.9694       3 -79.0402       4 -79.0234       5 -76.9448
       6 -76.8738       7 -76.9372       8 -77.0199       9 -76.9615      10 -76.9246
      11 -76.8505      12 -76.9629      13 -79.0730      14 -79.0715      15 -79.1141
      16 -79.1207      17 -76.9693      18 -76.8095      19 -76.8388      20 -76.8560
      21 -76.9161      22 -76.8564      23 -76.9431      24 -76.9767      25 -79.0937
      26 -79.1372      27 -79.0766      28 -79.0145      29 -76.8743      30 -76.9909
      31 -76.9877      32 -76.8477      33 -76.9068      34 -76.8197      35 -77.0031
      36 -76.7828      37 -78.9838      38 -79.1210      39 -79.0973      40 -79.0429
      41 -76.9368      42 -76.9440      43 -76.9497      44 -77.0236      45 -76.9542
      46 -76.9896      47 -76.9608      48 -76.9624      49 -79.0931      50 -79.1143
      51 -79.1472      52 -79.0266      53 -76.9265      54 -76.8548      55 -76.9666
      56 -76.9691      57 -76.8819      58 -76.8647      59 -76.9524      60 -76.8121
      61 -79.0005      62 -79.1149      63 -79.1301      64 -78.9492      65 -76.9428
      66 -77.0130      67 -77.0004      68 -76.6893      69 -76.8589      70 -76.9555
      71 -77.0079      72 -76.8311      73 -92.0114      74 -91.9965      75 -91.9450
      76 -92.0680      77 -92.0423      78 -91.9746      79 -92.0784      80 -92.0722
      81 -92.0258      82 -92.0302      83 -92.0740      84 -91.9272      85 -92.0234
      86 -92.0835      87 -92.0674      88 -92.0707      89 -92.0052      90 -91.9906
      91 -92.0906      92 -91.9466      93 -91.9666      94 -92.0930      95 -92.0845
      96 -91.8734      97 -14.2308      98 -14.1592      99 -14.0916     100 -14.0584
     101 -14.2768     102 -14.1700     103 -14.1670     104 -14.0123     105 -14.5160
     106 -14.4033     107 -14.5432     108 -14.5439     109 -14.4631     110 -14.4844
     111 -14.5269     112 -92.4761     113 -92.0471     114 -92.4667     115 -92.1161
     116 -92.4396     117 -92.5165     118 -92.3657     119 -92.4498     120 -92.4761
```

Here p = 0.000, and C = −0.176 V with a scatter of 0.075 V, so the correction is 0.000 − 0.6371 × (0.000)² + 0.6371 × (−1.000)² − (−1.000)(−0.176) − (−1)(0.000) = +0.462 eV. Charge −1 then relaxes by (−1515.9881 + (0.462)) − (−1516.5129 + (0.061)) = 0.93 eV. At these atoms the electron is spread widely enough to count as a band's, so the defect's own relaxation energy may be larger than this.

The level is the difference of the two formation energies, 7.72 − (2.31) = 5.41 eV above the valence band. A carrier spread out at the other charge's atoms, so the marked energies may be only bounds, with no band shape.

| The carrier comes from or goes to the | Zero-phonon line (eV) | Absorption (eV) | Emission (eV) | Width at 300 K (eV) |
|---|---|---|---|---|
| conduction band | 6.17 − 5.41 = 0.76 | 0.76 + 1.15 = 1.91 ± 0.11 | 0.76 − 0.93 = −0.17 ± 0.08 or less (so no light) |  |
| valence band | 5.41 | 5.41 + 0.93 = 6.33 ± 0.08 or more | 5.41 − 1.15 = 4.26 ± 0.11 |  |

### The Tl-on-Rb antisite (−1/−2)

Among the native defects, the two relaxed states gave these values.

| State | E_defect − E_perfect (eV) | Far atoms' constant (V) | E_corr (eV) | E_f against the pure elements, at E_F = 0 (eV) |
|---|---|---|---|---|
| Tl-on-Rb antisite at −1 | −32.097 | −0.157 | 0.061 | 7.72 |
| Tl-on-Rb antisite at −2 | −27.369 | −0.199 | 0.472 | 13.43 |

At charge −1, with the atoms of charge −2, VASP ended with these iterations and levels, in eV.

```
       N       E                     dE             d eps       ncg     rms          rms(c)
...
DAV:  11    -0.151589173334E+04   -0.50620E-01   -0.52419E-01  1696   0.155E+00    0.157E+00
DAV:  12    -0.151590839787E+04   -0.16665E-01   -0.16490E-01  1680   0.782E-01    0.713E-01
DAV:  13    -0.151590981854E+04   -0.14207E-02   -0.32010E-02  1720   0.365E-01    0.416E-01
DAV:  14    -0.151590779265E+04    0.20259E-02   -0.21983E-02  1664   0.311E-01    0.146E-01
DAV:  15    -0.151590710885E+04    0.68380E-03   -0.24526E-03  1568   0.136E-01    0.110E-01
DAV:  16    -0.151590699195E+04    0.11690E-03   -0.17809E-03  1520   0.939E-02
   1 F= -.15159070E+04 E0= -.15159070E+04  d E =-.484452E-23  mag=     1.0000

  free  energy   TOTEN  =     -1515.90699195 eV
  energy  without entropy=    -1515.90699195  energy(sigma->0) =    -1515.90699195

 spin component 1
 k-point     1 :       0.2300    0.2700   -0.2500
  band No.  band energies     occupation
    383      -0.2218      1.00000
    384      -0.1623      1.00000
    385      -0.0769      1.00000
    386       0.0378      1.00000
    387       0.0693      1.00000
    388       3.1661      1.00000
    389       4.3507      0.00000
    390       5.0636      0.00000
    391       5.2253      0.00000
    392       5.5232      0.00000
    393       5.6779      0.00000
    394       5.7167      0.00000
 spin component 2
 k-point     1 :       0.2300    0.2700   -0.2500
  band No.  band energies     occupation
    382      -0.3206      1.00000
    383      -0.2145      1.00000
    384      -0.1553      1.00000
    385      -0.0754      1.00000
    386       0.0387      1.00000
    387       0.0712      1.00000
    388       3.9755      0.00000
    389       4.6319      0.00000
    390       5.2557      0.00000
    391       5.3229      0.00000
    392       5.5969      0.00000
    393       5.7295      0.00000
```

This single point took 6 min of wall time on 16 CPU cores. Its potentials at the atoms were these, and are compared with those of the old charge's relaxed cell. Its atoms are O 1 to 72, P 73 to 96, K 97 to 104, Rb 105 to 111 and Tl 112 to 120.

```
       1 -78.8900       2 -79.0170       3 -78.9587       4 -78.9584       5 -76.7850
       6 -76.9024       7 -76.8786       8 -77.0380       9 -76.8789      10 -76.9704
      11 -76.6785      12 -76.9718      13 -79.0326      14 -79.0909      15 -79.1020
      16 -79.0427      17 -76.9422      18 -76.8764      19 -76.7029      20 -77.0569
      21 -76.7855      22 -77.1740      23 -76.7124      24 -76.9761      25 -79.0578
      26 -79.0091      27 -79.0172      28 -78.9750      29 -76.7348      30 -77.0093
      31 -76.9100      32 -76.5280      33 -76.7989      34 -77.1692      35 -76.8911
      36 -76.7045      37 -79.2216      38 -78.9703      39 -78.9815      40 -79.1061
      41 -76.8484      42 -76.8618      43 -76.7643      44 -77.0624      45 -76.9363
      46 -76.8719      47 -76.8037      48 -77.0167      49 -79.0410      50 -79.1079
      51 -78.9372      52 -79.1582      53 -77.0584      54 -76.6995      55 -76.7499
      56 -77.1775      57 -76.7720      58 -76.9465      59 -76.8406      60 -77.3724
      61 -79.2838      62 -79.0025      63 -78.9892      64 -79.5487      65 -76.9475
      66 -76.9067      67 -76.9062      68 -77.1040      69 -76.8671      70 -76.8637
      71 -76.8567      72 -77.2864      73 -91.9269      74 -92.0187      75 -91.8540
      76 -92.0829      77 -91.9251      78 -92.0120      79 -91.9536      80 -92.1134
      81 -91.9738      82 -92.1137      83 -91.9840      84 -91.7694      85 -92.0818
      86 -91.9641      87 -91.8906      88 -92.0803      89 -91.9428      90 -91.9963
      91 -92.0132      92 -92.2580      93 -92.1571      94 -91.9601      95 -91.9232
      96 -92.3032      97 -14.2486      98 -13.9136      99 -14.0302     100 -13.7881
     101 -14.2848     102 -14.2399     103 -14.0064     104 -13.7428     105 -14.4886
     106 -14.3357     107 -14.5991     108 -14.5149     109 -14.4682     110 -14.0663
     111 -14.4106     112 -92.4640     113 -92.7704     114 -92.5502     115 -92.7407
     116 -92.3494     117 -92.5734     118 -92.8110     119 -93.0296     120 -92.4315
```

Here p = 1.317, and C = 0.097 V with a scatter of 0.089 V, so the correction is 0.472 − 0.6371 × (−0.683)² + 0.6371 × (0.317)² − (0.317)(0.097) − (+1)(−0.199) = +0.407 eV. Charge −1 then relaxes by (−1515.9070 + (0.407)) − (−1516.5129 + (0.061)) = 0.95 eV.

At charge −2, with the atoms of charge −1, VASP ended with these iterations and levels, in eV.

```
       N       E                     dE             d eps       ncg     rms          rms(c)
...
DAV:   3    -0.151127398223E+04   -0.99064E-02   -0.94692E-01   832   0.167E+00    0.248E+00
DAV:   4    -0.151128197035E+04   -0.79881E-02   -0.28832E-01   856   0.100E+00    0.134E+00
DAV:   5    -0.151127821540E+04    0.37549E-02   -0.48574E-02   832   0.380E-01    0.364E-01
DAV:   6    -0.151127669318E+04    0.15222E-02   -0.15925E-02   824   0.254E-01    0.229E-01
DAV:   7    -0.151127787308E+04   -0.11799E-02   -0.72541E-03   832   0.163E-01    0.195E-01
DAV:   8    -0.151127766875E+04    0.20433E-03   -0.86623E-04   560   0.695E-02
   1 F= -.15112777E+04 E0= -.15112777E+04  d E =-.194824E-14

  free  energy   TOTEN  =     -1511.27766875 eV
  energy  without entropy=    -1511.27766875  energy(sigma->0) =    -1511.27766875

 k-point     1 :       0.2300    0.2700   -0.2500
  band No.  band energies     occupation
    383      -0.1285      2.00000
    384      -0.1016      2.00000
    385      -0.0533      2.00000
    386       0.0932      2.00000
    387       0.3518      2.00000
    388       5.1542      2.00000
    389       5.3762      0.00000
    390       5.5795      0.00000
    391       5.6461      0.00000
    392       5.6851      0.00000
    393       5.8487      0.00000
    394       5.9103      0.00000
```

This single point took 3 min of wall time on 16 CPU cores. Its potentials at the atoms were these, and are compared with those of the old charge's relaxed cell. Its atoms are O 1 to 72, P 73 to 96, K 97 to 104, Rb 105 to 111 and Tl 112 to 120.

```
       1 -78.9545       2 -78.8234       3 -78.9665       4 -78.8281       5 -76.9664
       6 -76.8899       7 -77.0287       8 -77.0836       9 -76.8681      10 -76.8954
      11 -76.7553      12 -77.0575      13 -79.1879      14 -79.0428      15 -79.1522
      16 -79.1930      17 -77.0404      18 -76.7960      19 -76.6356      20 -76.8022
      21 -76.9757      22 -76.6062      23 -77.0164      24 -77.0209      25 -79.1172
      26 -79.2553      27 -79.1292      28 -78.9437      29 -76.6186      30 -76.8383
      31 -77.1181      32 -76.7659      33 -76.9484      34 -76.7676      35 -77.1703
      36 -76.5906      37 -79.0791      38 -79.2719      39 -79.1879      40 -79.2034
      41 -77.0097      42 -77.0495      43 -77.0345      44 -76.9459      45 -77.1084
      46 -77.0353      47 -77.1139      48 -76.9226      49 -79.0840      50 -79.1950
      51 -79.2143      52 -79.0912      53 -76.9877      54 -76.7871      55 -77.0924
      56 -77.0105      57 -76.9350      58 -76.8425      59 -77.0810      60 -76.8557
      61 -79.0979      62 -79.1365      63 -79.2492      64 -79.0410      65 -77.1119
      66 -77.1327      67 -77.1318      68 -76.6879      69 -76.9576      70 -77.0465
      71 -77.0896      72 -76.6990      73 -91.8903      74 -91.9985      75 -91.8521
      76 -92.1857      77 -92.0974      78 -91.8753      79 -92.1655      80 -92.1318
      81 -92.0751      82 -91.9862      83 -92.2027      84 -91.8496      85 -92.1871
      86 -92.1963      87 -92.2116      88 -92.0197      89 -92.0851      90 -92.0161
      91 -92.2056      92 -91.9796      93 -92.0563      94 -92.2090      95 -92.1690
      96 -91.8906      97 -14.2927      98 -14.1957      99 -14.1743     100 -14.0252
     101 -14.4503     102 -14.3700     103 -14.2809     104 -13.9767     105 -14.5099
     106 -14.4283     107 -14.5908     108 -14.6595     109 -14.5513     110 -14.4812
     111 -14.4103     112 -92.6792     113 -91.2632     114 -92.4254     115 -91.2654
     116 -92.5047     117 -92.5622     118 -92.2072     119 -92.5752     120 -92.6676
```

Here p = 0.658, and C = −0.147 V with a scatter of 0.068 V, so the correction is 0.061 − 0.6371 × (−0.342)² + 0.6371 × (−1.342)² − (−1.342)(−0.147) − (−1)(−0.157) = +0.779 eV. Charge −2 then relaxes by (−1511.2777 + (0.779)) − (−1511.7845 + (0.472)) = 0.81 eV.

The level is the difference of the two formation energies, 13.43 − (7.72) = 5.72 eV above the valence band. Between the two relaxed structures the atoms move by ΔQ = √(Σ m Δr²) = 16.30 amu^½ Å, and the furthest by 0.80 Å. ΔQ counts only the supercell's atoms, so the frequency takes the relaxation energies E′ before any correction, 0.606 eV at charge −1 and 0.507 eV at −2. Taking that one coordinate as harmonic, ħω = ħ√(2E′)/ΔQ is then 4.4 and 4.0 meV. The Huang–Rhys factors, the corrected energies over those, are 218.1 and 203.8. An emission band's width is √(8 ln 2) S_g ħω_g √(coth(ħω_e/2kT)/S_e), where g is the state that it ends in and e the one that it starts from.

| The carrier comes from or goes to the | Zero-phonon line (eV) | Absorption (eV) | Emission (eV) | Width at 300 K (eV) |
|---|---|---|---|---|
| conduction band | 6.17 − 5.72 = 0.45 | 0.45 + 0.95 = 1.40 ± 0.15 | 0.45 − 0.81 = −0.36 ± 0.13 (so no light) |  |
| valence band | 5.72 | 5.72 + 0.81 = 6.53 ± 0.13 | 5.72 − 0.95 = 4.76 ± 0.15 | 0.57 |

### The Tl-on-K antisite (0/−1)

Among the native defects, the two relaxed states gave these values.

| State | E_defect − E_perfect (eV) | Far atoms' constant (V) | E_corr (eV) | E_f against the pure elements, at E_F = 0 (eV) |
|---|---|---|---|---|
| Tl-on-K antisite at 0 | −44.777 | 0.000 | 0.000 | 2.33 |
| Tl-on-K antisite at −1 | −40.062 | −0.158 | 0.060 | 7.68 |

At charge 0, with the atoms of charge −1, VASP ended with these iterations and levels, in eV.

```
       N       E                     dE             d eps       ncg     rms          rms(c)
...
DAV:   3    -0.152843293596E+04    0.29886E-03   -0.88724E-01   832   0.169E+00    0.276E+00
DAV:   4    -0.152844731114E+04   -0.14375E-01   -0.28347E-01   864   0.102E+00    0.151E+00
DAV:   5    -0.152844088602E+04    0.64251E-02   -0.57982E-02   832   0.436E-01    0.408E-01
DAV:   6    -0.152843924254E+04    0.16435E-02   -0.22287E-02   832   0.295E-01    0.313E-01
DAV:   7    -0.152844024503E+04   -0.10025E-02   -0.72883E-03   824   0.164E-01    0.199E-01
DAV:   8    -0.152844012000E+04    0.12503E-03   -0.70172E-04   552   0.703E-02
   1 F= -.15284401E+04 E0= -.15284401E+04  d E =-.237707E-25

  free  energy   TOTEN  =     -1528.44012000 eV
  energy  without entropy=    -1528.44012000  energy(sigma->0) =    -1528.44012000

 k-point     1 :       0.2300    0.2700   -0.2500
  band No.  band energies     occupation
    382      -0.3168      2.00000
    383      -0.1701      2.00000
    384      -0.0945      2.00000
    385      -0.0436      2.00000
    386       0.0724      2.00000
    387       0.2641      2.00000
    388       3.6688      0.00000
    389       4.8377      0.00000
    390       4.9565      0.00000
    391       5.4751      0.00000
    392       5.6770      0.00000
    393       5.7106      0.00000
```

This single point took 3 min of wall time on 16 CPU cores. Its potentials at the atoms were these, and are compared with those of the old charge's relaxed cell. Its atoms are O 1 to 72, P 73 to 96, K 97 to 103, Rb 104 to 111 and Tl 112 to 120.

```
       1 -78.9626       2 -79.0098       3 -78.8851       4 -79.0134       5 -76.8712
       6 -76.6846       7 -76.8986       8 -77.2335       9 -76.8890      10 -76.9025
      11 -76.7500      12 -77.3153      13 -79.2296      14 -78.8684      15 -78.9234
      16 -79.0386      17 -76.9926      18 -77.1142      19 -76.7296      20 -77.4123
      21 -76.7672      22 -76.7686      23 -76.7265      24 -76.9721      25 -79.0229
      26 -79.0366      27 -78.9775      28 -79.1350      29 -76.8703      30 -76.8114
      31 -76.7063      32 -76.8409      33 -76.7068      34 -76.7778      35 -76.7910
      36 -76.8711      37 -78.9968      38 -79.1802      39 -79.2048      40 -79.1029
      41 -76.8977      42 -77.2737      43 -76.7278      44 -76.9596      45 -76.8483
      46 -77.1098      47 -76.8005      48 -76.8572      49 -78.9527      50 -79.0185
      51 -78.8881      52 -79.1878      53 -76.8763      54 -76.6806      55 -76.7654
      56 -76.8200      57 -76.8032      58 -77.3520      59 -76.7375      60 -77.1974
      61 -79.0794      62 -78.9385      63 -79.0118      64 -79.0295      65 -76.8282
      66 -76.7988      67 -76.7051      68 -76.8215      69 -76.7713      70 -76.7300
      71 -76.8001      72 -76.8361      73 -91.9722      74 -91.9236      75 -91.8642
      76 -92.2611      77 -91.9285      78 -91.8314      79 -91.8318      80 -92.0137
      81 -91.9922      82 -91.8890      83 -91.9765      84 -91.9772      85 -91.9514
      86 -92.1958      87 -91.9608      88 -91.9836      89 -92.0152      90 -92.2220
      91 -91.8588      92 -92.2750      93 -91.9440      94 -91.8856      95 -91.8847
      96 -91.9368      97 -13.6710      98 -13.9729      99 -13.7293     100 -14.1096
     101 -13.9032     102 -13.7750     103 -13.9258     104 -14.4739     105 -14.3631
     106 -14.3467     107 -14.4268     108 -14.3808     109 -14.3294     110 -14.2155
     111 -14.4277     112 -93.6379     113 -92.5550     114 -93.7223     115 -92.6622
     116 -92.3661     117 -92.4322     118 -92.5260     119 -92.5824     120 -92.1286
```

Here p = 0.658, and C = 0.072 V with a scatter of 0.099 V, so the correction is 0.060 − 0.6371 × (−0.342)² + 0.6371 × (0.658)² − (0.658)(0.072) − (+1)(−0.158) = +0.372 eV. Charge 0 then relaxes by (−1528.4401 + (0.372)) − (−1529.1927 + (0.000)) = 1.12 eV.

At charge −1, with the atoms of charge 0, VASP ended with these iterations and levels, in eV.

```
       N       E                     dE             d eps       ncg     rms          rms(c)
...
DAV:  11    -0.152387105054E+04   -0.64739E-01   -0.54407E-01  1720   0.154E+00    0.159E+00
DAV:  12    -0.152388813740E+04   -0.17087E-01   -0.13883E-01  1664   0.665E-01    0.727E-01
DAV:  13    -0.152389118703E+04   -0.30496E-02   -0.20036E-02  1664   0.277E-01    0.379E-01
DAV:  14    -0.152389028745E+04    0.89957E-03   -0.17557E-02  1584   0.254E-01    0.130E-01
DAV:  15    -0.152388997737E+04    0.31008E-03   -0.14815E-03  1472   0.929E-02    0.864E-02
DAV:  16    -0.152388994152E+04    0.35858E-04   -0.91225E-04  1248   0.624E-02
   1 F= -.15238899E+04 E0= -.15238899E+04  d E =-.232959E-12  mag=     1.0000

  free  energy   TOTEN  =     -1523.88994152 eV
  energy  without entropy=    -1523.88994152  energy(sigma->0) =    -1523.88994152

 spin component 1
 k-point     1 :       0.2300    0.2700   -0.2500
  band No.  band energies     occupation
    383      -0.1177      1.00000
    384      -0.0622      1.00000
    385      -0.0227      1.00000
    386       0.0473      1.00000
    387       0.1122      1.00000
    388       5.3177      1.00000
    389       5.5163      0.00000
    390       5.5806      0.00000
    391       5.7114      0.00000
    392       5.7912      0.00000
    393       5.8827      0.00000
    394       5.9123      0.00000
 spin component 2
 k-point     1 :       0.2300    0.2700   -0.2500
  band No.  band energies     occupation
    382      -0.1241      1.00000
    383      -0.0997      1.00000
    384      -0.0383      1.00000
    385       0.0075      1.00000
    386       0.0821      1.00000
    387       0.1548      1.00000
    388       5.4615      0.00000
    389       5.6115      0.00000
    390       5.6748      0.00000
    391       5.7833      0.00000
    392       5.8572      0.00000
    393       5.9337      0.00000
```

This single point took 4 min of wall time on 16 CPU cores. Its potentials at the atoms were these, and are compared with those of the old charge's relaxed cell. Its atoms are O 1 to 72, P 73 to 96, K 97 to 103, Rb 104 to 111 and Tl 112 to 120.

```
       1 -79.0522       2 -79.0333       3 -79.0897       4 -79.0684       5 -76.9184
       6 -76.8249       7 -76.8338       8 -76.9402       9 -76.9964      10 -76.8328
      11 -76.9157      12 -76.7872      13 -79.0323      14 -79.1450      15 -79.1279
      16 -79.0618      17 -76.8815      18 -76.8551      19 -76.8932      20 -76.8047
      21 -76.8628      22 -76.9342      23 -76.9581      24 -76.8746      25 -79.0621
      26 -79.0633      27 -79.0525      28 -78.9995      29 -76.9858      30 -77.0401
      31 -77.0285      32 -76.8726      33 -76.8665      34 -76.9748      35 -76.9135
      36 -76.8742      37 -79.0644      38 -79.0562      39 -79.0643      40 -79.0265
      41 -76.8767      42 -76.7780      43 -76.9451      44 -77.0183      45 -76.9583
      46 -76.9406      47 -76.9094      48 -76.9748      49 -79.0651      50 -79.0928
      51 -79.1553      52 -79.0437      53 -76.9247      54 -76.9282      55 -76.9122
      56 -76.9398      57 -76.8682      58 -76.8103      59 -76.9442      60 -76.8420
      61 -79.0414      62 -79.1487      63 -79.0713      64 -79.0428      65 -76.9879
      66 -76.9551      67 -76.9979      68 -76.9082      69 -76.9094      70 -76.8929
      71 -77.0108      72 -76.9092      73 -92.0702      74 -91.9536      75 -92.0079
      76 -91.9701      77 -91.9995      78 -92.0584      79 -92.1105      80 -92.0078
      81 -91.9732      82 -92.1069      83 -91.9886      84 -91.9672      85 -92.0488
      86 -91.9802      87 -92.0162      88 -92.0766      89 -91.9784      90 -91.9820
      91 -92.0858      92 -91.9382      93 -92.0026      94 -92.0389      95 -92.0794
      96 -92.0025      97 -14.0814      98 -14.1140      99 -14.0630     100 -14.2815
     101 -14.0929     102 -14.1198     103 -14.0717     104 -14.5633     105 -14.4174
     106 -14.4101     107 -14.5102     108 -14.4494     109 -14.4166     110 -14.4550
     111 -14.5525     112 -92.0750     113 -92.4064     114 -92.1457     115 -92.4165
     116 -92.5078     117 -92.4945     118 -92.3907     119 -92.5551     120 -92.4077
```

Here p = 0.000, and C = −0.177 V with a scatter of 0.079 V, so the correction is 0.000 − 0.6371 × (0.000)² + 0.6371 × (−1.000)² − (−1.000)(−0.177) − (−1)(0.000) = +0.460 eV. Charge −1 then relaxes by (−1523.8899 + (0.460)) − (−1524.4774 + (0.060)) = 0.99 eV. At these atoms the electron is spread widely enough to count as a band's, so the defect's own relaxation energy may be larger than this.

The level is the difference of the two formation energies, 7.68 − (2.33) = 5.35 eV above the valence band. A carrier spread out at the other charge's atoms, so the marked energies may be only bounds, with no band shape.

| The carrier comes from or goes to the | Zero-phonon line (eV) | Absorption (eV) | Emission (eV) | Width at 300 K (eV) |
|---|---|---|---|---|
| conduction band | 6.17 − 5.35 = 0.82 | 0.82 + 1.12 = 1.94 ± 0.12 | 0.82 − 0.99 = −0.17 ± 0.08 or less (so no light) |  |
| valence band | 5.35 | 5.35 + 0.99 = 6.34 ± 0.08 or more | 5.35 − 1.12 = 4.23 ± 0.12 |  |

### The Tl-on-K antisite (−1/−2)

Among the native defects, the two relaxed states gave these values.

| State | E_defect − E_perfect (eV) | Far atoms' constant (V) | E_corr (eV) | E_f against the pure elements, at E_F = 0 (eV) |
|---|---|---|---|---|
| Tl-on-K antisite at −1 | −40.062 | −0.158 | 0.060 | 7.68 |
| Tl-on-K antisite at −2 | −34.985 | −0.184 | 0.503 | 13.77 |

At charge −1, with the atoms of charge −2, VASP ended with these iterations and levels, in eV.

```
       N       E                     dE             d eps       ncg     rms          rms(c)
...
DAV:  11    -0.152416286554E+04   -0.53310E-01   -0.52406E-01  1696   0.155E+00    0.157E+00
DAV:  12    -0.152417983679E+04   -0.16971E-01   -0.16550E-01  1664   0.783E-01    0.734E-01
DAV:  13    -0.152418150261E+04   -0.16658E-02   -0.29427E-02  1728   0.344E-01    0.421E-01
DAV:  14    -0.152417953055E+04    0.19721E-02   -0.20991E-02  1648   0.315E-01    0.138E-01
DAV:  15    -0.152417890647E+04    0.62409E-03   -0.25441E-03  1584   0.142E-01    0.106E-01
DAV:  16    -0.152417880394E+04    0.10252E-03   -0.13740E-03  1416   0.804E-02
   1 F= -.15241788E+04 E0= -.15241788E+04  d E =-.499466E-31  mag=     1.0000

  free  energy   TOTEN  =     -1524.17880394 eV
  energy  without entropy=    -1524.17880394  energy(sigma->0) =    -1524.17880394

 spin component 1
 k-point     1 :       0.2300    0.2700   -0.2500
  band No.  band energies     occupation
    383      -0.2771      1.00000
    384      -0.2160      1.00000
    385      -0.1339      1.00000
    386      -0.0269      1.00000
    387       0.3198      1.00000
    388       3.5524      1.00000
    389       4.9579      0.00000
    390       5.0772      0.00000
    391       5.4321      0.00000
    392       5.6324      0.00000
    393       5.7430      0.00000
    394       5.7853      0.00000
 spin component 2
 k-point     1 :       0.2300    0.2700   -0.2500
  band No.  band energies     occupation
    382      -0.3273      1.00000
    383      -0.2643      1.00000
    384      -0.2099      1.00000
    385      -0.1326      1.00000
    386      -0.0264      1.00000
    387       0.3211      1.00000
    388       4.6065      0.00000
    389       5.1081      0.00000
    390       5.2260      0.00000
    391       5.4519      0.00000
    392       5.6485      0.00000
    393       5.7849      0.00000
```

This single point took 4 min of wall time on 16 CPU cores. Its potentials at the atoms were these, and are compared with those of the old charge's relaxed cell. Its atoms are O 1 to 72, P 73 to 96, K 97 to 103, Rb 104 to 111 and Tl 112 to 120.

```
       1 -79.0281       2 -78.9982       3 -78.9573       4 -79.1039       5 -77.0145
       6 -76.6340       7 -76.7890       8 -77.1069       9 -76.9995      10 -76.8411
      11 -76.8784      12 -77.0789      13 -79.2495      14 -78.9806      15 -78.9950
      16 -79.1393      17 -76.9858      18 -77.0329      19 -76.8785      20 -77.3132
      21 -76.8722      22 -76.8846      23 -76.8241      24 -76.8868      25 -79.0489
      26 -78.9605      27 -78.9263      28 -79.0870      29 -76.9800      30 -76.9256
      31 -76.8388      32 -76.8728      33 -76.7097      34 -76.8619      35 -76.8140
      36 -76.9037      37 -79.0449      38 -79.1225      39 -79.1719      40 -79.1237
      41 -76.9641      42 -77.0257      43 -76.8180      44 -77.0945      45 -76.9016
      46 -76.9972      47 -76.8431      48 -76.9789      49 -79.0886      50 -79.0356
      51 -78.9493      52 -79.2864      53 -76.9837      54 -76.8032      55 -76.7824
      56 -76.8473      57 -76.8987      58 -77.1352      59 -76.7430      60 -77.1712
      61 -79.1459      62 -78.9796      63 -78.9880      64 -79.1133      65 -76.9070
      66 -76.8388      67 -76.7338      68 -76.8946      69 -76.8680      70 -76.7650
      71 -76.9168      72 -76.9316      73 -92.0755      74 -91.9062      75 -91.9748
      76 -92.1550      77 -92.0535      78 -91.9456      79 -91.9434      80 -92.0374
      81 -92.0168      82 -91.9763      83 -91.9263      84 -92.0153      85 -92.0056
      86 -92.0713      87 -91.9699      88 -92.1082      89 -92.0946      90 -92.1315
      91 -91.8813      92 -92.2579      93 -92.0360      94 -91.9268      95 -91.9550
      96 -92.0198      97 -13.6995      98 -14.0294      99 -13.7344     100 -14.2436
     101 -13.9557     102 -13.8147     103 -14.0943     104 -14.5423     105 -14.4485
     106 -14.4599     107 -14.4085     108 -14.3392     109 -14.2854     110 -14.3758
     111 -14.5444     112 -92.4053     113 -92.7208     114 -92.5472     115 -92.7086
     116 -92.5359     117 -92.5502     118 -92.7115     119 -92.7125     120 -92.1317
```

Here p = 1.317, and C = 0.096 V with a scatter of 0.079 V, so the correction is 0.503 − 0.6371 × (−0.683)² + 0.6371 × (0.317)² − (0.317)(0.096) − (+1)(−0.184) = +0.423 eV. Charge −1 then relaxes by (−1524.1788 + (0.423)) − (−1524.4774 + (0.060)) = 0.66 eV.

At charge −2, with the atoms of charge −1, VASP ended with these iterations and levels, in eV.

```
       N       E                     dE             d eps       ncg     rms          rms(c)
...
DAV:   3    -0.151917241361E+04   -0.12235E-01   -0.90808E-01   832   0.164E+00    0.251E+00
DAV:   4    -0.151918075914E+04   -0.83455E-02   -0.27268E-01   856   0.983E-01    0.132E+00
DAV:   5    -0.151917720137E+04    0.35578E-02   -0.47347E-02   832   0.376E-01    0.362E-01
DAV:   6    -0.151917579295E+04    0.14084E-02   -0.15997E-02   832   0.254E-01    0.239E-01
DAV:   7    -0.151917677766E+04   -0.98471E-03   -0.55272E-03   832   0.141E-01    0.170E-01
DAV:   8    -0.151917670403E+04    0.73636E-04   -0.77293E-04   552   0.677E-02
   1 F= -.15191767E+04 E0= -.15191767E+04  d E =-.721155E-12

  free  energy   TOTEN  =     -1519.17670403 eV
  energy  without entropy=    -1519.17670403  energy(sigma->0) =    -1519.17670403

 k-point     1 :       0.2300    0.2700   -0.2500
  band No.  band energies     occupation
    383      -0.1761      2.00000
    384      -0.1133      2.00000
    385      -0.0556      2.00000
    386       0.0645      2.00000
    387       0.3174      2.00000
    388       5.2088      2.00000
    389       5.4055      0.00000
    390       5.5101      0.00000
    391       5.6744      0.00000
    392       5.7463      0.00000
    393       5.8159      0.00000
    394       5.8653      0.00000
```

This single point took 3 min of wall time on 16 CPU cores. Its potentials at the atoms were these, and are compared with those of the old charge's relaxed cell. Its atoms are O 1 to 72, P 73 to 96, K 97 to 103, Rb 104 to 111 and Tl 112 to 120.

```
       1 -79.0924       2 -79.0145       3 -79.1946       4 -79.2082       5 -77.0534
       6 -76.8073       7 -76.5787       8 -76.8452       9 -77.1329      10 -76.6451
      11 -76.9480      12 -76.6898      13 -79.1101      14 -79.2073      15 -79.2139
      16 -78.9960      17 -76.6221      18 -76.6881      19 -76.9792      20 -76.8216
      21 -76.9371      22 -77.0491      23 -77.0969      24 -76.6513      25 -78.9376
      26 -78.8384      27 -78.9661      28 -78.8306      29 -77.0240      30 -77.0833
      31 -77.0011      32 -76.9199      33 -76.7265      34 -77.0197      35 -76.8372
      36 -76.8831      37 -79.2355      38 -79.0975      39 -79.0833      40 -79.1203
      41 -77.0770      42 -76.7166      43 -77.0593      44 -77.1679      45 -77.0764
      46 -76.8171      47 -76.9819      48 -77.0967      49 -79.1644      50 -79.0768
      51 -79.1457      52 -79.0969      53 -77.1193      54 -77.0077      55 -76.9574
      56 -76.8440      57 -76.9901      58 -76.7319      59 -77.0383      60 -76.8283
      61 -79.1323      62 -79.2474      63 -79.1067      64 -79.2596      65 -77.0917
      66 -76.9640      67 -77.0436      68 -77.0406      69 -77.0893      70 -76.8485
      71 -77.1361      72 -77.0595      73 -92.1735      74 -91.8982      75 -92.0815
      76 -91.9415      77 -92.0910      78 -92.1620      79 -92.1724      80 -91.9091
      81 -91.8322      82 -92.1829      83 -91.8705      84 -91.9863      85 -92.1710
      86 -91.9524      87 -92.0712      88 -92.2184      89 -92.1218      90 -91.9012
      91 -92.1461      92 -91.9860      93 -92.1922      94 -92.0029      95 -92.1892
      96 -92.1827      97 -14.0363      98 -14.0925      99 -14.0783     100 -14.3515
     101 -14.0306     102 -14.1012     103 -14.2824     104 -14.5988     105 -14.4728
     106 -14.4354     107 -14.4622     108 -14.3737     109 -14.3118     110 -14.6264
     111 -14.7002     112 -91.1987     113 -92.4936     114 -91.2745     115 -92.4374
     116 -92.6546     117 -92.6864     118 -92.5791     119 -92.7283     120 -92.4425
```

Here p = 0.658, and C = −0.149 V with a scatter of 0.067 V, so the correction is 0.060 − 0.6371 × (−0.342)² + 0.6371 × (−1.342)² − (−1.342)(−0.149) − (−1)(−0.158) = +0.774 eV. Charge −2 then relaxes by (−1519.1767 + (0.774)) − (−1519.4010 + (0.503)) = 0.50 eV.

The level is the difference of the two formation energies, 13.77 − (7.68) = 6.10 eV above the valence band. Between the two relaxed structures the atoms move by ΔQ = √(Σ m Δr²) = 6.20 amu^½ Å, and the furthest by 0.31 Å. ΔQ counts only the supercell's atoms, so the frequency takes the relaxation energies E′ before any correction, 0.299 eV at charge −1 and 0.224 eV at −2. Taking that one coordinate as harmonic, ħω = ħ√(2E′)/ΔQ is then 8.1 and 7.0 meV. The Huang–Rhys factors, the corrected energies over those, are 82.0 and 70.9. An emission band's width is √(8 ln 2) S_g ħω_g √(coth(ħω_e/2kT)/S_e), where g is the state that it ends in and e the one that it starts from.

| The carrier comes from or goes to the | Zero-phonon line (eV) | Absorption (eV) | Emission (eV) | Width at 300 K (eV) |
|---|---|---|---|---|
| conduction band | 6.17 − 6.10 = 0.07 | 0.07 + 0.66 = 0.73 ± 0.14 | 0.07 − 0.50 = −0.42 ± 0.14 (so no light) |  |
| valence band | 6.10 | 6.10 + 0.50 = 6.59 ± 0.14 | 6.10 − 0.66 = 5.43 ± 0.14 | 0.50 |

### The O vacancy (+1/0)

Among the native defects, the two relaxed states gave these values.

| State | E_defect − E_perfect (eV) | Far atoms' constant (V) | E_corr (eV) | E_f against the pure elements, at E_F = 0 (eV) |
|---|---|---|---|---|
| O vacancy at +1 | 9.212 | 0.041 | 0.177 | 3.14 |
| O vacancy at 0 | 9.710 | 0.000 | 0.000 | 4.03 |

At charge +1, with the atoms of charge 0, VASP ended with these iterations and levels, in eV.

```
       N       E                     dE             d eps       ncg     rms          rms(c)
...
DAV:  12    -0.147463445269E+04   -0.48413E-01   -0.70684E-01  1704   0.155E+00    0.218E+00
DAV:  13    -0.147461560580E+04    0.18847E-01   -0.32625E-01  1912   0.883E-01    0.895E-01
DAV:  14    -0.147461725039E+04   -0.16446E-02   -0.27893E-02  1648   0.369E-01    0.587E-01
DAV:  15    -0.147461701391E+04    0.23648E-03   -0.26695E-02  1664   0.332E-01    0.222E-01
DAV:  16    -0.147461701371E+04    0.20365E-06   -0.34275E-03  1688   0.151E-01    0.133E-01
DAV:  17    -0.147461687752E+04    0.13619E-03   -0.16101E-03  1376   0.807E-02
   1 F= -.14746169E+04 E0= -.14746159E+04  d E =-.200831E-02  mag=     1.0000

  free  energy   TOTEN  =     -1474.61687752 eV
  energy  without entropy=    -1474.61486921  energy(sigma->0) =    -1474.61587337

 spin component 1
 k-point     1 :       0.2300    0.2700   -0.2500
  band No.  band energies     occupation
    376      -0.4431      1.00000
    377      -0.4023      1.00000
    378      -0.3502      1.00000
    379      -0.3231      1.00000
    380      -0.2895      1.00000
    381      -0.2389      1.00000
    382       5.1248      0.00000
    383       5.3030      0.00000
    384       5.3647      0.00000
    385       5.5052      0.00000
    386       5.5525      0.00000
    387       5.6114      0.00000
 spin component 2
 k-point     1 :       0.2300    0.2700   -0.2500
  band No.  band energies     occupation
    375      -0.4705      1.00000
    376      -0.3941      1.00000
    377      -0.3447      1.00000
    378      -0.2778      1.00000
    379      -0.2537      1.00000
    380      -0.1986      0.96842
    381      -0.1460      0.03158
    382       5.1565      0.00000
    383       5.3212      0.00000
    384       5.3913      0.00000
    385       5.5243      0.00000
    386       5.5830      0.00000
```

This single point took 6 min of wall time on 16 CPU cores. Its potentials at the atoms were these, and are compared with those of the old charge's relaxed cell. Its atoms are O 1 to 71, P 72 to 95, K 96 to 103, Rb 104 to 111 and Tl 112 to 119.

```
       1 -79.2293       2 -79.1038       3 -79.1815       4 -79.2320       5 -77.1628
       6 -76.9079       7 -77.2162       8 -77.4329       9 -77.2988      10 -77.0204
      11 -77.0475      12 -77.0908      13 -79.2563      14 -79.1669      15 -79.1401
      16 -79.2149      17 -77.2692      18 -76.9079      19 -77.0029      20 -77.1567
      21 -77.0240      22 -77.0200      23 -76.9619      24 -77.0684      25 -79.1840
      26 -79.1522      27 -79.2250      28 -77.2327      29 -77.1417      30 -77.0831
      31 -77.0079      32 -77.0854      33 -76.9732      34 -77.6397      35 -77.0783
      36 -79.2819      37 -79.1032      38 -79.1028      39 -79.2982      40 -77.0466
      41 -76.8879      42 -76.9229      43 -77.2795      44 -77.4107      45 -76.9649
      46 -77.0309      47 -77.0722      48 -79.2199      49 -79.1276      50 -79.1553
      51 -79.1961      52 -77.1797      53 -76.8926      54 -77.0369      55 -77.1904
      56 -76.9468      57 -77.0209      58 -76.9937      59 -77.0636      60 -79.1915
      61 -79.1602      62 -79.0838      63 -79.2180      64 -77.3260      65 -77.2832
      66 -77.1027      67 -77.0063      68 -77.1242      69 -77.1952      70 -77.2021
      71 -77.0441      72 -92.2750      73 -92.0692      74 -92.1046      75 -92.2799
      76 -92.1647      77 -92.0825      78 -92.1332      79 -92.1872      80 -92.2062
      81 -92.1144      82 -91.8483      83 -92.1341      84 -92.3576      85 -92.0231
      86 -92.0863      87 -92.2213      88 -92.1022      89 -92.0562      90 -92.1141
      91 -92.1681      92 -92.1931      93 -91.7681      94 -92.1082      95 -92.1262
      96 -14.0628      97 -14.1337      98 -14.2193      99 -14.1078     100 -14.2038
     101 -14.0735     102 -14.1977     103 -14.1423     104 -14.5521     105 -14.4143
     106 -14.6931     107 -14.4113     108 -14.5237     109 -14.4795     110 -14.4366
     111 -14.5387     112 -93.1582     113 -92.7822     114 -92.7599     115 -92.7754
     116 -92.8275     117 -92.7701     118 -92.9097     119 -92.9106
```

Here p = 0.000, and C = 0.196 V with a scatter of 0.074 V, so the correction is 0.000 − 0.6371 × (0.000)² + 0.6371 × (1.000)² − (1.000)(0.196) − (+1)(0.000) = +0.441 eV. Charge +1 then relaxes by (−1474.6159 + (0.441)) − (−1475.2042 + (0.177)) = 0.85 eV. At these atoms the hole is spread widely enough to count as a band's, so the defect's own relaxation energy may be larger than this.

At charge 0, with the atoms of charge +1, VASP ended with these iterations and levels, in eV.

```
       N       E                     dE             d eps       ncg     rms          rms(c)
...
DAV:   3    -0.147293910324E+04   -0.20157E-02   -0.88623E-01   824   0.165E+00    0.261E+00
DAV:   4    -0.147295089970E+04   -0.11796E-01   -0.27859E-01   856   0.995E-01    0.144E+00
DAV:   5    -0.147294580138E+04    0.50983E-02   -0.50833E-02   816   0.403E-01    0.386E-01
DAV:   6    -0.147294423658E+04    0.15648E-02   -0.19818E-02   832   0.278E-01    0.270E-01
DAV:   7    -0.147294528484E+04   -0.10483E-02   -0.65746E-03   832   0.155E-01    0.195E-01
DAV:   8    -0.147294516067E+04    0.12418E-03   -0.56765E-04   480   0.637E-02
   1 F= -.14729452E+04 E0= -.14729452E+04  d E =-.159006E-36

  free  energy   TOTEN  =     -1472.94516067 eV
  energy  without entropy=    -1472.94516067  energy(sigma->0) =    -1472.94516067

 k-point     1 :       0.2300    0.2700   -0.2500
  band No.  band energies     occupation
    376      -0.3133      2.00000
    377      -0.2839      2.00000
    378      -0.2246      2.00000
    379      -0.1839      2.00000
    380       0.1844      2.00000
    381       2.8129      2.00000
    382       4.8547      0.00000
    383       5.2288      0.00000
    384       5.4230      0.00000
    385       5.4619      0.00000
    386       5.5394      0.00000
    387       5.6604      0.00000
```

This single point took 5 min of wall time on 16 CPU cores. Its potentials at the atoms were these, and are compared with those of the old charge's relaxed cell. Its atoms are O 1 to 71, P 72 to 95, K 96 to 103, Rb 104 to 111 and Tl 112 to 119.

```
       1 -79.3820       2 -78.8972       3 -79.0985       4 -79.3532       5 -76.8526
       6 -76.7399       7 -76.0033       8 -76.8458       9 -77.2363      10 -76.7462
      11 -76.7191      12 -76.9463      13 -79.0001      14 -79.2607      15 -79.3443
      16 -79.1800      17 -76.9173      18 -76.9592      19 -76.9078      20 -77.1243
      21 -76.8657      22 -77.1738      23 -77.0671      24 -77.2169      25 -79.3008
      26 -78.3323      27 -79.2745      28 -77.2614      29 -77.1546      30 -77.0375
      31 -77.1664      32 -77.0411      33 -77.1386      34 -78.3303      35 -77.1924
      36 -79.2282      37 -79.3186      38 -79.2404      39 -79.1360      40 -77.0484
      41 -77.0009      42 -77.0829      43 -77.2975      44 -76.9402      45 -77.1296
      46 -77.1687      47 -77.1729      48 -79.2713      49 -79.2455      50 -79.0809
      51 -79.2530      52 -77.3103      53 -77.0629      54 -77.2385      55 -77.3576
      56 -77.0432      57 -77.1143      58 -77.1648      59 -77.1842      60 -79.3460
      61 -79.3136      62 -79.2955      63 -79.3898      64 -77.2537      65 -76.8909
      66 -77.1247      67 -77.1694      68 -77.1803      69 -76.6934      70 -77.2037
      71 -77.1840      72 -92.3496      73 -91.7203      74 -91.9178      75 -92.0029
      76 -92.0533      77 -92.1893      78 -92.1463      79 -92.3246      80 -92.1266
      81 -92.2624      82 -89.8241      83 -92.2794      84 -92.1767      85 -92.2062
      86 -92.2809      87 -92.3168      88 -92.1071      89 -92.1683      90 -92.2655
      91 -92.2499      92 -92.3318      93 -91.7583      94 -92.2561      95 -92.2667
      96 -13.9834      97 -14.0511      98 -14.1914      99 -14.2622     100 -14.3360
     101 -14.1106     102 -14.4304     103 -14.4933     104 -14.6910     105 -14.5535
     106 -14.3461     107 -14.5721     108 -14.7898     109 -14.7249     110 -14.5985
     111 -14.6786     112 -91.5039     113 -92.6491     114 -92.8482     115 -92.6049
     116 -92.8341     117 -92.8006     118 -93.1814     119 -92.6973
```

Here p = −0.658, and C = −0.027 V with a scatter of 0.048 V, so the correction is 0.177 − 0.6371 × (0.342)² + 0.6371 × (−0.658)² − (−0.658)(−0.027) − (−1)(0.041) = +0.401 eV. Charge 0 then relaxes by (−1472.9452 + (0.401)) − (−1474.7057 + (0.000)) = 2.16 eV.

The level is the difference of the two formation energies, 4.03 − (3.14) = 0.90 eV above the valence band. Charge +1 is never the lowest, so it is metastable. No band shape: the two structures differ by up to 1.1 Å, by a rebuilding or a change of site, so absorption and emission needn't belong to one cycle. A carrier spread out at the other charge's atoms, so the marked energies may be only bounds, with no band shape.

| The carrier comes from or goes to the | Zero-phonon line (eV) | Absorption (eV) | Emission (eV) | Width at 300 K (eV) |
|---|---|---|---|---|
| conduction band | 6.17 − 0.90 = 5.27 | 5.27 + 0.85 = 6.12 ± 0.08 or more | 5.27 − 2.16 = 3.11 ± 0.08 |  |
| valence band | 0.90 | 0.90 + 2.16 = 3.06 ± 0.08 | 0.90 − 0.85 = 0.05 ± 0.08 or less |  |

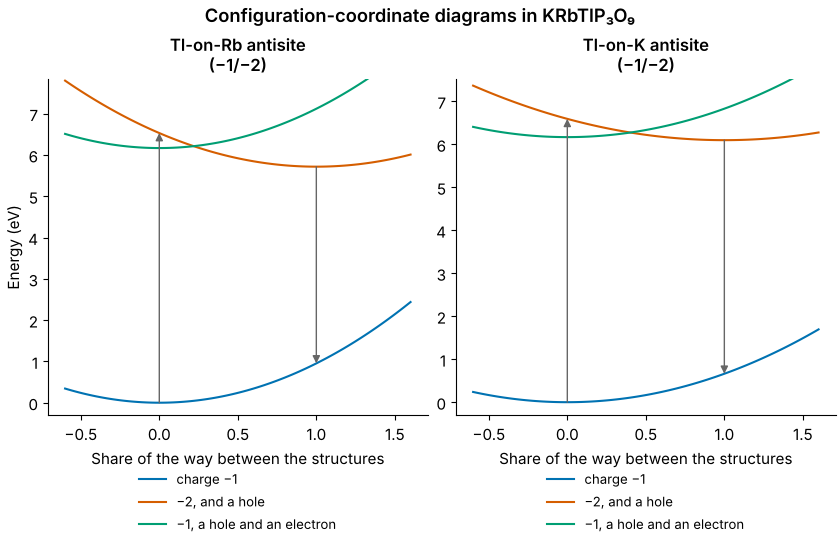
For two transitions that have a band shape, each charge state's energy along the straight line between the two relaxed structures, drawn as a parabola through its two calculated points. The arrow up is absorption of an electron from the valence band into the defect, and any arrow down is emission as a hole is caught. The green curve is the blue one raised by the gap.

### Limits

Only two points fix each parabola, so a large change of structure is described roughly. No transition's strength was calculated, nor the rate at which it would pass without light, so these are where bands would lie and not how bright they would be. An absorption above the gap would be hidden by the crystal's own. The error bars leave out the cell's size and the functional.
